# Simulated properties of Sr2HSN, polymorph S4

The nominal charges in Sr2HSN are Sr +2, H +1, S -2 and N -3. A structure search gave the polymorphs and their orderings their names. “The learned potential” is the interatomic potential of that search. PET-MAD and PET-OMat are open learned potentials, and are named wherever they're used. Our DFT code, like VASP, is a plane-wave DFT code. These logs supplement a report on the compound, whose other calculations supply the inputs that aren't derived here.

S4, an ordered state, as relaxed in r²SCAN+rVV10 with no U, in fractional coordinates:
Pmn21; a 4.015, b 7.986, c 6.014, α 90.0, β 90.0, γ 90.0
Sr 2a 0.000 0.631 0.512
Sr 2a 0.000 0.087 0.411
H 2a 0.000 0.185 0.851
S 2a 0.500 0.354 0.515
N 2a 0.000 0.133 0.008
Sr has 5 or 6 S/N at 2.45–3.03 Å; H has 1 N at 1.04 Å.
By those neighbours, the Sr polyhedra share corners and edges with one another and form a three-dimensional network; no two H share an anion. All the bonds between cations and anions together form a three-dimensional network.

A calculation below may use another cell or other axes, or relax the structure again.

## Elastic constants of Sr2HSN, polymorph S4

The elastic tensor says how hard the crystal is to deform in each way, and so whether it is mechanically stable, how stiff a polycrystal or a film of it would be, and how fast sound travels in it. It is found here by straining the cell a little, relaxing the atoms and reading the stress.

### The set-up

The calculations are in VASP, with the projector augmented-wave method, plane waves up to 600 eV and r²SCAN+rVV10. The cell has 10 atoms, and its k-mesh is 5×3×3, centred on Γ. There is no spin polarisation or spin–orbit coupling. Every distorted cell keeps that mesh and the same Fourier grids, of which the finer is 60×90×120, so that the errors of the grids cancel between cells. VASP calculates one fixed geometry at a time, which is called a point, and a quasi-Newton optimiser outside it moves the atoms between points, with a first guess at the curvatures that it corrects as it goes. The first point of a run starts from rough orbitals in PBE.

These settings move the minimum a little, so the cell was relaxed again, from where an earlier relaxation had ended, and then the atoms alone. The points' volumes were 192.80, 188.97, 192.23, 192.19, 192.19, 192.19 and 192.19 Å³. The second is a deliberate change, which tests the stress against the energy. A soft crystal's stress depends strongly on where its atoms sit, so the limit on forces is 3 meV/Å, or 6 after eight points. VASP's input for the last of these points was:

```
ENCUT = 600
PREC = Normal
LASPH = True
GGA_COMPAT = False
LMAXMIX = 6
LREAL = False
ISIF = 2
ALGO = Normal
EDIFF = 5e-07
NELM = 100
NELMIN = 5
NBANDS = 41
ISMEAR = 0
SIGMA = 0.03
NGXF = 60
NGYF = 90
NGZF = 120
NGX = 30
NGY = 40
NGZ = 50
AMIX = 0.4
AMIX_MAG = 0.6
BMIX_MAG = 0.3
AMIN = 0.1
METAGGA = R2SCAN
LUSE_VDW = True
IVDW_NL = 2
BPARAM = 11.95
CPARAM = 0.0093
```

At the first point the electrons settled in these cycles, whose columns are the step, the energy in eV, its change, the change of the band energy, the number of evaluations, and the residuals of the orbitals and of the density:

```
DAV:   1    -0.133712226473E+03   -0.13371E+03   -0.21206E+00  1200   0.114E+01    0.233E+01
DAV:   2    -0.133709388523E+03    0.28380E-02   -0.60404E-02  1504   0.171E+00    0.141E+01
DAV:   3    -0.133709249210E+03    0.13931E-03   -0.56844E-02  1292   0.128E+00    0.336E+00
DAV:   4    -0.133707082316E+03    0.21669E-02   -0.96351E-03  1456   0.714E-01    0.114E+00
DAV:   5    -0.133707174105E+03   -0.91789E-04   -0.11857E-03  1448   0.176E-01    0.335E-01
DAV:   6    -0.133707161159E+03    0.12946E-04   -0.16830E-04  1624   0.842E-02    0.231E-01
DAV:   7    -0.133707159633E+03    0.15263E-05   -0.17086E-05  1360   0.267E-02    0.155E-02
DAV:   8    -0.133707161788E+03   -0.21546E-05   -0.24388E-06  1432   0.107E-02    0.799E-03
DAV:   9    -0.133707161687E+03    0.10036E-06   -0.32409E-07   872   0.516E-03
```

For each point the next listing has VASP's last cycle, its energy in eV and its stress, and then the largest force. The stress is in kbar, in the order xx, yy, zz, xy, yz, zx, and is positive in compression. Below, stresses are multiplied by −0.1, to be in GPa and positive in tension, and are put in the order xx, yy, zz, yz, xz, xy.

```
point 1
DAV:   9    -0.133707161687E+03    0.10036E-06   -0.32409E-07   872   0.516E-03
   1 F= -.13370716E+03 E0= -.13370716E+03  d E =-.269241E-29
  in kB      -3.14766    -0.87320    -4.60450     0.00000     0.00000     0.00000
  largest force 26.0 meV/Å
point 2
DAV:  11    -0.133697649442E+03    0.38268E-06   -0.60897E-07   692   0.532E-03
   1 F= -.13369765E+03 E0= -.13369765E+03  d E =-.842895E-34
  in kB       8.15792    10.14427     6.68603     0.00000     0.00000     0.00000
  largest force 23.8 meV/Å
point 3
DAV:  13    -0.133708876959E+03    0.20689E-06   -0.31261E-07   660   0.505E-03
   1 F= -.13370888E+03 E0= -.13370888E+03  d E =-.101419E-21
  in kB      -1.11504    -1.14783    -0.83015     0.00000     0.00000     0.00000
  largest force 16.0 meV/Å
point 4
DAV:   7    -0.133708969410E+03   -0.39386E-06   -0.80125E-07   976   0.556E-03
   1 F= -.13370897E+03 E0= -.13370897E+03  d E =-.141360E-21
  in kB      -1.07010    -1.09961    -1.02484     0.00000     0.00000     0.00000
  largest force 1.4 meV/Å
point 5
DAV:   5    -0.133708969390E+03    0.58426E-08   -0.11487E-08   644   0.897E-04
   1 F= -.13370897E+03 E0= -.13370897E+03  d E =-.176752E-21
  in kB      -1.07961    -1.11871    -1.02330     0.00000     0.00000     0.00000
  largest force 1.3 meV/Å
point 6
DAV:   5    -0.133708972215E+03    0.30553E-06   -0.47013E-06  1276   0.114E-02
   1 F= -.13370897E+03 E0= -.13370897E+03  d E =-.175694E-21
  in kB      -1.07405    -1.01325    -1.01736     0.00000     0.00000     0.00000
  largest force 0.7 meV/Å
point 7
DAV:   5    -0.133708972291E+03   -0.28922E-08   -0.73554E-09   588   0.822E-04
   1 F= -.13370897E+03 E0= -.13370897E+03  d E =-.184732E-21
  in kB      -1.07405    -1.01353    -1.02365     0.00000     0.00000     0.00000
  largest force 0.8 meV/Å
```

The last point's cell, and its atoms' positions in Å and forces in eV/Å, follow. The atoms are in the order 2 H, 2 N, 2 S and 4 Sr.

```
  volume of cell :      192.19
      direct lattice vectors                 reciprocal lattice vectors
     4.008339514  0.000000000  0.000000000     0.249479865  0.000000000 -0.000000000
     0.000000000  0.000000000  5.988358123    -0.000000000  0.000000000  0.166990681
     0.000000000 -8.006968683  0.000000000     0.000000000 -0.124891209  0.000000000

 POSITION                                       TOTAL-FORCE (eV/Angst)
 -----------------------------------------------------------------------------------
      0.00000     -6.53276      5.09186        -0.000000      0.000325     -0.000352
      2.00417     -1.47421      2.09768        -0.000000     -0.000325     -0.000352
      0.00000     -6.96045      0.04631         0.000000      0.000452      0.000073
      2.00417     -1.04652      3.04048        -0.000000     -0.000452      0.000073
      2.00417     -5.16334      3.08063         0.000000     -0.000328     -0.000017
      0.00000     -2.84363      0.08645         0.000000      0.000328     -0.000017
      0.00000     -2.93928      3.06220         0.000000     -0.000462      0.000679
      2.00417     -5.06769      0.06802         0.000000      0.000462      0.000679
      0.00000     -7.29658      2.47457        -0.000000     -0.000110     -0.000383
      2.00417     -0.71038      5.46875        -0.000000      0.000110     -0.000383
 -----------------------------------------------------------------------------------
    total drift:                                0.000000      0.000001     -0.004168
```

This is the unstrained structure of polymorph S4. Reduced by its symmetry, with the conventional cell in Å and degrees and one atom of each site, it is:

```
Pmn21; a 4.008, b 8.007, c 5.988, α 90.0, β 90.0, γ 90.0
Sr 2a 0.000 0.633 0.511
Sr 2a 0.000 0.089 0.413
H 2a 0.000 0.184 0.850
S 2a 0.500 0.355 0.514
N 2a 0.000 0.131 0.008
Sr has 5 or 6 S/N at 2.45–3.01 Å; H has 1 N at 1.04 Å.
```

Tensors and directions refer to the frame that has x along a, y along b and z along c. In it the conventional cell's vectors, in Å, are:

```
a = 4.0083 0.0000 0.0000
b = 0.0000 8.0070 0.0000
c = 0.0000 0.0000 5.9884
```

### The strained cells

Hooke's law in Voigt's notation is σ = C ε, where the indices 1 to 6 stand for xx, yy, zz, yz, xz and xy, and a shear is the engineering strain, twice the tensor's entry. The symmetry of this cell leaves 9 independent constants. Each strain gives six stresses, and 3 strains fix them all. Each is taken with both signs, and half the difference of the two stresses is used, which cancels the stress at rest and the term of second order. In each run the first point has the atoms carried along by the strain, and the later ones relax them at a fixed cell. The last geometry is calculated again, from its own orbitals, since the stress settles later than the energy. The forces' change between such repeats is their noise, and can take them a little over the limit.

Strain 1 is ε₁ = 1%, ε₄ = 1.5%.

```
point 1
DAV:   9    -0.133697166120E+03    0.98200E-07   -0.13861E-06  1524   0.807E-03
   1 F= -.13369717E+03 E0= -.13369717E+03  d E =-.103406E-22
  in kB     -12.40298    -4.80425    -3.53581     0.00000    -5.63978     0.00000
  largest force 212.7 meV/Å
point 2
DAV:   8    -0.133698695552E+03   -0.92348E-07   -0.72775E-07  1184   0.638E-03
   1 F= -.13369870E+03 E0= -.13369870E+03  d E =-.152224E-21
  in kB     -11.71283    -4.95170    -4.27446     0.00000    -3.73136     0.00000
  largest force 43.0 meV/Å
point 3
DAV:   6    -0.133698901098E+03    0.42723E-06   -0.42422E-06  1696   0.131E-02
   1 F= -.13369890E+03 E0= -.13369890E+03  d E =-.189559E-21
  in kB     -12.00467    -4.66728    -3.56374     0.00000    -3.95619     0.00000
  largest force 22.6 meV/Å
point 4
DAV:   5    -0.133698941436E+03   -0.34290E-06   -0.17064E-06  1432   0.770E-03
   1 F= -.13369894E+03 E0= -.13369894E+03  d E =-.373676E-21
  in kB     -11.94504    -4.76628    -3.78925     0.00000    -4.00658     0.00000
  largest force 5.3 meV/Å
point 5
DAV:   5    -0.133698941184E+03   -0.12682E-06   -0.22962E-06  1480   0.842E-03
   1 F= -.13369894E+03 E0= -.13369894E+03  d E =-.537763E-21
  in kB     -11.93885    -4.81793    -3.89379     0.00000    -3.97618     0.00000
  largest force 3.3 meV/Å
point 6
DAV:   5    -0.133698943928E+03   -0.45699E-07   -0.26640E-07   820   0.386E-03
   1 F= -.13369894E+03 E0= -.13369894E+03  d E =-.529467E-21
  in kB     -11.95232    -4.80342    -3.84631     0.00000    -3.97677     0.00000
  largest force 1.5 meV/Å
point 7
DAV:   5    -0.133698943911E+03   -0.18053E-08   -0.29210E-09   768   0.497E-04
   1 F= -.13369894E+03 E0= -.13369894E+03  d E =-.555200E-21
  in kB     -11.94770    -4.79919    -3.84345     0.00000    -3.97598     0.00000
  largest force 0.7 meV/Å
```

The last point's cell, positions and forces are:

```
  volume of cell :      194.11
      direct lattice vectors                 reciprocal lattice vectors
     4.048422900  0.000000000  0.000000000     0.247009768  0.000000000  0.000000000
     0.000000000  0.044912700  5.988358100     0.000000000 -0.001252501  0.167000075
    -0.000000000 -8.006968700 -0.060052300     0.000000000 -0.124898234  0.000936737

 POSITION                                       TOTAL-FORCE (eV/Angst)
 -----------------------------------------------------------------------------------
      0.00000     -6.47260      5.04733        -0.000000     -0.000161      0.000127
      2.02421     -1.45847      2.08978        -0.000000      0.000202      0.000386
      0.00000     -6.96230     -0.00629        -0.000000      0.000182      0.000251
      2.02421     -1.02602      3.03037         0.000000     -0.000074     -0.000304
      2.02421     -5.14450      3.04260        -0.000000      0.000216     -0.000216
      0.00000     -2.85088      0.05822        -0.000000     -0.000423     -0.000328
      0.00000     -2.92096      3.03820        -0.000000     -0.000133      0.000191
      2.02421     -5.06861      0.03078        -0.000000      0.000094     -0.000271
      0.00000     -7.27626      2.42400         0.000000      0.000656     -0.000280
      2.02421     -0.67035      5.46169        -0.000000     -0.000559      0.000444
 -----------------------------------------------------------------------------------
    total drift:                                0.000000     -0.000203     -0.003620
```

Strain 1 reversed is ε₁ = −1%, ε₄ = −1.5%.

```
point 1
DAV:   9    -0.133696563872E+03   -0.13027E-06   -0.17141E-07  1092   0.396E-03
   1 F= -.13369656E+03 E0= -.13369656E+03  d E =-.456230E-35
  in kB      10.98654     2.94039     1.58722     0.00000     5.90071     0.00000
  largest force 220.6 meV/Å
point 2
DAV:   7    -0.133698425403E+03    0.27367E-06   -0.29174E-06  1732   0.137E-02
   1 F= -.13369843E+03 E0= -.13369843E+03  d E =-.231614E-29
  in kB      10.49170     2.82150     1.93528     0.00000     4.13024     0.00000
  largest force 7.3 meV/Å
point 3
DAV:   5    -0.133698429683E+03   -0.65300E-07   -0.33624E-07   888   0.437E-03
   1 F= -.13369843E+03 E0= -.13369843E+03  d E =-.147238E-26
  in kB      10.48972     2.83182     2.01821     0.00000     4.11002     0.00000
  largest force 1.2 meV/Å
point 4
DAV:   5    -0.133698429692E+03   -0.49704E-08   -0.58557E-09   804   0.643E-04
   1 F= -.13369843E+03 E0= -.13369843E+03  d E =-.639765E-25
  in kB      10.49236     2.83404     2.02181     0.00000     4.10819     0.00000
  largest force 1.2 meV/Å
```

The last point's cell, positions and forces are:

```
  volume of cell :      190.26
      direct lattice vectors                 reciprocal lattice vectors
     3.968256100  0.000000000  0.000000000     0.251999865  0.000000000  0.000000000
    -0.000000000 -0.044912700  5.988358100    -0.000000000  0.001252501  0.167000075
    -0.000000000 -8.006968700  0.060052300     0.000000000 -0.124898234 -0.000936737

 POSITION                                       TOTAL-FORCE (eV/Angst)
 -----------------------------------------------------------------------------------
      0.00000     -6.59359      5.13587         0.000000      0.000058     -0.000740
      1.98413     -1.49001      2.10566         0.000000     -0.000520      0.000461
      0.00000     -6.95699      0.09899        -0.000000     -0.000878      0.000818
      1.98413     -1.06756      3.05091        -0.000000     -0.000137     -0.001131
      1.98413     -5.18327      3.11919         0.000000     -0.000180      0.000197
      0.00000     -2.83502      0.11533        -0.000000      0.000418      0.000146
      0.00000     -2.95856      3.08664         0.000000      0.000002      0.000302
      1.98413     -5.06602      0.10570         0.000000      0.000151     -0.000024
      0.00000     -7.31817      2.52407        -0.000000      0.000649      0.000455
      1.98413     -0.74953      5.47484        -0.000000      0.000436     -0.000484
 -----------------------------------------------------------------------------------
    total drift:                                0.000000     -0.000378     -0.004939
```

Strain 2 is ε₂ = 1%, ε₅ = 1.5%.

```
point 1
DAV:   9    -0.133698006071E+03   -0.13215E-06   -0.20945E-06  1760   0.903E-03
   1 F= -.13369801E+03 E0= -.13369801E+03  d E =-.141454E-14
  in kB      -4.87434   -12.62044    -4.36891     0.00000     0.00000    -4.65424
  largest force 77.1 meV/Å
point 2
DAV:   9    -0.133699948391E+03    0.59244E-07   -0.68055E-07  1184   0.574E-03
   1 F= -.13369995E+03 E0= -.13369995E+03  d E =-.804434E-15
  in kB      -4.73650   -11.32472    -3.95268     0.00000     0.00000    -2.83113
  largest force 37.1 meV/Å
point 3
DAV:   6    -0.133700061098E+03    0.28409E-06   -0.21205E-06  1488   0.932E-03
   1 F= -.13370006E+03 E0= -.13370006E+03  d E =-.349473E-14
  in kB      -4.77329   -11.28965    -3.42596     0.00000     0.00000    -3.21370
  largest force 10.0 meV/Å
point 4
DAV:   5    -0.133700065802E+03   -0.72552E-07   -0.51944E-07   968   0.493E-03
   1 F= -.13370007E+03 E0= -.13370007E+03  d E =-.402703E-14
  in kB      -4.76505   -11.36126    -3.53755     0.00000     0.00000    -3.16846
  largest force 1.0 meV/Å
point 5
DAV:   5    -0.133700065845E+03    0.88494E-09   -0.43568E-09   872   0.649E-04
   1 F= -.13370007E+03 E0= -.13370007E+03  d E =-.444288E-14
  in kB      -4.77004   -11.36376    -3.54338     0.00000     0.00000    -3.17013
  largest force 1.2 meV/Å
```

The last point's cell, positions and forces are:

```
  volume of cell :      194.11
      direct lattice vectors                 reciprocal lattice vectors
     4.008339500 -0.000000000  0.030062500     0.249493900  0.000000000 -0.001871205
     0.044912700 -0.000000000  5.988358100    -0.001252499  0.000000000  0.167000075
     0.000000000 -8.087038400  0.000000000     0.000000000 -0.123654662  0.000000000

 POSITION                                       TOTAL-FORCE (eV/Angst)
 -----------------------------------------------------------------------------------
      0.06621     -6.61476      5.09393         0.000077      0.000041     -0.000180
      2.04793     -1.47227      2.11478         0.000077     -0.000041     -0.000180
      4.00139     -7.03867      0.07969        -0.001022     -0.000449      0.000431
      2.01968     -1.04837      3.05883        -0.001022      0.000449      0.000431
      2.01645     -5.20645      3.08841         0.000021      0.000083     -0.000255
      3.99816     -2.88059      0.10926         0.000021     -0.000083     -0.000255
      0.02314     -2.96227      3.05679         0.000146     -0.000006     -0.000070
      2.00485     -5.12477      0.07764         0.000146      0.000006     -0.000070
      4.01682     -7.36080      2.51190         0.000779      0.000016      0.000074
      2.03511     -0.72623      5.49105         0.000779     -0.000016      0.000074
 -----------------------------------------------------------------------------------
    total drift:                                0.000879      0.000010     -0.000888
```

Strain 2 reversed is ε₂ = −1%, ε₅ = −1.5%.

```
point 1
DAV:   9    -0.133697194062E+03    0.11294E-06   -0.39656E-07  1132   0.600E-03
   1 F= -.13369719E+03 E0= -.13369719E+03  d E =-.163867E-33
  in kB       2.85740    11.26914     2.28542     0.00000     0.00000     4.89149
  largest force 76.9 meV/Å
point 2
DAV:   8    -0.133698843440E+03    0.17471E-06   -0.39968E-06  1808   0.114E-02
   1 F= -.13369884E+03 E0= -.13369884E+03  d E =-.379200E-29
  in kB       2.92344     9.38777     0.77179     0.00000     0.00000     2.72104
  largest force 56.2 meV/Å
point 3
DAV:   7    -0.133699347304E+03    0.46908E-07   -0.10689E-06  1360   0.625E-03
   1 F= -.13369935E+03 E0= -.13369935E+03  d E =-.165999E-27
  in kB       2.77920     9.78485     1.79640     0.00000     0.00000     3.55502
  largest force 13.7 meV/Å
point 4
DAV:   5    -0.133699359194E+03   -0.76518E-07   -0.19998E-06  1536   0.813E-03
   1 F= -.13369936E+03 E0= -.13369936E+03  d E =-.326436E-27
  in kB       2.81728     9.80707     1.64276     0.00000     0.00000     3.47388
  largest force 1.3 meV/Å
point 5
DAV:   5    -0.133699359257E+03    0.20000E-08   -0.56789E-09   872   0.605E-04
   1 F= -.13369936E+03 E0= -.13369936E+03  d E =-.457457E-27
  in kB       2.81785     9.80677     1.64388     0.00000     0.00000     3.47370
  largest force 1.3 meV/Å
```

The last point's cell, positions and forces are:

```
  volume of cell :      190.26
      direct lattice vectors                 reciprocal lattice vectors
     4.008339500 -0.000000000 -0.030062500     0.249493900  0.000000000  0.001871205
    -0.044912700  0.000000000  5.988358100     0.001252499  0.000000000  0.167000075
    -0.000000000 -7.926899000  0.000000000     0.000000000 -0.126152736  0.000000000

 POSITION                                       TOTAL-FORCE (eV/Angst)
 -----------------------------------------------------------------------------------
      3.94439     -6.45015      5.05936        -0.000032      0.000464     -0.001127
      1.96268     -1.47675      2.08021        -0.000032     -0.000464     -0.001127
      0.00660     -6.88081      0.04218         0.000883      0.000091      0.000929
      1.98831     -1.04609      3.02133         0.000883     -0.000091      0.000929
      1.99090     -5.12230      3.07434         0.000067      0.000023      0.000112
      0.00918     -2.80460      0.09519         0.000067     -0.000023      0.000112
     -0.02264     -2.91761      3.06920        -0.000086      0.000106     -0.000149
      2.00398     -5.00929      0.05999        -0.000086     -0.000106     -0.000149
     -0.00991     -7.23393      2.46539        -0.000832      0.000222      0.000236
      1.97181     -0.69296      5.44454        -0.000832     -0.000222      0.000236
 -----------------------------------------------------------------------------------
    total drift:                               -0.000262     -0.000005     -0.006572
```

Strain 3 is ε₃ = 1%, ε₆ = 1.5%.

```
point 1
DAV:   9    -0.133692485235E+03   -0.80970E-07   -0.42971E-07  1240   0.673E-03
   1 F= -.13369249E+03 E0= -.13369249E+03  d E =-.200946E-20
  in kB      -3.23091    -3.88926   -17.22443    -7.53472     0.00000     0.00000
  largest force 288.1 meV/Å
point 2
DAV:   9    -0.133697034899E+03   -0.25387E-07   -0.44992E-07   944   0.419E-03
   1 F= -.13369703E+03 E0= -.13369703E+03  d E =-.767325E-17
  in kB      -3.46155    -3.21973   -10.07618    -7.13997     0.00000     0.00000
  largest force 6.2 meV/Å
point 3
DAV:   6    -0.133697054165E+03   -0.79373E-07   -0.66287E-07  1112   0.537E-03
   1 F= -.13369705E+03 E0= -.13369705E+03  d E =-.125113E-15
  in kB      -3.52300    -3.25758   -10.20783    -7.17847     0.00000     0.00000
  largest force 0.6 meV/Å
point 4
DAV:   5    -0.133697054193E+03    0.39618E-08   -0.44525E-09   880   0.610E-04
   1 F= -.13369705E+03 E0= -.13369705E+03  d E =-.377048E-15
  in kB      -3.53155    -3.26713   -10.21629    -7.17782     0.00000     0.00000
  largest force 0.8 meV/Å
```

The last point's cell, positions and forces are:

```
  volume of cell :      194.11
      direct lattice vectors                 reciprocal lattice vectors
     4.008339500  0.030062500 -0.000000000     0.249493900 -0.001871205  0.000000000
     0.000000000  0.000000000  6.048241700     0.000000000  0.000000000  0.165337308
    -0.060052300 -8.006968700  0.000000000     0.000936735 -0.124898234  0.000000000

 POSITION                                       TOTAL-FORCE (eV/Angst)
 -----------------------------------------------------------------------------------
     -0.04069     -6.55286      5.15079         0.000073      0.000089     -0.000037
      1.98481     -1.43908      2.12667        -0.000073     -0.000089     -0.000037
     -0.04944     -6.95837      0.05582         0.000089     -0.000502      0.000581
      1.99356     -1.03357      3.07994        -0.000089      0.000502      0.000581
      1.96491     -5.15143      3.11112         0.000199     -0.000357     -0.000058
     -0.02079     -2.84050      0.08700        -0.000199      0.000357     -0.000058
      3.97816     -2.91124      3.09034        -0.000516     -0.000135     -0.000430
      1.97430     -5.05064      0.06622         0.000516      0.000135     -0.000430
     -0.05128     -7.29599      2.48504         0.000137     -0.000078     -0.000056
      1.99539     -0.69594      5.50916        -0.000137      0.000078     -0.000056
 -----------------------------------------------------------------------------------
    total drift:                                0.000000      0.000001     -0.002215
```

Strain 3 reversed is ε₃ = −1%, ε₆ = −1.5%.

```
point 1
DAV:   9    -0.133691243562E+03    0.14104E-06   -0.85927E-07  1388   0.825E-03
   1 F= -.13369124E+03 E0= -.13369124E+03  d E =-.628120E-33
  in kB       1.82138     2.70740    16.98391     7.82093     0.00000     0.00000
  largest force 305.5 meV/Å
point 2
DAV:   8    -0.133695391445E+03   -0.37075E-06   -0.11586E-06  1424   0.706E-03
   1 F= -.13369539E+03 E0= -.13369539E+03  d E =-.957745E-28
  in kB       2.67992     1.38178     8.49901     7.45368     0.00000     0.00000
  largest force 46.2 meV/Å
point 3
DAV:   7    -0.133695555822E+03    0.39864E-06   -0.27789E-06  1704   0.957E-03
   1 F= -.13369556E+03 E0= -.13369556E+03  d E =-.815249E-28
  in kB       2.11628     2.05776     8.75577     7.75740     0.00000     0.00000
  largest force 30.9 meV/Å
point 4
DAV:   6    -0.133696009370E+03    0.30790E-06   -0.18041E-06  1640   0.874E-03
   1 F= -.13369601E+03 E0= -.13369601E+03  d E =-.727968E-28
  in kB       2.25976     2.01768     9.51461     7.61053     0.00000     0.00000
  largest force 13.1 meV/Å
point 5
DAV:   6    -0.133696018530E+03   -0.57738E-07   -0.22235E-07  1064   0.422E-03
   1 F= -.13369602E+03 E0= -.13369602E+03  d E =-.279327E-27
  in kB       2.40160     1.83177     9.20216     7.63674     0.00000     0.00000
  largest force 3.9 meV/Å
point 6
DAV:   5    -0.133696031289E+03   -0.15809E-06   -0.43612E-07  1240   0.450E-03
   1 F= -.13369603E+03 E0= -.13369603E+03  d E =-.231884E-27
  in kB       2.31828     1.89091     9.24062     7.62285     0.00000     0.00000
  largest force 0.9 meV/Å
point 7
DAV:   5    -0.133696031240E+03    0.23647E-10   -0.56463E-09   824   0.621E-04
   1 F= -.13369603E+03 E0= -.13369603E+03  d E =-.256455E-27
  in kB       2.32534     1.89510     9.24203     7.62305     0.00000     0.00000
  largest force 0.5 meV/Å
```

The last point's cell, positions and forces are:

```
  volume of cell :      190.26
      direct lattice vectors                 reciprocal lattice vectors
     4.008339500 -0.030062500  0.000000000     0.249493900  0.001871205 -0.000000000
     0.000000000  0.000000000  5.928474500     0.000000000  0.000000000  0.168677457
     0.060052300 -8.006968700  0.000000000    -0.000936735 -0.124898234  0.000000000

 POSITION                                       TOTAL-FORCE (eV/Angst)
 -----------------------------------------------------------------------------------
      4.04665     -6.53935      5.03362         0.000158      0.000030     -0.000022
      2.02591     -1.51271      2.06938        -0.000158     -0.000030     -0.000022
      4.05835     -6.99135      0.03569         0.000106     -0.000051      0.000325
      2.01421     -1.06072      2.99992        -0.000106      0.000051      0.000325
      2.04475     -5.17640      3.05087         0.000034      0.000177     -0.000029
      4.02781     -2.87566      0.08663        -0.000034     -0.000177     -0.000029
      0.03091     -2.93854      3.03462        -0.000065     -0.000133      0.000074
      2.03331     -5.08346      0.07038         0.000065      0.000133      0.000074
      4.06104     -7.32832      2.46321         0.000228     -0.000199     -0.000349
      2.01152     -0.72374      5.42745        -0.000228      0.000199     -0.000349
 -----------------------------------------------------------------------------------
    total drift:                               -0.000000     -0.000001     -0.006438
```

### From the stresses to their changes

With a finite basis, VASP's normal stresses carry an offset, which its energies don't, and which falls as one over the volume. It can be read from any strain that changes the volume, provided that both its cells settled and stayed in the same state. Between the two signs, Simpson's rule gives the work per volume as (σ₊ + 4σ₀ + σ₋)·ε/3, and the excess of that over the rise in energy per volume, divided by the change in relative volume, is the offset.

| strain | work (MPa) | rise in energy (MPa) | change in relative volume | offset (GPa) |
| --- | --- | --- | --- | --- |
| 1 | 1.85 | -0.43 | 0.020 | 0.114 |
| 2 | 1.72 | -0.59 | 0.020 | 0.115 |
| 3 | 1.47 | -0.85 | 0.020 | 0.116 |

Their median, 0.115 GPa, times the unstrained volume over the cell's own, is taken off every normal stress from here on. The values span 0.002 GPa. That leaves the unstrained cell with a stress of -0.008 -0.014 -0.013 0.000 0.000 0.000 GPa.

Strain 1. Less the offset, the relaxed stress is 1.081 0.366 0.270 0.398 0.000 0.000 GPa, and the opposite strain's -1.166 -0.400 -0.319 -0.411 0.000 0.000. Half their difference is 1.123 0.383 0.294 0.404 0.000 0.000 GPa. From the first points, with the atoms clamped, it is 1.171 0.388 0.257 0.577 0.000 0.000 GPa. The atoms relaxed away from where the strain put them. Taking half the difference between the two signs, the root mean square and the largest shift of each element are, in mÅ: H 16.3 and 22.8; N 3.1 and 3.2; S 8.4 and 11.2; Sr 3.8 and 5.3.

Strain 2. Less the offset, the relaxed stress is 0.363 1.022 0.240 0.000 0.317 0.000 GPa, and the opposite strain's -0.398 -1.097 -0.281 0.000 -0.347 0.000. Half their difference is 0.381 1.060 0.261 0.000 0.332 0.000 GPa. From the first points, with the atoms clamped, it is 0.388 1.196 0.334 0.000 0.477 0.000 GPa. The atoms relaxed away from where the strain put them. Taking half the difference between the two signs, the root mean square and the largest shift of each element are, in mÅ: H 31.9 and 31.9; N 12.3 and 12.3; S 16.2 and 16.2; Sr 12.9 and 15.7.

Strain 3. Less the offset, the relaxed stress is 0.239 0.212 0.907 0.000 0.000 0.718 GPa, and the opposite strain's -0.349 -0.306 -1.041 0.000 0.000 -0.762. Half their difference is 0.294 0.259 0.974 0.000 0.000 0.740 GPa. From the first points, with the atoms clamped, it is 0.254 0.331 1.712 0.000 0.000 0.768 GPa. The atoms relaxed away from where the strain put them. Taking half the difference between the two signs, the root mean square and the largest shift of each element are, in mÅ: H 25.0 and 25.0; N 10.0 and 10.0; S 2.9 and 2.9; Sr 11.9 and 14.1.

### Checks

The energies give a second estimate of each strain's stiffness, ε·Cε/|ε|², which owes nothing to the stresses. It can be much noisier, since the number of plane waves changes in steps with the cell, and so is only a check against gross errors. The sag is the work done on a cell, by the trapezoid rule, less its rise in energy, as a mean over the two signs. It is near zero if the response is linear, and large if the atoms or electrons fell into another state.

| strain | stiffness from the stresses (GPa) | from the energies (GPa) | mean sag (meV/atom) | largest shift of an atom (mÅ) | largest stress that the fit misses (GPa) |
| --- | --- | --- | --- | --- | --- |
| 1 | 53.2 | 52.8 | 0.009 | 23.2 | 0.001 |
| 2 | 47.9 | 47.5 | 0.008 | 32.7 | 0.001 |
| 3 | 64.1 | 63.8 | 0.007 | 26.8 | 0.001 |

To test the k-mesh, strain 1's relaxed cells were calculated again on a 7×5×4 mesh, without relaxing further. Less the offset, the stress came out, in GPa, as:

```
strain 1          1.0974 0.3716 0.3012 0.3976 0.0000 0.0000
strain 1 reversed -1.1525 -0.4022 -0.2943 -0.4108 0.0000 0.0000
```

Divided by the strain's smallest component, 1%, the change in half their difference moves a constant by at most 0.40 GPa.

To test the strain's size, strain 3 was repeated at half of it.

For ε₃ = 0.5%, ε₆ = 0.75%, the points were:

```
point 1
DAV:   9    -0.133704916958E+03   -0.72010E-07   -0.14000E-06  1608   0.796E-03
   1 F= -.13370492E+03 E0= -.13370492E+03  d E =-.301719E-21
  in kB      -2.29189    -2.60399    -9.38713    -3.80014     0.00000     0.00000
  largest force 145.4 meV/Å
point 2
DAV:   7    -0.133706069100E+03    0.17519E-06   -0.23317E-07  1176   0.355E-03
   1 F= -.13370607E+03 E0= -.13370607E+03  d E =-.224093E-20
  in kB      -2.41846    -2.23312    -5.72408    -3.61971     0.00000     0.00000
  largest force 2.4 meV/Å
point 3
DAV:   5    -0.133706068930E+03   -0.26830E-08   -0.50274E-09   896   0.691E-04
   1 F= -.13370607E+03 E0= -.13370607E+03  d E =-.288396E-19
  in kB      -2.40417    -2.21860    -5.71856    -3.62007     0.00000     0.00000
  largest force 2.2 meV/Å
```

For ε₃ = −0.5%, ε₆ = −0.75%, the points were:

```
point 1
DAV:   9    -0.133704608644E+03   -0.78218E-07   -0.48824E-07  1228   0.543E-03
   1 F= -.13370461E+03 E0= -.13370461E+03  d E =-.945466E-23
  in kB       0.27718     0.73650     7.74227     3.87202     0.00000     0.00000
  largest force 151.1 meV/Å
point 2
DAV:   7    -0.133705761314E+03   -0.15373E-06   -0.65235E-07  1264   0.564E-03
   1 F= -.13370576E+03 E0= -.13370576E+03  d E =-.330922E-33
  in kB       0.58390     0.20334     3.84469     3.70785     0.00000     0.00000
  largest force 7.3 meV/Å
point 3
DAV:   6    -0.133705787344E+03    0.23006E-06   -0.78153E-07  1120   0.579E-03
   1 F= -.13370579E+03 E0= -.13370579E+03  d E =-.509708E-27
  in kB       0.48093     0.36933     3.91402     3.77402     0.00000     0.00000
  largest force 3.7 meV/Å
point 4
DAV:   5    -0.133705796855E+03   -0.25482E-06   -0.80119E-07  1172   0.556E-03
   1 F= -.13370580E+03 E0= -.13370580E+03  d E =-.128140E-24
  in kB       0.50136     0.32999     3.97842     3.74888     0.00000     0.00000
  largest force 0.6 meV/Å
point 5
DAV:   5    -0.133705796873E+03    0.62737E-08   -0.58480E-09   872   0.659E-04
   1 F= -.13370580E+03 E0= -.13370580E+03  d E =-.235915E-23
  in kB       0.49932     0.32817     3.98137     3.75009     0.00000     0.00000
  largest force 0.8 meV/Å
```

Less the offset, the relaxed stress is 0.126 0.107 0.457 0.000 0.000 0.362 GPa, and the opposite strain's -0.166 -0.149 -0.514 0.000 0.000 -0.375. Half their difference is 0.146 0.128 0.486 0.000 0.000 0.369 GPa. Doubled, that is 0.292 0.256 0.971 0.000 0.000 0.737 GPa, against the whole strain's 0.294 0.259 0.974 0.000 0.000 0.740. The difference has a part of 0.0030 GPa that is common to the three normal stresses, and at most 0.0030 GPa besides. The first is read as noise in the pressure, which any strain would have, and over a normal strain of 1% it is 0.30 GPa in a constant. The second holds noise as well as any curvature, and over the whole strain's smallest component, 1%, it is 0.30 GPa.

### The tensor

A least-squares fit of a tensor with the crystal's symmetry to all these stresses has 3 to spare. It leaves at most 0.11 GPa unexplained in a constant, and a standard deviation of 0.11 GPa. With the atoms relaxed it is, in GPa:

```
   112.3     38.2     29.4      0.0      0.0      0.0
    38.2    106.0     26.0      0.0      0.0      0.0
    29.4     26.0     97.4      0.0      0.0      0.0
     0.0      0.0      0.0     26.9      0.0      0.0
     0.0      0.0      0.0      0.0     22.1      0.0
     0.0      0.0      0.0      0.0      0.0     49.3
```

With the atoms clamped it is:

```
   117.1     38.8     25.6      0.0      0.0      0.0
    38.8    119.6     33.2      0.0      0.0      0.0
    25.6     33.2    171.2      0.0      0.0      0.0
     0.0      0.0      0.0     38.5      0.0      0.0
     0.0      0.0      0.0      0.0     31.8      0.0
     0.0      0.0      0.0      0.0      0.0     51.2
```

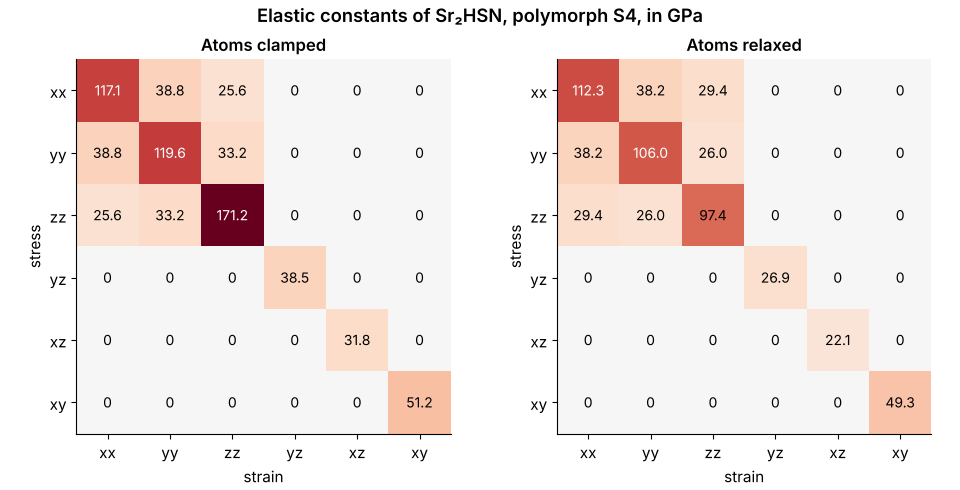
The elastic constants of polymorph S4 in GPa, with the atoms carried along by the strain (left) and after they relax (right). The atoms' own relaxation lowers the six diagonal constants by 4 to 43%.

The error bar of a constant is taken as the root of the summed squares of the fit's scatter, the change with the mesh and the change with the size of the strain, which is √(0.11² + 0.40² + 0.30²) = 0.52 GPa. A constant with an index of 1, 2 or 3 also has the noise in the pressure, which makes √(0.52² + 0.30²) = 0.60 GPa. It covers those alone, as far as the runs here test them. It leaves out the cutoff, the Fourier grids, the limit on forces, the stress left in the unstrained cell, the functional's error and the effect of temperature.

A crystal is mechanically stable if every strain costs energy, which needs all six eigenvalues to be positive in Kelvin's form, where each shear's row and column is multiplied by √2. They are 44.3, 53.9, 70.7, 76.0, 98.7 and 169.0 GPa. It is mechanically stable, since the tensor's least eigenvalue is 44.3 GPa, for a strain in the proportions ε₅ = 1. This tests uniform strains only. The atoms relax within each strained cell's own size and symmetry, so an unstable vibration need not show.

### A polycrystal's moduli

The compliance is the tensor's inverse. In 1/TPa it is:

```
   10.62    -3.25    -2.34     0.00     0.00     0.00
   -3.25    11.09    -1.98     0.00     0.00     0.00
   -2.34    -1.98    11.50     0.00     0.00     0.00
    0.00     0.00     0.00    37.11     0.00     0.00
    0.00     0.00     0.00     0.00    45.15     0.00
    0.00     0.00     0.00     0.00     0.00    20.27
```

Voigt's bound gives every grain the same strain. With A = C₁₁ + C₂₂ + C₃₃ = 315.7, B = C₁₂ + C₁₃ + C₂₃ = 93.6 and D = C₄₄ + C₅₅ + C₆₆ = 98.4 GPa, the bulk modulus is (A + 2B)/9 = 55.9 GPa and the shear modulus (A − B + 3D)/15 = 34.5 GPa. Reuss's bound gives every grain the same stress. The same sums of the compliance are A′ = 33.22, B′ = -7.57 and D′ = 102.53 per TPa, so the bulk modulus is 1/(A′ + 2B′) = 55.3 GPa and the shear modulus 15/(4A′ − 4B′ + 3D′) = 31.9 GPa.

Hill's means of the two bounds are K = 55.6 GPa and G = 33.2 GPa. Young's modulus is then 9KG/(3K + G) = 83.0 GPa, and Poisson's ratio (3K − 2G)/(6K + 2G) = 0.251. The universal index of anisotropy comes from the ratios of the bounds, as 5 × 34.493/31.865 + 55.872/55.323 − 6 = 0.42, where an isotropic solid has 0.

Pugh's ratio K/G is 1.68. The larger it is, the more easily the crystal shears for its resistance to compression.

### How it depends on direction

Written with four indices, C_ijkl is the entry of Voigt's matrix, and S_ijkl is that of the compliance above, halved for each of its two pairs of indices that is a shear. Along a unit vector n, Young's modulus is 1/(S_ijkl n_i n_j n_k n_l), and the linear compressibility, by which a pressure shortens that direction, is S_ijkk n_i n_j. The shear modulus and Poisson's ratio also depend on a second direction at right angles, so the table has their ranges. The squares of the three sound speeds are the eigenvalues of C_ijkl n_j n_l over the density. The directions are those of the conventional cell.

| direction | Young's modulus (GPa) | linear compressibility (1/TPa) | shear modulus (GPa) | Poisson's ratio | sound speeds (km/s) |
| --- | --- | --- | --- | --- | --- |
| [1 0 0] | 94.1 | 5.03 | 22.1 to 49.3 | 0.22 to 0.31 | 2.40, 3.58, 5.41 |
| [0 1 0] | 90.1 | 5.86 | 26.9 to 49.3 | 0.18 to 0.29 | 2.65, 3.58, 5.25 |
| [0 0 1] | 87.0 | 7.18 | 22.1 to 26.9 | 0.17 to 0.20 | 2.40, 2.65, 5.04 |
| [1 1 0] | 102.8 | 5.70 | 25.8 to 39.4 | 0.20 to 0.21 | 2.60, 3.21, 5.52 |
| [1 0 1] | 66.0 | 6.52 | 31.3 to 33.9 | 0.16 to 0.41 | 2.97, 3.03, 4.81 |
| [0 1 1] | 73.2 | 6.34 | 34.3 to 36.5 | 0.21 to 0.32 | 3.08, 3.21, 4.93 |
| [1 1 1] | 76.1 | 6.16 | 31.3 to 37.9 | 0.13 to 0.40 | 2.94, 3.15, 5.10 |

Over all directions, given as Cartesian unit vectors, Young's modulus runs from 63.9 GPa along (0.69, 0.00, 0.72) to 112.8 GPa along (0.73, -0.69, 0.00), and the linear compressibility runs from 5.03 per TPa along (1.00, 0.00, 0.00) to 7.18 per TPa along (0.00, 0.00, 1.00). The shear modulus runs from 22.1 to 49.3 GPa, and Poisson's ratio from 0.10 to 0.46.

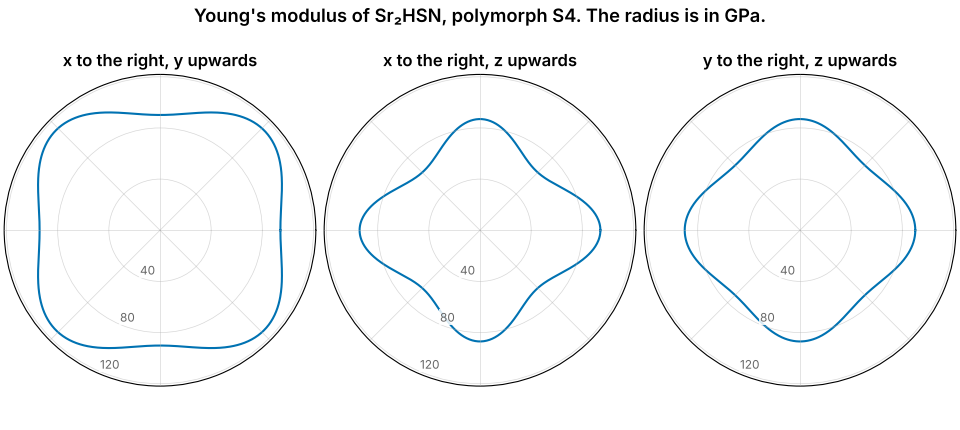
Young's modulus of polymorph S4 along each direction in the three Cartesian planes. An isotropic solid would give three equal circles. Over all directions, in these planes or not, it runs from 63.9 to 112.8 GPa.

### Sound and the Debye temperature

With the standard atomic masses, the cell's 444.63 u in 192.19 Å³ make a density ρ of 3.842 g/cm³. In a polycrystal the longitudinal speed is √((K + 4G/3)/ρ) = 5.098 km/s and the transverse √(G/ρ) = 2.939 km/s. With these as v_l and v_t, Debye's mean speed is v = [(2/v_t³ + 1/v_l³)/3]^(−1/3) = 3.263 km/s. Averaging the single crystal's own 1/v³ over directions gives 3.237 km/s instead. With 10 atoms in the cell, Debye's wave number is k_D = (6π² N/V)^(1/3) = 1.4551 per Å, and the Debye temperature is ħ k_D v/k_B = 363 K. It governs the lattice's heat capacity at low temperatures, and ignores the optical branches.

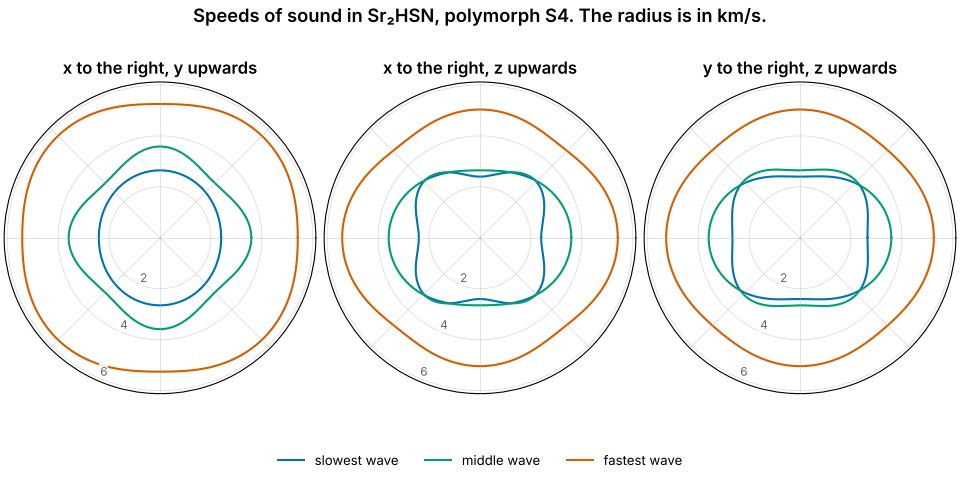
The phase speeds of the three sound waves of polymorph S4 along each direction in the three Cartesian planes. In these planes the slowest falls to 2.40 km/s, and the fastest reaches 5.66 km/s.

For error bars, the working above was repeated on 1,000 tensors. In each, every independent constant was shifted by a Gaussian draw with a standard deviation of 0.52 GPa. The noise in the pressure, 0.30 GPa, was drawn once for all the constants whose indices are both at most 3, and separately for each that has one such index. Half the range that holds the middle 68% of the results gives K = 55.6 ± 0.4 GPa, G = 33.2 ± 0.2 GPa, a Young's modulus of 83.0 ± 0.5 GPa, a Poisson's ratio of 0.251 ± 0.002, a longitudinal speed of 5.10 ± 0.01 km/s, a transverse speed of 2.94 ± 0.01 km/s and a Debye temperature of 363 ± 1 K. These leave out the uncertainty of Hill's mean itself, which the bounds put within ±0.3 GPa for K and ±1.3 GPa for G.

### Films

A film that is held to a substrate has an equal strain e in its plane and no stress on its faces. Its energy per volume is M e², where M is the plane's biaxial modulus, and its strain along the normal is proportional to e. The tensor gives these for the low-index planes:

| plane | biaxial modulus (GPa) | normal strain over e | energy at a misfit of 2% (meV/atom) |
| --- | --- | --- | --- |
| (1 0 0) | 107.3 | -0.60 | 5.2 |
| (0 1 0) | 114.9 | -0.61 | 5.5 |
| (0 0 1) | 131.6 | -0.57 | 6.3 |
| (1 1 0) | 117.6 | -0.50 | 5.6 |
| (1 0 1) | 95.4 | -0.83 | 4.6 |
| (0 1 1) | 110.3 | -0.76 | 5.3 |
| (1 1 1) | 103.5 | -0.74 | 5.0 |

### How far to trust it

These are the constants of a perfect crystal at 0 K without vibrations. Warming usually softens a crystal, and pores soften a polycrystal much more. No error bar here covers the functional's own error. The cell has no centre of inversion, so a strain may polarise it. These constants are at zero electric field, and the sound speeds leave out the stiffening that such a polarisation would bring.

## Ideal strength of Sr2HSN, polymorph S4

The ideal strength is the highest stress that a perfect crystal bears before it gives way. A real one fails at its flaws far sooner, but the ideal strength sets the limit, and shows which bonds go first and whether shear or tension is the easier way to fail.

The settings and the unstrained structure are those of the elastic constants: VASP with plane waves up to 600 eV and r²SCAN+rVV10, in a cell of 10 atoms with a 5×3×3 k-mesh. There is no spin polarisation or spin–orbit coupling. A load is applied in steps, each to the last one's relaxed cell. One strain is imposed, and the other five and the atoms relax until those stresses match the unstrained cell's, to forces under 10 meV/Å, or 20 after eight points. A relaxation starts from a guess in the open learned potential PET-OMat, where that stays near the start. That guess could break a bond too soon, so where the stress falls by over 3% straight after its highest, the step is done again without it. A load ends once its stress has fallen by about 2% from its highest, or after twelve steps, or at a step that doesn't settle. So only the first peak is found, which may be a slip or a change of structure rather than a fracture. The first pull is across the most widely spaced planes. The shear slides the most widely spaced planes along their shortest repeat, in one sense only. The cell keeps whatever symmetry the load leaves it, so a weaker way of failing that breaks that symmetry, or needs a larger cell, would be missed. The numbers of k-points and of points in the Fourier grids stay as they were, so along a stretch the k-mesh gets finer and the grids coarser.

For each point the listings have VASP's last cycle, its energy in eV and its stress, and then the largest force. The stress is in kbar, in the order xx, yy, zz, xy, yz, zx, and is positive in compression. In the tables it is multiplied by −0.1 and resolved on the load. It is the true stress, and the strain is the engineering one. Normal stresses first have the finite basis's offset taken off, which is 0.115 GPa, with tension positive, times the unstrained volume over the cell's own. The unstrained cell keeps a stress of -0.008 -0.014 -0.013 0.000 0.000 0.000 GPa, with tension positive and in the order xx, yy, zz, yz, xz, xy. Indices are the conventional cell's, and Cartesian directions refer to the frame that has x along a, y along b and z along c. The unstrained cell's last point was:

```
DAV:   5    -0.133708972291E+03   -0.28922E-08   -0.73554E-09   588   0.822E-04
   1 F= -.13370897E+03 E0= -.13370897E+03  d E =-.184732E-21
  in kB      -1.07405    -1.01353    -1.02365     0.00000     0.00000     0.00000
```

Gaps are followed on the k-mesh alone, whose points are in the calculated cell's reciprocal vectors, so the true one may be smaller.

The levels, in eV, are:

```
on the mesh  k = 0.0000 0.0000 0.0000  highest filled 3.1831  lowest empty 6.0391
```

The gap is 6.0391 − 3.1831 = 2.8560 eV.

### The pull along [0 1 0]

In Cartesian axes the pull is along (0.00, 1.00, 0.00). Each step adds a strain of 3% to the last cell. Step 7, where the stress falls, started without a guess.

Step 1:

```
point 1
DAV:   9    -0.133661420165E+03   -0.14064E-06   -0.21410E-07   924   0.416E-03
   1 F= -.13366142E+03 E0= -.13366142E+03  d E =-.126188E-23
  in kB      -0.32326   -27.16321    -0.73647     0.00000     0.00000     0.00000
  largest force 16.5 meV/Å
point 2
DAV:   8    -0.133661584055E+03    0.25916E-06   -0.19643E-07   696   0.323E-03
   1 F= -.13366158E+03 E0= -.13366158E+03  d E =-.167939E-22
  in kB      -1.09020   -27.65390    -0.96399     0.00000     0.00000     0.00000
  largest force 3.1 meV/Å
```

The last point's cell, positions and forces are:

```
  volume of cell :      195.27
      direct lattice vectors                 reciprocal lattice vectors
     3.975688293  0.000000000  0.000000000     0.251528773  0.000000000 -0.000000000
     0.000000000  0.000000000  5.955550133    -0.000000000  0.000000000  0.167910601
     0.000000000 -8.247177800  0.000000000     0.000000000 -0.121253600  0.000000000

 POSITION                                       TOTAL-FORCE (eV/Angst)
 -----------------------------------------------------------------------------------
      0.00000     -6.76914      5.06240        -0.000000     -0.001268      0.001389
      1.98784     -1.47804      2.08462        -0.000000      0.001268      0.001389
      0.00000     -7.19331      0.05073         0.000000      0.001540     -0.000840
      1.98784     -1.05387      3.02850         0.000000     -0.001540     -0.000840
      1.98784     -5.29748      3.04765        -0.000000      0.001897     -0.000182
      0.00000     -2.94970      0.06987        -0.000000     -0.001897     -0.000182
      0.00000     -3.00942      3.03406         0.000000      0.002641     -0.001591
      1.98784     -5.23775      0.05629         0.000000     -0.002641     -0.001591
      0.00000     -7.49568      2.48536        -0.000000     -0.001462      0.001223
      1.98784     -0.75149      5.46314        -0.000000      0.001462      0.001223
 -----------------------------------------------------------------------------------
    total drift:                                0.000000      0.000000      0.003515
```

The levels, in eV, are:

```
on the mesh  k = 0.0000 0.0000 0.0000  highest filled 3.1476  lowest empty 5.9196
```

The gap is 5.9196 − 3.1476 = 2.7720 eV.

Step 2:

```
point 1
DAV:   9    -0.133518331112E+03    0.94376E-07   -0.49959E-07   936   0.719E-03
   1 F= -.13351833E+03 E0= -.13351833E+03  d E =-.220392E-21
  in kB      -0.85117   -52.93698    -0.49597     0.00000     0.00000     0.00000
  largest force 12.0 meV/Å
point 2
DAV:   8    -0.133518454516E+03   -0.82444E-07   -0.20341E-07   688   0.511E-03
   1 F= -.13351845E+03 E0= -.13351845E+03  d E =-.449241E-24
  in kB      -0.99488   -53.01005    -0.98379     0.00000     0.00000     0.00000
  largest force 2.1 meV/Å
```

The last point's cell, positions and forces are:

```
  volume of cell :      198.52
      direct lattice vectors                 reciprocal lattice vectors
     3.946905559  0.000000000  0.000000000     0.253363042  0.000000000 -0.000000000
     0.000000000  0.000000000  5.921165498    -0.000000000  0.000000000  0.168885670
     0.000000000 -8.494593100  0.000000000     0.000000000 -0.117721942  0.000000000

 POSITION                                       TOTAL-FORCE (eV/Angst)
 -----------------------------------------------------------------------------------
      0.00000     -7.00616      5.03190        -0.000000      0.000645      0.001563
      1.97345     -1.48843      2.07132        -0.000000     -0.000645      0.001563
      0.00000     -7.43004      0.05400         0.000000     -0.001735     -0.001201
      1.97345     -1.06455      3.01458         0.000000      0.001735     -0.001201
      1.97345     -5.44180      3.01704        -0.000000      0.000369     -0.000257
      0.00000     -3.05279      0.05646        -0.000000     -0.000369     -0.000257
      0.00000     -3.08434      3.00754        -0.000000      0.000022      0.000291
      1.97345     -5.41025      0.04696        -0.000000     -0.000022      0.000291
      0.00000     -7.70679      2.49074         0.000000     -0.000279     -0.000396
      1.97345     -0.78780      5.45132        -0.000000      0.000279     -0.000396
 -----------------------------------------------------------------------------------
    total drift:                                0.000000      0.000003      0.008070
```

The levels, in eV, are:

```
on the mesh  k = 0.0000 0.0000 0.0000  highest filled 3.1162  lowest empty 5.7929
```

The gap is 5.7929 − 3.1162 = 2.6767 eV.

Step 3:

```
point 1
DAV:   9    -0.133282283340E+03   -0.18935E-06   -0.28089E-07   920   0.457E-03
   1 F= -.13328228E+03 E0= -.13328228E+03  d E =-.344297E-22
  in kB      -0.74258   -76.32703    -0.56088     0.00000     0.00000     0.00000
  largest force 9.2 meV/Å
```

The last point's cell, positions and forces are:

```
  volume of cell :      201.86
      direct lattice vectors                 reciprocal lattice vectors
     3.924342500  0.000000000  0.000000000     0.254819756  0.000000000 -0.000000000
     0.000000000  0.000000000  5.878884100    -0.000000000  0.000000000  0.170100309
     0.000000000 -8.749430900  0.000000000     0.000000000 -0.114293148  0.000000000

 POSITION                                       TOTAL-FORCE (eV/Angst)
 -----------------------------------------------------------------------------------
      0.00000     -7.23389      4.99492         0.000000     -0.003237      0.006062
      1.96217     -1.51554      2.05548         0.000000      0.003237      0.006062
      0.00000     -7.67317      0.05155        -0.000000     -0.001893     -0.006147
      1.96217     -1.07626      2.99100        -0.000000      0.001893     -0.006147
      1.96217     -5.59525      2.98683         0.000000     -0.007344      0.001162
      0.00000     -3.15418      0.04738         0.000000      0.007344      0.001162
      0.00000     -3.16388      2.98188        -0.000000     -0.008490     -0.003529
      1.96217     -5.58555      0.04243        -0.000000      0.008490     -0.003529
      0.00000     -7.93247      2.48892        -0.000000      0.008137      0.002451
      1.96217     -0.81696      5.42836        -0.000000     -0.008137      0.002451
 -----------------------------------------------------------------------------------
    total drift:                                0.000000      0.000004      0.007240
```

The levels, in eV, are:

```
on the mesh  k = 0.0000 0.0000 0.0000  highest filled 3.0898  lowest empty 5.6560
```

The gap is 5.6560 − 3.0898 = 2.5662 eV.

Step 4:

```
point 1
DAV:   9    -0.132958715987E+03   -0.13244E-06   -0.24476E-07   940   0.439E-03
   1 F= -.13295872E+03 E0= -.13295872E+03  d E =-.969672E-15
  in kB      -0.53853   -96.78545    -0.07772     0.00000     0.00000     0.00000
  largest force 19.7 meV/Å
point 2
DAV:   8    -0.132959028692E+03    0.18360E-06   -0.73023E-07   920   0.611E-03
   1 F= -.13295903E+03 E0= -.13295903E+03  d E =-.225248E-11
  in kB      -1.05097   -96.83298    -1.03330     0.00000     0.00000     0.00000
  largest force 2.6 meV/Å
```

The last point's cell, positions and forces are:

```
  volume of cell :      205.78
      direct lattice vectors                 reciprocal lattice vectors
     3.910281762  0.000000000  0.000000000     0.255736047  0.000000000 -0.000000000
     0.000000000  0.000000000  5.839601569    -0.000000000  0.000000000  0.171244560
     0.000000000 -9.011913800  0.000000000     0.000000000 -0.110964222  0.000000000

 POSITION                                       TOTAL-FORCE (eV/Angst)
 -----------------------------------------------------------------------------------
      0.00000     -7.46946      4.96192        -0.000000      0.000984      0.002391
      1.95514     -1.54245      2.04212        -0.000000     -0.000984      0.002391
      0.00000     -7.92677      0.04820         0.000000      0.000461     -0.000907
      1.95514     -1.08514      2.96800         0.000000     -0.000461     -0.000907
      1.95514     -5.75998      2.96031        -0.000000      0.000992     -0.000554
      0.00000     -3.25193      0.04051         0.000000     -0.000992     -0.000554
      0.00000     -3.24993      2.95775        -0.000000      0.000355      0.000133
      1.95514     -5.76199      0.03795         0.000000     -0.000355      0.000133
      0.00000     -8.16857      2.48568        -0.000000      0.000021     -0.001063
      1.95514     -0.84334      5.40548        -0.000000     -0.000021     -0.001063
 -----------------------------------------------------------------------------------
    total drift:                                0.000000      0.000004      0.005062
```

The levels, in eV, are:

```
on the mesh  k = 0.0000 0.0000 0.0000  highest filled 3.0459  lowest empty 5.4973
```

The gap is 5.4973 − 3.0459 = 2.4514 eV.

Step 5:

```
point 1
DAV:   9    -0.132557815833E+03    0.10601E-06   -0.30151E-07   912   0.530E-03
   1 F= -.13255782E+03 E0= -.13255782E+03  d E =-.241544E-26
  in kB      -0.68340  -113.49006    -0.71534     0.00000     0.00000     0.00000
  largest force 14.4 meV/Å
point 2
DAV:   8    -0.132557936195E+03    0.17431E-06   -0.36956E-07   680   0.405E-03
   1 F= -.13255794E+03 E0= -.13255794E+03  d E =-.803847E-22
  in kB      -0.96554  -113.52207    -0.96868     0.00000     0.00000     0.00000
  largest force 3.7 meV/Å
```

The last point's cell, positions and forces are:

```
  volume of cell :      209.85
      direct lattice vectors                 reciprocal lattice vectors
     3.903141093  0.000000000  0.000000000     0.256203908  0.000000000 -0.000000000
     0.000000000  0.000000000  5.792155362    -0.000000000  0.000000000  0.172647303
     0.000000000 -9.282271200  0.000000000     0.000000000 -0.107732254  0.000000000

 POSITION                                       TOTAL-FORCE (eV/Angst)
 -----------------------------------------------------------------------------------
      0.00000     -7.70019      4.92356         0.000000      0.001312      0.003417
      1.95157     -1.58208      2.02748         0.000000     -0.001312      0.003417
      0.00000     -8.19348      0.03792         0.000000     -0.002114     -0.001349
      1.95157     -1.08879      2.93400         0.000000      0.002114     -0.001349
      1.95157     -5.92993      2.93258         0.000000     -0.000162     -0.000286
      0.00000     -3.35234      0.03651         0.000000      0.000162     -0.000286
      0.00000     -3.34088      2.93254        -0.000000      0.000306     -0.000083
      1.95157     -5.94139      0.03647        -0.000000     -0.000306     -0.000083
      0.00000     -8.42178      2.47827        -0.000000     -0.000011     -0.001700
      1.95157     -0.86049      5.37434        -0.000000      0.000011     -0.001700
 -----------------------------------------------------------------------------------
    total drift:                                0.000000      0.000003      0.004094
```

The levels, in eV, are:

```
on the mesh  k = 0.0000 0.0000 0.0000  highest filled 2.9976  lowest empty 5.3056
```

The gap is 5.3056 − 2.9976 = 2.3080 eV.

Step 6:

```
point 1
DAV:   9    -0.132092011433E+03    0.17354E-06   -0.35248E-07   960   0.492E-03
   1 F= -.13209201E+03 E0= -.13209201E+03  d E =-.168443E-22
  in kB      -0.90493  -121.85648     0.05706     0.00000     0.00000     0.00000
  largest force 44.7 meV/Å
point 2
DAV:  14    -0.132078434567E+03   -0.15528E-06   -0.78725E-08   688   0.297E-03
   1 F= -.13207843E+03 E0= -.13207843E+03  d E =-.220942E-15
  in kB       0.05198  -128.44559    -6.36528     0.00000     0.00000     0.00000
  largest force 610.1 meV/Å
point 3
DAV:  11    -0.132093779491E+03   -0.74384E-07   -0.94938E-07  1016   0.549E-03
   1 F= -.13209378E+03 E0= -.13209378E+03  d E =-.110030E-23
  in kB      -1.06343  -122.55289    -0.39770     0.00000     0.00000     0.00000
  largest force 79.8 meV/Å
point 4
DAV:   8    -0.132094356624E+03    0.40132E-06   -0.15849E-06  1056   0.736E-03
   1 F= -.13209436E+03 E0= -.13209436E+03  d E =-.501086E-22
  in kB      -0.97203  -123.67321    -0.88214     0.00000     0.00000     0.00000
  largest force 28.4 meV/Å
point 5
DAV:   8    -0.132094330655E+03    0.46944E-06   -0.12496E-06  1088   0.667E-03
   1 F= -.13209433E+03 E0= -.13209433E+03  d E =-.472029E-21
  in kB      -0.93289  -124.58420    -1.04771     0.00000     0.00000     0.00000
  largest force 23.1 meV/Å
point 6
DAV:   7    -0.132094407475E+03    0.27259E-07   -0.60271E-07   968   0.487E-03
   1 F= -.13209441E+03 E0= -.13209441E+03  d E =-.232964E-21
  in kB      -0.96596  -124.22700    -0.89072     0.00000     0.00000     0.00000
  largest force 2.1 meV/Å
```

The last point's cell, positions and forces are:

```
  volume of cell :      214.43
      direct lattice vectors                 reciprocal lattice vectors
     3.910774018  0.000000000  0.000000000     0.255703857  0.000000000 -0.000000000
     0.000000000  0.000000000  5.735035678    -0.000000000  0.000000000  0.174366832
     0.000000000 -9.560739300  0.000000000     0.000000000 -0.104594422  0.000000000

 POSITION                                       TOTAL-FORCE (eV/Angst)
 -----------------------------------------------------------------------------------
      0.00000     -7.92228      4.88883         0.000000     -0.000240     -0.000058
      1.95539     -1.63845      2.02132         0.000000      0.000240     -0.000058
      0.00000     -8.49815      0.01007        -0.000000     -0.001968     -0.000789
      1.95539     -1.06259      2.87759        -0.000000      0.001968     -0.000789
      1.95539     -6.08275      2.90089         0.000000      0.000043      0.000283
      0.00000     -3.47799      0.03338         0.000000     -0.000043      0.000283
      0.00000     -3.46334      2.90289        -0.000000     -0.000356      0.000267
      1.95539     -6.09740      0.03537        -0.000000      0.000356      0.000267
      0.00000     -8.70355      2.47098         0.000000     -0.001289      0.000296
      1.95539     -0.85719      5.33850         0.000000      0.001289      0.000296
 -----------------------------------------------------------------------------------
    total drift:                                0.000000      0.000000      0.000491
```

The levels, in eV, are:

```
on the mesh  k = 0.0000 0.0000 0.0000  highest filled 2.9139  lowest empty 5.0005
```

The gap is 5.0005 − 2.9139 = 2.0866 eV.

Step 7:

```
point 1
DAV:   9    -0.131569960010E+03    0.14406E-06   -0.34487E-07   952   0.502E-03
   1 F= -.13156996E+03 E0= -.13156996E+03  d E =-.248385E-11
  in kB      -1.15366  -138.30637   -14.29330     0.00000     0.00000     0.00000
  largest force 354.1 meV/Å
point 2
DAV:  15    -0.131603109866E+03   -0.26152E-06   -0.54160E-08   692   0.238E-03
   1 F= -.13160311E+03 E0= -.13160311E+03  d E =-.289161E-35
  in kB       3.97256  -115.98498    -3.06398     0.00000     0.00000     0.00000
  largest force 640.7 meV/Å
point 3
DAV:  10    -0.131605168119E+03   -0.39227E-06   -0.24432E-07   784   0.460E-03
   1 F= -.13160517E+03 E0= -.13160517E+03  d E =-.125476E-23
  in kB      -1.33597  -114.41733     3.52199     0.00000     0.00000     0.00000
  largest force 284.6 meV/Å
point 4
DAV:  11    -0.131618465682E+03   -0.14796E-06   -0.10326E-06  1020   0.583E-03
   1 F= -.13161847E+03 E0= -.13161847E+03  d E =-.220820E-30
  in kB      -1.38590  -110.78583    -0.55307     0.00000     0.00000     0.00000
  largest force 131.1 meV/Å
point 5
DAV:  12    -0.131619829100E+03    0.18367E-06   -0.11670E-07   688   0.378E-03
   1 F= -.13161983E+03 E0= -.13161983E+03  d E =-.166302E-30
  in kB      -1.22204  -109.40012    -3.12087     0.00000     0.00000     0.00000
  largest force 534.9 meV/Å
point 6
DAV:   7    -0.131625005624E+03   -0.18497E-06   -0.31163E-06  1340   0.104E-02
   1 F= -.13162501E+03 E0= -.13162501E+03  d E =-.357327E-25
  in kB      -0.70123  -107.36066    -2.18744     0.00000     0.00000     0.00000
  largest force 151.9 meV/Å
point 7
DAV:  10    -0.131626633059E+03   -0.19727E-06   -0.28310E-07   780   0.431E-03
   1 F= -.13162663E+03 E0= -.13162663E+03  d E =-.116359E-22
  in kB      -1.94613  -108.52368    -3.00025     0.00000     0.00000     0.00000
  largest force 302.4 meV/Å
point 8
DAV:  11    -0.131630071132E+03    0.12450E-06   -0.97492E-08   712   0.341E-03
   1 F= -.13163007E+03 E0= -.13163007E+03  d E =-.930320E-23
  in kB      -0.17961  -102.43848    -1.24294     0.00000     0.00000     0.00000
  largest force 164.8 meV/Å
point 9
DAV:  11    -0.131629423352E+03   -0.44674E-06   -0.18258E-07   740   0.398E-03
   1 F= -.13162942E+03 E0= -.13162942E+03  d E =-.565496E-22
  in kB      -1.05008  -104.02834    -1.54784     0.00000     0.00000     0.00000
  largest force 100.2 meV/Å
point 10
DAV:   9    -0.131630982555E+03    0.20098E-07   -0.24168E-07   824   0.383E-03
   1 F= -.13163098E+03 E0= -.13163098E+03  d E =-.591869E-23
  in kB      -0.95090  -102.84668    -1.07535     0.00000     0.00000     0.00000
  largest force 23.3 meV/Å
point 11
DAV:   9    -0.131631438277E+03   -0.43892E-08   -0.18344E-07   728   0.318E-03
   1 F= -.13163144E+03 E0= -.13163144E+03  d E =-.468862E-23
  in kB      -0.81268  -101.82930    -0.91527     0.00000     0.00000     0.00000
  largest force 42.6 meV/Å
point 12
DAV:   7    -0.131631460569E+03    0.45452E-06   -0.17643E-07   668   0.371E-03
   1 F= -.13163146E+03 E0= -.13163146E+03  d E =-.121538E-22
  in kB      -0.90724  -101.57070    -0.89175     0.00000     0.00000     0.00000
  largest force 11.2 meV/Å
```

The last point's cell, positions and forces are:

```
  volume of cell :      222.73
      direct lattice vectors                 reciprocal lattice vectors
     3.998579168  0.000000000  0.000000000     0.250088834  0.000000000 -0.000000000
     0.000000000  0.000000000  5.656335377    -0.000000000  0.000000000  0.176792912
     0.000000000 -9.847561500  0.000000000     0.000000000 -0.101547982  0.000000000

 POSITION                                       TOTAL-FORCE (eV/Angst)
 -----------------------------------------------------------------------------------
      0.00000     -8.09243      4.94181        -0.000000     -0.008365      0.007474
      1.99929     -1.75513      2.11364        -0.000000      0.008365      0.007474
      0.00000     -8.94033      5.53515         0.000000      0.006502     -0.006718
      1.99929     -0.90723      2.70699         0.000000     -0.006502     -0.006718
      1.99929     -6.10820      2.83076        -0.000000     -0.001510      0.000308
      0.00000     -3.73936      0.00259        -0.000000      0.001510      0.000308
      0.00000     -3.75350      2.83361        -0.000000      0.001677      0.000006
      1.99929     -6.09406      0.00544        -0.000000     -0.001677      0.000006
      0.00000     -9.07374      2.50790         0.000000     -0.001184     -0.001070
      1.99929     -0.77382      5.33606         0.000000      0.001184     -0.001070
 -----------------------------------------------------------------------------------
    total drift:                                0.000000     -0.000001     -0.004670
```

The levels, in eV, are:

```
on the mesh  k = 0.0000 0.0000 0.0000  highest filled 2.6204  lowest empty 4.5140
```

The gap is 4.5140 − 2.6204 = 1.8936 eV.

The table follows the longest of each kind of bond that the unstrained crystal has, which are the contacts within 1.2 times an atom's nearest distance and under 1 Å longer than the sum of the covalent radii, or else under 1.1 times that sum, counting only a cation's distances to anions. Together, the steps are:

| strain (%) | stress (GPa) | energy (meV/atom) | volume (Å³/atom) | space group | gap on the mesh (eV) | longest H–N (Å) | longest Sr–N (Å) | longest Sr–S (Å) |
| --- | --- | --- | --- | --- | --- | --- | --- | --- |
| 0.00 | -0.014 | 0.00 | 19.219 | Pmn21 | 2.856 | 1.035 | 2.757 | 3.014 |
| 3.00 | 2.652 | 4.74 | 19.527 | Pmn21 | 2.772 | 1.035 | 2.789 | 3.031 |
| 6.09 | 5.189 | 19.05 | 19.852 | Pmn21 | 2.677 | 1.034 | 2.824 | 3.074 |
| 9.27 | 7.523 | 42.67 | 20.186 | Pmn21 | 2.566 | 1.034 | 2.865 | 3.124 |
| 12.55 | 9.576 | 74.99 | 20.578 | Pmn21 | 2.451 | 1.033 | 2.917 | 3.182 |
| 15.93 | 11.247 | 115.10 | 20.985 | Pmn21 | 2.308 | 1.032 | 2.980 | 3.242 |
| 19.41 | 12.319 | 161.46 | 21.443 | Pmn21 | 2.087 | 1.032 | 3.096 | 3.298 |
| 22.99 | 10.058 | 207.75 | 22.273 | Pmn21 | 1.894 | 1.035 | 3.481 | 3.591 |

In the relaxed steps the other five stresses stay within 0.041 GPa of the unstrained cell's. The first step's rise in stress over its strain is 88.9 GPa, where the elastic tensor, calculated separately, gives 90.1 for a very small one. The work of a step is the mean of stress times volume at its two ends, times its logarithmic strain, summed over the components. Up to step 6 that comes to 161.0 meV per atom, against a rise in energy of 161.5.

The highest stress is 12.32 GPa, at step 6, so the peak lies at a strain between 15.9 and 23.0%. If the curve bends downwards, no step rises by more than the one before it, so the peak is at most 2 × 12.319 − 11.247 = 13.39 GPa. The strength is then 12.32 to 13.39 GPa. At step 7 the bond that has stretched most in proportion, which need not be the longest, is Sr–N, from 2.76 Å at rest to 3.48.

### The pull along [0 0 1]

In Cartesian axes the pull is along (0.00, 0.00, 1.00). Each step adds a strain of 3% to the last cell. At step 4 the stress fell when the relaxation started from the guess, so that run is set aside, and from that step on the listings are of runs without one.

Step 1:

```
point 1
DAV:   9    -0.133666255064E+03   -0.14149E-06   -0.42208E-07   888   0.510E-03
   1 F= -.13366626E+03 E0= -.13366626E+03  d E =-.902498E-32
  in kB      -0.29565    -0.46744   -24.10704     0.00000     0.00000     0.00000
  largest force 15.0 meV/Å
point 2
DAV:   7    -0.133666434309E+03   -0.56884E-07   -0.18539E-06  1168   0.939E-03
   1 F= -.13366643E+03 E0= -.13366643E+03  d E =-.120877E-30
  in kB      -1.12899    -1.01430   -24.34096     0.00000     0.00000     0.00000
  largest force 9.0 meV/Å
```

The last point's cell, positions and forces are:

```
  volume of cell :      195.81
      direct lattice vectors                 reciprocal lattice vectors
     3.987395608  0.000000000  0.000000000     0.250790265  0.000000000 -0.000000000
     0.000000000  0.000000000  6.168008800    -0.000000000  0.000000000  0.162126876
     0.000000000 -7.961532042  0.000000000     0.000000000 -0.125603966  0.000000000

 POSITION                                       TOTAL-FORCE (eV/Angst)
 -----------------------------------------------------------------------------------
      0.00000     -6.53648      5.26852         0.000000     -0.006583      0.006170
      1.99370     -1.42505      2.18452         0.000000      0.006583      0.006170
      0.00000     -6.90947      0.06865        -0.000000      0.005932     -0.004601
      1.99370     -1.05206      3.15265        -0.000000     -0.005932     -0.004601
      1.99370     -5.15116      3.17904         0.000000      0.000945     -0.000025
      0.00000     -2.81037      0.09504         0.000000     -0.000945     -0.000025
      0.00000     -2.93278      3.15134        -0.000000      0.003621     -0.002764
      1.99370     -5.02875      0.06734         0.000000     -0.003621     -0.002764
      0.00000     -7.26224      2.50068        -0.000000     -0.002217      0.001219
      1.99370     -0.69929      5.58469        -0.000000      0.002217      0.001219
 -----------------------------------------------------------------------------------
    total drift:                                0.000000     -0.000001     -0.003468
```

The levels, in eV, are:

```
on the mesh  k = 0.0000 0.0000 0.0000  highest filled 3.0534  lowest empty 5.9921
```

The gap is 5.9921 − 3.0534 = 2.9387 eV.

Step 2:

```
point 1
DAV:   9    -0.133544401446E+03   -0.37668E-06   -0.20480E-07   788   0.469E-03
   1 F= -.13354440E+03 E0= -.13354440E+03  d E =-.442146E-20
  in kB      -1.63563     0.54455   -42.05712     0.00000     0.00000     0.00000
  largest force 29.2 meV/Å
point 2
DAV:  11    -0.133546575518E+03   -0.19168E-06   -0.23435E-07   712   0.436E-03
   1 F= -.13354658E+03 E0= -.13354658E+03  d E =-.172921E-30
  in kB      -1.09842    -0.95174   -43.16266     0.00000     0.00000     0.00000
  largest force 34.8 meV/Å
point 3
DAV:   8    -0.133547568137E+03   -0.48249E-06   -0.81928E-07  1040   0.675E-03
   1 F= -.13354757E+03 E0= -.13354757E+03  d E =-.313358E-26
  in kB      -1.02299    -0.93522   -42.29333     0.00000     0.00000     0.00000
  largest force 15.3 meV/Å
point 4
DAV:   6    -0.133547582460E+03    0.22726E-07   -0.15569E-06  1112   0.829E-03
   1 F= -.13354758E+03 E0= -.13354758E+03  d E =-.937041E-27
  in kB      -1.03204    -0.95940   -42.56201     0.00000     0.00000     0.00000
  largest force 1.3 meV/Å
```

The last point's cell, positions and forces are:

```
  volume of cell :      199.50
      direct lattice vectors                 reciprocal lattice vectors
     3.968436077  0.000000000  0.000000000     0.251988436  0.000000000 -0.000000000
     0.000000000  0.000000000  6.353049100    -0.000000000  0.000000000  0.157404733
     0.000000000 -7.912863077  0.000000000     0.000000000 -0.126376507  0.000000000

 POSITION                                       TOTAL-FORCE (eV/Angst)
 -----------------------------------------------------------------------------------
      0.00000     -6.51852      5.45589         0.000000      0.000514     -0.000773
      1.98422     -1.39434      2.27936         0.000000     -0.000514     -0.000773
      0.00000     -6.85370      0.08611        -0.000000     -0.001059      0.000769
      1.98422     -1.05916      3.26263        -0.000000      0.001059      0.000769
      1.98422     -5.14012      3.28269         0.000000     -0.000152     -0.000247
      0.00000     -2.77274      0.10616         0.000000      0.000152     -0.000247
      0.00000     -2.92679      3.24075         0.000000     -0.000750      0.000427
      1.98422     -4.98607      0.06422         0.000000      0.000750      0.000427
      0.00000     -7.22883      2.52785        -0.000000     -0.000305     -0.000176
      1.98422     -0.68403      5.70438        -0.000000      0.000305     -0.000176
 -----------------------------------------------------------------------------------
    total drift:                                0.000000     -0.000004     -0.004644
```

The levels, in eV, are:

```
on the mesh  k = 0.0000 0.0000 0.0000  highest filled 2.9346  lowest empty 5.9355
```

The gap is 5.9355 − 2.9346 = 3.0009 eV.

Step 3:

```
point 1
DAV:   9    -0.133364810875E+03   -0.13094E-06   -0.27209E-07   836   0.560E-03
   1 F= -.13336481E+03 E0= -.13336481E+03  d E =-.407383E-23
  in kB      -0.73884    -0.05714   -56.75608     0.00000     0.00000     0.00000
  largest force 13.8 meV/Å
point 2
DAV:   9    -0.133365185137E+03    0.40091E-06   -0.22261E-06  1288   0.973E-03
   1 F= -.13336519E+03 E0= -.13336519E+03  d E =-.316155E-23
  in kB      -0.99996    -0.95251   -57.14038     0.00000     0.00000     0.00000
  largest force 21.1 meV/Å
point 3
DAV:   7    -0.133365684173E+03   -0.44752E-06   -0.37648E-06  1464   0.144E-02
   1 F= -.13336568E+03 E0= -.13336568E+03  d E =-.146739E-21
  in kB      -1.03787    -0.87280   -56.86666     0.00000     0.00000     0.00000
  largest force 8.0 meV/Å
```

The last point's cell, positions and forces are:

```
  volume of cell :      203.16
      direct lattice vectors                 reciprocal lattice vectors
     3.952693778  0.000000000  0.000000000     0.252992024  0.000000000 -0.000000000
     0.000000000  0.000000000  6.543640600    -0.000000000  0.000000000  0.152820129
     0.000000000 -7.854559679  0.000000000     0.000000000 -0.127314584  0.000000000

 POSITION                                       TOTAL-FORCE (eV/Angst)
 -----------------------------------------------------------------------------------
      0.00000     -6.45980      5.65150         0.000000      0.002802     -0.007444
      1.97635     -1.39476      2.37968         0.000000     -0.002802     -0.007444
      0.00000     -6.78283      0.09613         0.000000      0.001651      0.004995
      1.97635     -1.07173      3.36795        -0.000000     -0.001651      0.004995
      1.97635     -5.13300      3.39407         0.000000     -0.000759      0.001906
      0.00000     -2.72156      0.12225         0.000000      0.000759      0.001906
      0.00000     -2.92522      3.33948         0.000000      0.001748     -0.000949
      1.97635     -4.92934      0.06766         0.000000     -0.001748     -0.000949
      0.00000     -7.19667      2.54990        -0.000000     -0.000125      0.001492
      1.97635     -0.65789      5.82172        -0.000000      0.000125      0.001492
 -----------------------------------------------------------------------------------
    total drift:                                0.000000      0.000002     -0.007338
```

The levels, in eV, are:

```
on the mesh  k = 0.0000 0.0000 0.0000  highest filled 2.8722  lowest empty 5.7011
```

The gap is 5.7011 − 2.8722 = 2.8289 eV.

Step 4:

```
point 1
DAV:   9    -0.133094481657E+03    0.23819E-06   -0.42645E-07   812   0.584E-03
   1 F= -.13309448E+03 E0= -.13309448E+03  d E =-.445832E-21
  in kB      -7.31882    -8.25585   -86.37092     0.00000     0.00000     0.00000
  largest force 871.3 meV/Å
point 2
DAV:  12    -0.133130646700E+03    0.37862E-06   -0.22356E-07   696   0.437E-03
   1 F= -.13313065E+03 E0= -.13313065E+03  d E =-.910744E-22
  in kB      -0.68426    -0.87598   -67.84323     0.00000     0.00000     0.00000
  largest force 76.4 meV/Å
point 3
DAV:   9    -0.133131402266E+03   -0.36749E-06   -0.24786E-07   688   0.547E-03
   1 F= -.13313140E+03 E0= -.13313140E+03  d E =-.503771E-20
  in kB      -0.83541    -1.10678   -68.84270     0.00000     0.00000     0.00000
  largest force 7.5 meV/Å
point 4
DAV:   9    -0.133131482916E+03   -0.55052E-08   -0.16669E-07   672   0.462E-03
   1 F= -.13313148E+03 E0= -.13313148E+03  d E =-.340678E-19
  in kB      -1.00196    -0.96309   -68.63501     0.00000     0.00000     0.00000
  largest force 4.2 meV/Å
```

The last point's cell, positions and forces are:

```
  volume of cell :      206.79
      direct lattice vectors                 reciprocal lattice vectors
     3.938466247  0.000000000  0.000000000     0.253905946  0.000000000 -0.000000000
     0.000000000  0.000000000  6.739949800    -0.000000000  0.000000000  0.148369058
     0.000000000 -7.790299336  0.000000000     0.000000000 -0.128364772  0.000000000

 POSITION                                       TOTAL-FORCE (eV/Angst)
 -----------------------------------------------------------------------------------
      0.00000     -6.37541      5.85321         0.000000     -0.000921      0.003762
      1.96923     -1.41489      2.48323         0.000000      0.000921      0.003762
      0.00000     -6.70065      0.10198         0.000000      0.001649     -0.003846
      1.96923     -1.08964      3.47195         0.000000     -0.001649     -0.003846
      1.96923     -5.13089      3.50953         0.000000     -0.000469     -0.000284
      0.00000     -2.65941      0.13955         0.000000      0.000469     -0.000284
      0.00000     -2.92709      3.44735        -0.000000     -0.000631      0.000662
      1.96923     -4.86321      0.07738        -0.000000      0.000631      0.000662
      0.00000     -7.16665      2.56994         0.000000     -0.000818     -0.000295
      1.96923     -0.62365      5.93992         0.000000      0.000818     -0.000295
 -----------------------------------------------------------------------------------
    total drift:                                0.000000      0.000007      0.006006
```

The levels, in eV, are:

```
on the mesh  k = 0.0000 0.0000 0.0000  highest filled 2.8190  lowest empty 5.4461
```

The gap is 5.4461 − 2.8190 = 2.6271 eV.

Step 5:

```
point 1
DAV:  10    -0.132817076987E+03    0.10369E-06   -0.19653E-07   720   0.357E-03
   1 F= -.13281708E+03 E0= -.13281708E+03  d E =-.994279E-23
  in kB      -6.93483    -7.89599   -94.55441     0.00000     0.00000     0.00000
  largest force 876.1 meV/Å
point 2
DAV:  11    -0.132853226956E+03    0.23718E-06   -0.19901E-07   696   0.455E-03
   1 F= -.13285323E+03 E0= -.13285323E+03  d E =-.156957E-21
  in kB      -1.02656    -0.79297   -77.28337     0.00000     0.00000     0.00000
  largest force 67.3 meV/Å
point 3
DAV:  10    -0.132856219836E+03    0.10968E-06   -0.15355E-07   668   0.344E-03
   1 F= -.13285622E+03 E0= -.13285622E+03  d E =-.248872E-21
  in kB      -0.75081    -0.67208   -77.17964     0.00000     0.00000     0.00000
  largest force 35.6 meV/Å
point 4
DAV:  10    -0.132898629172E+03   -0.34663E-06   -0.75310E-07  1040   0.623E-03
   1 F= -.13289863E+03 E0= -.13289863E+03  d E =-.498259E-17
  in kB      -1.80637    -2.33642   -68.14745     0.00000     0.00000     0.00000
  largest force 97.2 meV/Å
point 5
DAV:  10    -0.132908047119E+03   -0.34781E-06   -0.14077E-06  1136   0.695E-03
   1 F= -.13290805E+03 E0= -.13290805E+03  d E =-.187910E-13
  in kB      -5.39147    -7.00804   -47.05039     0.00000     0.00000     0.00000
  largest force 205.0 meV/Å
point 6
DAV:  11    -0.132938699269E+03   -0.85543E-07   -0.24916E-06  1144   0.866E-03
   1 F= -.13293870E+03 E0= -.13293870E+03  d E =-.758845E-33
  in kB      -3.19074    -3.88935   -56.70556     0.00000     0.00000     0.00000
  largest force 73.4 meV/Å
point 7
DAV:  11    -0.132969624198E+03    0.40374E-06   -0.13733E-06  1116   0.859E-03
   1 F= -.13296962E+03 E0= -.13296962E+03  d E =-.673915E-16
  in kB      -5.76803    -6.91859   -44.69778     0.00000     0.00000     0.00000
  largest force 133.0 meV/Å
point 8
DAV:  11    -0.132991183930E+03    0.36046E-06   -0.14364E-06  1184   0.818E-03
   1 F= -.13299118E+03 E0= -.13299118E+03  d E =-.496150E-34
  in kB      -8.62346    -8.27496   -36.50499     0.00000     0.00000     0.00000
  largest force 180.7 meV/Å
point 9
DAV:  13    -0.132997550775E+03    0.16790E-07   -0.70458E-08   720   0.330E-03
   1 F= -.13299755E+03 E0= -.13299755E+03  d E =-.500604E-12
  in kB      -5.18908    -0.27464   -28.40611     0.00000     0.00000     0.00000
  largest force 142.5 meV/Å
point 10
DAV:  13    -0.133007000008E+03   -0.19027E-06   -0.11822E-07   692   0.443E-03
   1 F= -.13300700E+03 E0= -.13300700E+03  d E =-.512171E-27
  in kB       3.33689     2.85017   -32.53250     0.00000     0.00000     0.00000
  largest force 217.0 meV/Å
point 11
DAV:  10    -0.133011754731E+03   -0.79572E-08   -0.64299E-07   836   0.460E-03
   1 F= -.13301175E+03 E0= -.13301175E+03  d E =-.209830E-19
  in kB      -1.17317    -2.62369   -38.44386     0.00000     0.00000     0.00000
  largest force 79.7 meV/Å
point 12
DAV:   9    -0.133013164468E+03    0.46566E-06   -0.25920E-07   784   0.493E-03
   1 F= -.13301316E+03 E0= -.13301316E+03  d E =-.106063E-18
  in kB      -1.43127    -0.94556   -35.09926     0.00000     0.00000     0.00000
  largest force 26.8 meV/Å
point 13
DAV:   7    -0.133013296305E+03   -0.48677E-06   -0.28389E-07   692   0.442E-03
   1 F= -.13301330E+03 E0= -.13301330E+03  d E =-.124688E-19
  in kB      -0.90303    -0.86264   -35.47790     0.00000     0.00000     0.00000
  largest force 12.0 meV/Å
```

The last point's cell, positions and forces are:

```
  volume of cell :      199.67
      direct lattice vectors                 reciprocal lattice vectors
     3.912017505  0.000000000  0.000000000     0.255622578  0.000000000 -0.000000000
     0.000000000  0.000000000  6.942148300    -0.000000000  0.000000000  0.144047629
     0.000000000 -7.352242335  0.000000000     0.000000000 -0.136012927  0.000000000

 POSITION                                       TOTAL-FORCE (eV/Angst)
 -----------------------------------------------------------------------------------
      0.00000     -5.52016      6.06289        -0.000000      0.001977     -0.011864
      1.95601     -1.83208      2.59182        -0.000000     -0.001977     -0.011864
      0.00000     -6.01826      0.03229         0.000000     -0.003271      0.009428
      1.95601     -1.33399      3.50336         0.000000      0.003271      0.009428
      1.95601     -5.17077      3.49144        -0.000000      0.000214      0.001305
      0.00000     -2.18147      0.02037        -0.000000     -0.000214      0.001305
      0.00000     -3.02011      4.10334        -0.000000      0.002195      0.000964
      1.95601     -4.33214      0.63227        -0.000000     -0.002195      0.000964
      0.00000     -7.20517      2.25651         0.000000     -0.004602      0.000168
      1.95601     -0.14707      5.72758         0.000000      0.004602      0.000168
 -----------------------------------------------------------------------------------
    total drift:                                0.000000     -0.000001      0.006747
```

The levels, in eV, are:

```
on the mesh  k = 0.0000 0.0000 0.0000  highest filled 3.1800  lowest empty 5.7402
```

The gap is 5.7402 − 3.1800 = 2.5602 eV.

The table follows the longest of each kind of bond that the unstrained crystal has, which are the contacts within 1.2 times an atom's nearest distance and under 1 Å longer than the sum of the covalent radii, or else under 1.1 times that sum, counting only a cation's distances to anions. Together, the steps are:

| strain (%) | stress (GPa) | energy (meV/atom) | volume (Å³/atom) | space group | gap on the mesh (eV) | longest H–N (Å) | longest Sr–N (Å) | longest Sr–S (Å) |
| --- | --- | --- | --- | --- | --- | --- | --- | --- |
| 0.00 | -0.013 | 0.00 | 19.219 | Pmn21 | 2.856 | 1.035 | 2.757 | 3.014 |
| 3.00 | 2.321 | 4.25 | 19.581 | Pmn21 | 2.939 | 1.038 | 2.741 | 3.114 |
| 6.09 | 4.145 | 16.14 | 19.950 | Pmn21 | 3.001 | 1.039 | 2.741 | 3.222 |
| 9.27 | 5.578 | 34.33 | 20.316 | Pmn21 | 2.829 | 1.040 | 2.751 | 3.333 |
| 12.55 | 6.756 | 57.75 | 20.679 | Pmn21 | 2.627 | 1.041 | 2.762 | 3.443 |
| 15.93 | 3.437 | 69.57 | 19.967 | Pmn21 | 2.560 | 1.039 | 2.752 | 4.168 |

In the relaxed steps the other five stresses stay within 0.013 GPa of the unstrained cell's. The first step's rise in stress over its strain is 77.8 GPa, where the elastic tensor, calculated separately, gives 87.0 for a very small one. The work of a step is the mean of stress times volume at its two ends, times its logarithmic strain, summed over the components. Up to step 4 that comes to 57.5 meV per atom, against a rise in energy of 57.7.

The highest stress is 6.76 GPa, at step 4, so the peak lies at a strain between 9.3 and 15.9%. If the curve bends downwards, no step rises by more than the one before it, so the peak is at most 2 × 6.756 − 5.578 = 7.94 GPa. The strength is then 6.76 to 7.94 GPa. At step 5 the bond that has stretched most in proportion, which need not be the longest, is Sr–S, from 2.98 Å at rest to 4.17.

### The pull along [1 0 0]

In Cartesian axes the pull is along (1.00, 0.00, 0.00). Each step adds a strain of 3% to the last cell.

Step 1:

```
point 1
DAV:   9    -0.133660724011E+03    0.56866E-07   -0.32528E-07   924   0.598E-03
   1 F= -.13366072E+03 E0= -.13366072E+03  d E =-.321287E-14
  in kB     -27.21156    -0.91420    -0.86935     0.00000     0.00000     0.00000
  largest force 17.3 meV/Å
point 2
DAV:   8    -0.133660863931E+03    0.13687E-06   -0.18620E-07   720   0.384E-03
   1 F= -.13366086E+03 E0= -.13366086E+03  d E =-.721072E-35
  in kB     -27.66120    -0.93477    -1.02737     0.00000     0.00000     0.00000
  largest force 3.6 meV/Å
```

The last point's cell, positions and forces are:

```
  volume of cell :      194.86
      direct lattice vectors                 reciprocal lattice vectors
     4.128589700  0.000000000  0.000000000     0.242213461  0.000000000 -0.000000000
     0.000000000  0.000000000  5.946314593    -0.000000000  0.000000000  0.168171392
     0.000000000 -7.937340062  0.000000000     0.000000000 -0.125986791  0.000000000

 POSITION                                       TOTAL-FORCE (eV/Angst)
 -----------------------------------------------------------------------------------
      0.00000     -6.41339      5.06213         0.000000      0.002081      0.002981
      2.06429     -1.52395      2.08897         0.000000     -0.002081      0.002981
      0.00000     -6.89487      0.03162        -0.000000     -0.001542     -0.001960
      2.06429     -1.04247      3.00478        -0.000000      0.001542     -0.001960
      2.06429     -5.11662      3.05575         0.000000     -0.000374     -0.000116
      0.00000     -2.82072      0.08259         0.000000      0.000374     -0.000116
      0.00000     -2.92225      3.04410        -0.000000     -0.001216      0.000399
      2.06429     -5.01509      0.07094        -0.000000      0.001216      0.000399
      0.00000     -7.23555      2.46539        -0.000000      0.001580     -0.001304
      2.06429     -0.70179      5.43855         0.000000     -0.001580     -0.001304
 -----------------------------------------------------------------------------------
    total drift:                                0.000000     -0.000001     -0.004483
```

The levels, in eV, are:

```
on the mesh  k = 0.0000 0.0000 0.0000  highest filled 3.1153  lowest empty 5.9250
```

The gap is 5.9250 − 3.1153 = 2.8097 eV.

Step 2:

```
point 1
DAV:   9    -0.133518153192E+03    0.17642E-06   -0.53474E-07   980   0.696E-03
   1 F= -.13351815E+03 E0= -.13351815E+03  d E =-.769461E-25
  in kB     -51.01417     1.04027    -0.66610     0.00000     0.00000     0.00000
  largest force 33.6 meV/Å
point 2
DAV:  10    -0.133517139389E+03   -0.23115E-06   -0.13919E-06  1136   0.665E-03
   1 F= -.13351714E+03 E0= -.13351714E+03  d E =-.124795E-24
  in kB     -50.73805    -3.09168    -2.05190     0.00000     0.00000     0.00000
  largest force 143.2 meV/Å
point 3
DAV:   9    -0.133520802210E+03    0.53477E-07   -0.18350E-06  1080   0.768E-03
   1 F= -.13352080E+03 E0= -.13352080E+03  d E =-.321108E-23
  in kB     -51.65529    -0.97126    -0.82338     0.00000     0.00000     0.00000
  largest force 38.0 meV/Å
point 4
DAV:   8    -0.133520892109E+03   -0.39478E-07   -0.14721E-07   736   0.419E-03
   1 F= -.13352089E+03 E0= -.13352089E+03  d E =-.772052E-24
  in kB     -51.21321    -1.02218    -1.00114     0.00000     0.00000     0.00000
  largest force 5.7 meV/Å
```

The last point's cell, positions and forces are:

```
  volume of cell :      197.43
      direct lattice vectors                 reciprocal lattice vectors
     4.252447400  0.000000000  0.000000000     0.235158699  0.000000000 -0.000000000
     0.000000000  0.000000000  5.895676540    -0.000000000  0.000000000  0.169615818
     0.000000000 -7.875012135  0.000000000     0.000000000 -0.126983931  0.000000000

 POSITION                                       TOTAL-FORCE (eV/Angst)
 -----------------------------------------------------------------------------------
      0.00000     -6.28601      5.03314         0.000000     -0.004229      0.001610
      2.12622     -1.58900      2.08531         0.000000      0.004229      0.001610
      0.00000     -6.84082      0.01025         0.000000      0.004397     -0.003574
      2.12622     -1.03419      2.95809         0.000000     -0.004397     -0.003574
      2.12622     -5.07018      3.02445         0.000000     -0.000073     -0.000125
      0.00000     -2.80483      0.07661         0.000000      0.000073     -0.000125
      0.00000     -2.90720      3.01862         0.000000      0.000247     -0.000639
      2.12622     -4.96781      0.07078         0.000000     -0.000247     -0.000639
      0.00000     -7.17942      2.45621        -0.000000     -0.001018      0.002728
      2.12622     -0.69560      5.40404        -0.000000      0.001018      0.002728
 -----------------------------------------------------------------------------------
    total drift:                                0.000000     -0.000003     -0.003419
```

The levels, in eV, are:

```
on the mesh  k = 0.0000 0.0000 0.0000  highest filled 3.1100  lowest empty 5.7978
```

The gap is 5.7978 − 3.1100 = 2.6878 eV.

Step 3:

```
point 1
DAV:   9    -0.133290012744E+03   -0.45381E-07   -0.32652E-07   956   0.408E-03
   1 F= -.13329001E+03 E0= -.13329001E+03  d E =-.454625E-32
  in kB     -72.21491     0.84661    -1.42416     0.00000     0.00000     0.00000
  largest force 52.4 meV/Å
point 2
DAV:  11    -0.133291396193E+03    0.18713E-06   -0.28019E-07   848   0.536E-03
   1 F= -.13329140E+03 E0= -.13329140E+03  d E =-.444076E-12
  in kB     -70.29734    -2.30824    -2.17265     0.00000     0.00000     0.00000
  largest force 290.9 meV/Å
point 3
DAV:  11    -0.133296345031E+03   -0.26511E-06   -0.19062E-07   744   0.494E-03
   1 F= -.13329635E+03 E0= -.13329635E+03  d E =-.161547E-13
  in kB     -73.13970    -0.87075    -0.50361     0.00000     0.00000     0.00000
  largest force 94.3 meV/Å
point 4
DAV:   8    -0.133297237945E+03   -0.98215E-07   -0.42346E-07   868   0.487E-03
   1 F= -.13329724E+03 E0= -.13329724E+03  d E =-.410019E-13
  in kB     -72.16341    -0.72822    -0.94077     0.00000     0.00000     0.00000
  largest force 21.0 meV/Å
point 5
DAV:   8    -0.133297413293E+03    0.22352E-07   -0.35813E-07   800   0.418E-03
   1 F= -.13329741E+03 E0= -.13329741E+03  d E =-.132434E-13
  in kB     -72.01366    -0.97746    -1.02242     0.00000     0.00000     0.00000
  largest force 5.8 meV/Å
```

The last point's cell, positions and forces are:

```
  volume of cell :      199.99
      direct lattice vectors                 reciprocal lattice vectors
     4.380020800  0.000000000  0.000000000     0.228309418  0.000000000 -0.000000000
     0.000000000  0.000000000  5.839361484    -0.000000000  0.000000000  0.171251601
     0.000000000 -7.819413737  0.000000000     0.000000000 -0.127886825  0.000000000

 POSITION                                       TOTAL-FORCE (eV/Angst)
 -----------------------------------------------------------------------------------
      0.00000     -6.16442      5.00745        -0.000000     -0.002277      0.002887
      2.19001     -1.65499      2.08777        -0.000000      0.002277      0.002887
      0.00000     -6.79904      5.82372        -0.000000      0.002997     -0.004957
      2.19001     -1.02037      2.90404        -0.000000     -0.002997     -0.004957
      2.19001     -5.02249      2.98570         0.000000      0.000852      0.000694
      0.00000     -2.79692      0.06602        -0.000000     -0.000852      0.000694
      0.00000     -2.89271      2.98422         0.000000     -0.000499     -0.000128
      2.19001     -4.92671      0.06454         0.000000      0.000499     -0.000128
      0.00000     -7.12647      2.45159         0.000000     -0.001817      0.001503
      2.19001     -0.69294      5.37127         0.000000      0.001817      0.001503
 -----------------------------------------------------------------------------------
    total drift:                                0.000000      0.000004      0.001420
```

The levels, in eV, are:

```
on the mesh  k = 0.0000 0.0000 0.0000  highest filled 3.1153  lowest empty 5.6584
```

The gap is 5.6584 − 3.1153 = 2.5431 eV.

Step 4:

```
point 1
DAV:   9    -0.132986498746E+03    0.14185E-06   -0.20644E-07   944   0.345E-03
   1 F= -.13298650E+03 E0= -.13298650E+03  d E =-.821952E-23
  in kB     -95.38862    -6.09535   -10.50392     0.00000     0.00000     0.00000
  largest force 63.0 meV/Å
point 2
DAV:  11    -0.132985143325E+03    0.61737E-07   -0.25059E-07   816   0.589E-03
   1 F= -.13298514E+03 E0= -.13298514E+03  d E =-.655645E-17
  in kB     -86.85596    -6.28236    -2.66055     0.00000     0.00000     0.00000
  largest force 627.8 meV/Å
point 3
DAV:   9    -0.132997018133E+03   -0.37966E-06   -0.19002E-06  1232   0.946E-03
   1 F= -.13299702E+03 E0= -.13299702E+03  d E =-.166381E-20
  in kB     -90.48120     2.16904     3.02187     0.00000     0.00000     0.00000
  largest force 162.6 meV/Å
point 4
DAV:  10    -0.133000615423E+03    0.16567E-06   -0.56450E-07   856   0.597E-03
   1 F= -.13300062E+03 E0= -.13300062E+03  d E =-.292124E-20
  in kB     -89.53642    -0.48089    -0.21617     0.00000     0.00000     0.00000
  largest force 64.0 meV/Å
point 5
DAV:   8    -0.133001087121E+03    0.22184E-06   -0.24539E-07   832   0.545E-03
   1 F= -.13300109E+03 E0= -.13300109E+03  d E =-.908167E-20
  in kB     -89.45609    -1.73149    -1.90647     0.00000     0.00000     0.00000
  largest force 80.8 meV/Å
point 6
DAV:   7    -0.133001347035E+03   -0.15533E-06   -0.34304E-07   848   0.400E-03
   1 F= -.13300135E+03 E0= -.13300135E+03  d E =-.326301E-20
  in kB     -89.38637    -1.39856    -1.53979     0.00000     0.00000     0.00000
  largest force 35.5 meV/Å
point 7
DAV:   8    -0.133001496009E+03   -0.19526E-06   -0.17747E-07   792   0.417E-03
   1 F= -.13300150E+03 E0= -.13300150E+03  d E =-.253773E-20
  in kB     -88.89994    -1.06630    -0.99110     0.00000     0.00000     0.00000
  largest force 12.3 meV/Å
point 8
DAV:   5    -0.133001500332E+03   -0.48353E-06   -0.27210E-06  1236   0.892E-03
   1 F= -.13300150E+03 E0= -.13300150E+03  d E =-.324011E-20
  in kB     -88.80028    -0.91150    -0.96673     0.00000     0.00000     0.00000
  largest force 3.6 meV/Å
```

The last point's cell, positions and forces are:

```
  volume of cell :      202.29
      direct lattice vectors                 reciprocal lattice vectors
     4.511421400  0.000000000  0.000000000     0.221659630  0.000000000 -0.000000000
     0.000000000  0.000000000  5.771038121    -0.000000000  0.000000000  0.173279049
     0.000000000 -7.769910892  0.000000000     0.000000000 -0.128701605  0.000000000

 POSITION                                       TOTAL-FORCE (eV/Angst)
 -----------------------------------------------------------------------------------
      0.00000     -6.03239      4.99696        -0.000000      0.002488     -0.002060
      2.25571     -1.73752      2.11144        -0.000000     -0.002488     -0.002060
      0.00000     -6.78111      5.71026         0.000000     -0.002694      0.002356
      2.25571     -0.98880      2.82474         0.000000      0.002694      0.002356
      2.25571     -4.96248      2.92859        -0.000000      0.000168     -0.000222
      0.00000     -2.80743      0.04307         0.000000     -0.000168     -0.000222
      0.00000     -2.87453      2.93049         0.000000      0.000671     -0.000812
      2.25571     -4.89538      0.04497         0.000000     -0.000671     -0.000812
      0.00000     -7.07377      2.46111        -0.000000      0.000788      0.000738
      2.25571     -0.69614      5.34663        -0.000000     -0.000788      0.000738
 -----------------------------------------------------------------------------------
    total drift:                                0.000000      0.000001      0.011126
```

The levels, in eV, are:

```
on the mesh  k = 0.0000 0.0000 0.0000  highest filled 3.1457  lowest empty 5.5004
```

The gap is 5.5004 − 3.1457 = 2.3547 eV.

Step 5:

```
point 1
DAV:   9    -0.132628136156E+03    0.14315E-06   -0.29937E-07   944   0.465E-03
   1 F= -.13262814E+03 E0= -.13262814E+03  d E =-.100988E-31
  in kB    -109.56322    -4.63069   -10.85168     0.00000     0.00000     0.00000
  largest force 68.8 meV/Å
point 2
DAV:  10    -0.132620948850E+03    0.32599E-06   -0.17380E-06  1200   0.947E-03
   1 F= -.13262095E+03 E0= -.13262095E+03  d E =-.633535E-13
  in kB    -100.33250   -10.45434    -2.00108     0.00000     0.00000     0.00000
  largest force 798.5 meV/Å
point 3
DAV:  11    -0.132639690295E+03    0.36858E-06   -0.32893E-06  1272   0.113E-02
   1 F= -.13263969E+03 E0= -.13263969E+03  d E =-.171851E-14
  in kB    -104.86964     2.69354     2.12712     0.00000     0.00000     0.00000
  largest force 156.5 meV/Å
point 4
DAV:   9    -0.132645526894E+03   -0.37246E-06   -0.94693E-07  1064   0.657E-03
   1 F= -.13264553E+03 E0= -.13264553E+03  d E =-.435955E-16
  in kB    -103.06625    -1.15413     0.74494     0.00000     0.00000     0.00000
  largest force 112.8 meV/Å
point 5
DAV:   8    -0.132646536616E+03    0.34705E-06   -0.22918E-06  1084   0.962E-03
   1 F= -.13264654E+03 E0= -.13264654E+03  d E =-.293624E-14
  in kB    -102.11111    -3.71252    -1.78641     0.00000     0.00000     0.00000
  largest force 263.9 meV/Å
point 6
DAV:  10    -0.132648102294E+03   -0.27544E-06   -0.18321E-07   680   0.534E-03
   1 F= -.13264810E+03 E0= -.13264810E+03  d E =-.107666E-13
  in kB    -102.88424    -2.30511    -2.51998     0.00000     0.00000     0.00000
  largest force 92.6 meV/Å
point 7
DAV:   9    -0.132648831595E+03   -0.82946E-07   -0.35252E-07   792   0.424E-03
   1 F= -.13264883E+03 E0= -.13264883E+03  d E =-.153913E-15
  in kB    -102.12594    -2.12245    -1.69978     0.00000     0.00000     0.00000
  largest force 68.8 meV/Å
point 8
DAV:  10    -0.132649595605E+03    0.28369E-06   -0.23108E-07   704   0.492E-03
   1 F= -.13264960E+03 E0= -.13264960E+03  d E =-.521162E-16
  in kB    -101.33690    -0.57813    -0.58387     0.00000     0.00000     0.00000
  largest force 10.6 meV/Å
point 9
DAV:   8    -0.132649783591E+03    0.12287E-06   -0.28234E-07   868   0.458E-03
   1 F= -.13264978E+03 E0= -.13264978E+03  d E =-.663477E-16
  in kB    -100.60565    -1.35701    -1.14286     0.00000     0.00000     0.00000
  largest force 39.4 meV/Å
point 10
DAV:   8    -0.132649836508E+03   -0.10624E-06   -0.47731E-08   644   0.283E-03
   1 F= -.13264984E+03 E0= -.13264984E+03  d E =-.968206E-16
  in kB    -100.63446    -0.96973    -1.11580     0.00000     0.00000     0.00000
  largest force 2.3 meV/Å
```

The last point's cell, positions and forces are:

```
  volume of cell :      204.13
      direct lattice vectors                 reciprocal lattice vectors
     4.646764000  0.000000000  0.000000000     0.215203527  0.000000000 -0.000000000
     0.000000000  0.000000000  5.694092528    -0.000000000  0.000000000  0.175620609
     0.000000000 -7.715107588  0.000000000     0.000000000 -0.129615820  0.000000000

 POSITION                                       TOTAL-FORCE (eV/Angst)
 -----------------------------------------------------------------------------------
      0.00000     -5.87877      5.04829         0.000000     -0.001488      0.001698
      2.32338     -1.83634      2.20125         0.000000      0.001488      0.001698
      0.00000     -6.78404      5.55179        -0.000000      0.001188     -0.000325
      2.32338     -0.93107      2.70474        -0.000000     -0.001188     -0.000325
      2.32338     -4.87030      2.82825         0.000000      0.000823     -0.000413
      0.00000     -2.84480      5.67529         0.000000     -0.000823     -0.000413
      0.00000     -2.83975      2.83261         0.000000     -0.000266     -0.000056
      2.32338     -4.87535      5.67966         0.000000      0.000266     -0.000056
      0.00000     -7.00116      2.51277        -0.000000      0.001072     -0.000905
      2.32338     -0.71395      5.35982        -0.000000     -0.001072     -0.000905
 -----------------------------------------------------------------------------------
    total drift:                                0.000000      0.000004      0.009638
```

The levels, in eV, are:

```
on the mesh  k = 0.0000 0.0000 0.0000  highest filled 3.2166  lowest empty 5.3253
```

The gap is 5.3253 − 3.2166 = 2.1087 eV.

Step 6:

```
point 1
DAV:   9    -0.132231686711E+03    0.32861E-06   -0.33849E-07   948   0.354E-03
   1 F= -.13223169E+03 E0= -.13223169E+03  d E =-.132926E-20
  in kB    -119.37869    -3.39439   -11.22534     0.00000     0.00000     0.00000
  largest force 74.3 meV/Å
point 2
DAV:  12    -0.132220548891E+03    0.30780E-06   -0.13379E-07   888   0.411E-03
   1 F= -.13222055E+03 E0= -.13222055E+03  d E =-.155205E-24
  in kB    -111.27908   -14.67155    -1.39865     0.00000     0.00000     0.00000
  largest force 912.4 meV/Å
point 3
DAV:  12    -0.132242226959E+03    0.35555E-06   -0.70757E-07   960   0.620E-03
   1 F= -.13224223E+03 E0= -.13224223E+03  d E =-.170463E-27
  in kB    -115.04613     2.57016     1.98333     0.00000     0.00000     0.00000
  largest force 156.9 meV/Å
point 4
DAV:  10    -0.132247878029E+03    0.37668E-06   -0.13485E-06  1160   0.727E-03
   1 F= -.13224788E+03 E0= -.13224788E+03  d E =-.426177E-27
  in kB    -114.05554     0.26060     0.57490     0.00000     0.00000     0.00000
  largest force 35.0 meV/Å
point 5
DAV:  11    -0.132242673982E+03    0.20479E-06   -0.11931E-06  1064   0.645E-03
   1 F= -.13224267E+03 E0= -.13224267E+03  d E =-.777161E-27
  in kB    -111.22331    -8.54323    -0.54464     0.00000     0.00000     0.00000
  largest force 535.1 meV/Å
point 6
DAV:  11    -0.132250096974E+03   -0.28224E-06   -0.91402E-07  1016   0.606E-03
   1 F= -.13225010E+03 E0= -.13225010E+03  d E =-.336160E-25
  in kB    -113.76480    -1.17209    -1.65464     0.00000     0.00000     0.00000
  largest force 27.6 meV/Å
point 7
DAV:   9    -0.132250898963E+03   -0.94390E-07   -0.23476E-07   904   0.359E-03
   1 F= -.13225090E+03 E0= -.13225090E+03  d E =-.191583E-25
  in kB    -112.59873    -2.87604    -1.59127     0.00000     0.00000     0.00000
  largest force 129.2 meV/Å
point 8
DAV:   7    -0.132251218199E+03   -0.14695E-06   -0.20907E-07   896   0.348E-03
   1 F= -.13225122E+03 E0= -.13225122E+03  d E =-.193508E-25
  in kB    -112.68553    -1.88481    -1.34980     0.00000     0.00000     0.00000
  largest force 67.7 meV/Å
point 9
DAV:   8    -0.132251480994E+03   -0.33683E-06   -0.19664E-07   708   0.400E-03
   1 F= -.13225148E+03 E0= -.13225148E+03  d E =-.131935E-25
  in kB    -112.41594    -1.12928    -1.05029     0.00000     0.00000     0.00000
  largest force 19.1 meV/Å
```

The last point's cell, positions and forces are:

```
  volume of cell :      207.08
      direct lattice vectors                 reciprocal lattice vectors
     4.786166900  0.000000000  0.000000000     0.208935464  0.000000000 -0.000000000
     0.000000000  0.000000000  5.646221249    -0.000000000  0.000000000  0.177109602
     0.000000000 -7.662842979  0.000000000     0.000000000 -0.130499868  0.000000000

 POSITION                                       TOTAL-FORCE (eV/Angst)
 -----------------------------------------------------------------------------------
      0.00000     -5.76833      5.14295         0.000000     -0.015469      0.011124
      2.39308     -1.89451      2.31984         0.000000      0.015469      0.011124
      0.00000     -6.75757      5.45625        -0.000000      0.012814     -0.010060
      2.39308     -0.90527      2.63314        -0.000000     -0.012814     -0.010060
      2.39308     -4.79967      2.73391         0.000000     -0.000409      0.000209
      0.00000     -2.86317      5.55702         0.000000      0.000409      0.000209
      0.00000     -2.81953      2.73801        -0.000000      0.000626     -0.000519
      2.39308     -4.84331      5.56112        -0.000000     -0.000626     -0.000519
      0.00000     -6.93584      2.54476         0.000000     -0.000726     -0.000755
      2.39308     -0.72701      5.36787         0.000000      0.000726     -0.000755
 -----------------------------------------------------------------------------------
    total drift:                                0.000000      0.000001      0.007559
```

The levels, in eV, are:

```
on the mesh  k = 0.0000 0.0000 0.0000  highest filled 3.2242  lowest empty 5.1756
```

The gap is 5.1756 − 3.2242 = 1.9514 eV.

Step 7:

```
point 1
DAV:   9    -0.131794489881E+03    0.38780E-06   -0.82662E-07  1040   0.522E-03
   1 F= -.13179449E+03 E0= -.13179449E+03  d E =-.109930E-22
  in kB    -125.76764    -0.68917    -1.06189     0.00000     0.00000     0.00000
  largest force 71.7 meV/Å
point 2
DAV:  13    -0.131788754560E+03   -0.13177E-06   -0.59977E-07   896   0.431E-03
   1 F= -.13178875E+03 E0= -.13178875E+03  d E =-.576530E-36
  in kB    -122.60380   -10.05460     0.32259     0.00000     0.00000     0.00000
  largest force 651.7 meV/Å
point 3
DAV:  11    -0.131799852687E+03   -0.17952E-06   -0.11271E-06  1096   0.611E-03
   1 F= -.13179985E+03 E0= -.13179985E+03  d E =-.141678E-12
  in kB    -124.88345     0.48478    -1.01282     0.00000     0.00000     0.00000
  largest force 102.4 meV/Å
point 4
DAV:  10    -0.131801344684E+03    0.26559E-06   -0.11377E-06  1088   0.804E-03
   1 F= -.13180134E+03 E0= -.13180134E+03  d E =-.129389E-23
  in kB    -123.23833    -5.16879    -0.59538     0.00000     0.00000     0.00000
  largest force 277.0 meV/Å
point 5
DAV:  10    -0.131803216356E+03    0.33409E-06   -0.58319E-07   836   0.573E-03
   1 F= -.13180322E+03 E0= -.13180322E+03  d E =-.649680E-23
  in kB    -124.04509    -0.77283    -1.36653     0.00000     0.00000     0.00000
  largest force 18.3 meV/Å
point 6
DAV:   9    -0.131803104804E+03   -0.24113E-06   -0.34951E-06  1200   0.112E-02
   1 F= -.13180310E+03 E0= -.13180310E+03  d E =-.582476E-24
  in kB    -123.21165    -4.11317    -0.88409     0.00000     0.00000     0.00000
  largest force 227.6 meV/Å
point 7
DAV:   8    -0.131804033893E+03    0.43975E-06   -0.17062E-06  1156   0.765E-03
   1 F= -.13180403E+03 E0= -.13180403E+03  d E =-.255310E-23
  in kB    -123.59758    -1.50927    -0.97012     0.00000     0.00000     0.00000
  largest force 45.4 meV/Å
point 8
DAV:   9    -0.131804162990E+03   -0.22748E-06   -0.18179E-06  1144   0.737E-03
   1 F= -.13180416E+03 E0= -.13180416E+03  d E =-.654847E-25
  in kB    -123.10974    -3.38211    -0.76584     0.00000     0.00000     0.00000
  largest force 173.9 meV/Å
point 9
DAV:   8    -0.131804529703E+03    0.21940E-06   -0.51281E-07   924   0.466E-03
   1 F= -.13180453E+03 E0= -.13180453E+03  d E =-.493840E-24
  in kB    -123.34070    -1.84377    -0.85415     0.00000     0.00000     0.00000
  largest force 67.5 meV/Å
point 10
DAV:  10    -0.131802899358E+03    0.52988E-07   -0.24317E-07   852   0.374E-03
   1 F= -.13180290E+03 E0= -.13180290E+03  d E =-.388501E-26
  in kB    -122.87193    -4.78292    -0.61402     0.00000     0.00000     0.00000
  largest force 273.2 meV/Å
point 11
DAV:   9    -0.131804929703E+03   -0.22947E-06   -0.13135E-06  1176   0.675E-03
   1 F= -.13180493E+03 E0= -.13180493E+03  d E =-.138009E-24
  in kB    -123.21407    -1.73297    -0.79151     0.00000     0.00000     0.00000
  largest force 59.2 meV/Å
point 12
DAV:   7    -0.131805151639E+03   -0.26336E-06   -0.13733E-06  1176   0.586E-03
   1 F= -.13180515E+03 E0= -.13180515E+03  d E =-.596163E-25
  in kB    -123.10950    -1.67282    -0.85494     0.00000     0.00000     0.00000
  largest force 57.5 meV/Å
point 13
DAV:   6    -0.131805221997E+03    0.36558E-06   -0.48186E-07   860   0.498E-03
   1 F= -.13180522E+03 E0= -.13180522E+03  d E =-.776605E-25
  in kB    -123.12401    -1.40524    -0.87179     0.00000     0.00000     0.00000
  largest force 33.6 meV/Å
point 14
DAV:   6    -0.131805266602E+03    0.27863E-06   -0.25743E-06  1248   0.106E-02
   1 F= -.13180527E+03 E0= -.13180527E+03  d E =-.827939E-25
  in kB    -123.11477    -0.91428    -0.88033     0.00000     0.00000     0.00000
  largest force 1.2 meV/Å
```

The last point's cell, positions and forces are:

```
  volume of cell :      210.88
      direct lattice vectors                 reciprocal lattice vectors
     4.929751900  0.000000000  0.000000000     0.202849965  0.000000000 -0.000000000
     0.000000000  0.000000000  5.608250882    -0.000000000  0.000000000  0.178308714
     0.000000000 -7.627587648  0.000000000     0.000000000 -0.131103049  0.000000000

 POSITION                                       TOTAL-FORCE (eV/Angst)
 -----------------------------------------------------------------------------------
      0.00000     -5.69294      5.40434        -0.000000     -0.000862     -0.000116
      2.46488     -1.93465      2.60021        -0.000000      0.000862     -0.000116
      0.00000     -6.73079      5.37875         0.000000      0.001214     -0.000169
      2.46488     -0.89679      2.57463         0.000000     -0.001214     -0.000169
      2.46488     -4.75133      2.56385        -0.000000      0.000534      0.000025
      0.00000     -2.87626      5.36798        -0.000000     -0.000534      0.000025
      0.00000     -2.81472      2.56347         0.000000      0.000855     -0.000313
      2.46488     -4.81287      5.36760         0.000000     -0.000855     -0.000313
      0.00000     -6.89115      2.58028        -0.000000     -0.000311      0.000572
      2.46488     -0.73644      5.38440        -0.000000      0.000311      0.000572
 -----------------------------------------------------------------------------------
    total drift:                                0.000000     -0.000002     -0.010227
```

The levels, in eV, are:

```
on the mesh  k = 0.0000 0.0000 0.3333  highest filled 3.2307  lowest empty 5.7930
on the mesh  k = 0.0000 0.0000 0.0000  highest filled 3.1777  lowest empty 5.0322
```

The gap is 5.0322 − 3.2307 = 1.8015 eV.

Step 8:

```
point 1
DAV:   9    -0.131301486101E+03    0.29876E-06   -0.68668E-07  1020   0.554E-03
   1 F= -.13130149E+03 E0= -.13130149E+03  d E =-.516762E-31
  in kB    -134.14041    -0.29974    -0.88197     0.00000     0.00000     0.00000
  largest force 11.2 meV/Å
point 2
DAV:  10    -0.131301873817E+03   -0.12628E-06   -0.17642E-07   704   0.494E-03
   1 F= -.13130187E+03 E0= -.13130187E+03  d E =-.387228E-26
  in kB    -133.86246    -1.12130    -0.88228     0.00000     0.00000     0.00000
  largest force 17.1 meV/Å
point 3
DAV:   7    -0.131301933241E+03    0.16945E-06   -0.13910E-06  1232   0.865E-03
   1 F= -.13130193E+03 E0= -.13130193E+03  d E =-.244575E-27
  in kB    -133.72820    -0.91691    -0.89606     0.00000     0.00000     0.00000
  largest force 3.7 meV/Å
```

The last point's cell, positions and forces are:

```
  volume of cell :      215.84
      direct lattice vectors                 reciprocal lattice vectors
     5.077644500  0.000000000  0.000000000     0.196941712  0.000000000 -0.000000000
     0.000000000  0.000000000  5.573515052    -0.000000000  0.000000000  0.179419987
     0.000000000 -7.626721973  0.000000000     0.000000000 -0.131117930  0.000000000

 POSITION                                       TOTAL-FORCE (eV/Angst)
 -----------------------------------------------------------------------------------
      0.00000     -5.68402      5.35694        -0.000000     -0.000274     -0.000137
      2.53882     -1.94270      2.57018        -0.000000      0.000274     -0.000137
      0.00000     -6.72312      5.34660        -0.000000      0.003439     -0.000138
      2.53882     -0.90360      2.55984        -0.000000     -0.003439     -0.000138
      2.53882     -4.75012      2.55499        -0.000000     -0.002137      0.000201
      0.00000     -2.87660      5.34175        -0.000000      0.002137      0.000201
      0.00000     -2.84782      2.55491        -0.000000      0.003603     -0.000991
      2.53882     -4.77890      5.34167        -0.000000     -0.003603     -0.000991
      0.00000     -6.90062      2.56273         0.000000     -0.000049      0.001066
      2.53882     -0.72610      5.34949         0.000000      0.000049      0.001066
 -----------------------------------------------------------------------------------
    total drift:                                0.000000     -0.000003     -0.012926
```

The levels, in eV, are:

```
on the mesh  k = 0.0000 0.0000 0.3333  highest filled 3.1669  lowest empty 5.6019
on the mesh  k = 0.0000 0.0000 0.0000  highest filled 3.1009  lowest empty 4.8449
```

The gap is 4.8449 − 3.1669 = 1.6780 eV.

Step 9:

```
point 1
DAV:   9    -0.130749105015E+03    0.38314E-06   -0.83286E-07  1032   0.550E-03
   1 F= -.13074911E+03 E0= -.13074911E+03  d E =-.177428E-11
  in kB    -136.99069    -1.01712    -1.33083     0.00000     0.00000     0.00000
  largest force 35.6 meV/Å
point 2
DAV:  10    -0.130751478372E+03    0.34174E-06   -0.10341E-06  1096   0.603E-03
   1 F= -.13075148E+03 E0= -.13075148E+03  d E =-.116374E-34
  in kB    -138.47740    -0.68041    -1.43691     0.00000     0.00000     0.00000
  largest force 11.9 meV/Å
point 3
DAV:  10    -0.130751902575E+03    0.87829E-07   -0.66712E-08   696   0.317E-03
   1 F= -.13075190E+03 E0= -.13075190E+03  d E =-.402678E-31
  in kB    -139.04243    -0.91102    -1.32996     0.00000     0.00000     0.00000
  largest force 5.8 meV/Å
point 4
DAV:   9    -0.130752033900E+03    0.37367E-06   -0.33074E-06  1216   0.110E-02
   1 F= -.13075203E+03 E0= -.13075203E+03  d E =-.266659E-31
  in kB    -140.12455    -1.22906    -1.85973     0.00000     0.00000     0.00000
  largest force 3.6 meV/Å
point 5
DAV:   9    -0.130752093058E+03   -0.20698E-06   -0.25480E-07   736   0.406E-03
   1 F= -.13075209E+03 E0= -.13075209E+03  d E =-.113377E-30
  in kB    -139.49704    -0.82346    -0.62039     0.00000     0.00000     0.00000
  largest force 1.8 meV/Å
```

The last point's cell, positions and forces are:

```
  volume of cell :      220.89
      direct lattice vectors                 reciprocal lattice vectors
     5.229973800  0.000000000  0.000000000     0.191205547  0.000000000 -0.000000000
     0.000000000  0.000000000  5.534209888    -0.000000000  0.000000000  0.180694267
     0.000000000 -7.631810661  0.000000000     0.000000000 -0.131030504  0.000000000

 POSITION                                       TOTAL-FORCE (eV/Angst)
 -----------------------------------------------------------------------------------
      0.00000     -5.67035      5.31639        -0.000000      0.000796      0.000020
      2.61499     -1.96146      2.54929        -0.000000     -0.000796      0.000020
      0.00000     -6.71003      5.30944         0.000000     -0.000497     -0.000106
      2.61499     -0.92178      2.54234         0.000000      0.000497     -0.000106
      2.61499     -4.78705      2.53809         0.000000      0.000659      0.000098
      0.00000     -2.84476      5.30520         0.000000     -0.000659      0.000098
      0.00000     -2.92562      2.53799        -0.000000      0.001823     -0.000108
      2.61499     -4.70619      5.30509         0.000000     -0.001823     -0.000108
      0.00000     -6.94891      2.54465        -0.000000      0.000031      0.000096
      2.61499     -0.68290      5.31176        -0.000000     -0.000031      0.000096
 -----------------------------------------------------------------------------------
    total drift:                                0.000000     -0.000002     -0.012470
```

The levels, in eV, are:

```
on the mesh  k = 0.0000 0.0000 0.3333  highest filled 3.0988  lowest empty 5.2916
on the mesh  k = 0.0000 0.0000 0.0000  highest filled 3.0235  lowest empty 4.5128
```

The gap is 4.5128 − 3.0988 = 1.4140 eV.

Step 10:

```
point 1
DAV:  10    -0.130164055181E+03   -0.12773E-06   -0.14538E-07   776   0.385E-03
   1 F= -.13016406E+03 E0= -.13016406E+03  d E =-.205646E-13
  in kB    -146.11245     1.08616   -11.09344     0.00000     0.00000     0.00000
  largest force 86.6 meV/Å
point 2
DAV:  11    -0.130192283598E+03    0.26059E-06   -0.82539E-07   920   0.687E-03
   1 F= -.13019228E+03 E0= -.13019228E+03  d E =-.382156E-11
  in kB    -138.26483    -1.70693    -6.05201     0.00000     0.00000     0.00000
  largest force 51.0 meV/Å
point 3
DAV:  11    -0.130225196369E+03    0.20846E-06   -0.44064E-07   864   0.510E-03
   1 F= -.13022520E+03 E0= -.13022520E+03  d E =-.230097E-24
  in kB    -128.13508    -6.21746   -15.09491     0.00000     0.00000     0.00000
  largest force 87.8 meV/Å
point 4
DAV:  11    -0.130249019012E+03    0.34421E-06   -0.32459E-07   912   0.414E-03
   1 F= -.13024902E+03 E0= -.13024902E+03  d E =-.111836E-15
  in kB    -116.15072   -12.82482   -30.10551     0.00000     0.00000     0.00000
  largest force 190.0 meV/Å
point 5
DAV:  11    -0.130275626204E+03    0.42588E-06   -0.20819E-07   916   0.372E-03
   1 F= -.13027563E+03 E0= -.13027563E+03  d E =-.321851E-12
  in kB    -103.33264   -18.27272   -44.03162     0.00000     0.00000     0.00000
  largest force 327.9 meV/Å
point 6
DAV:  10    -0.130313680393E+03   -0.38757E-06   -0.37180E-06  1364   0.104E-02
   1 F= -.13031368E+03 E0= -.13031368E+03  d E =-.156651E-30
  in kB     -89.93690   -22.74598   -57.69290     0.00000     0.00000     0.00000
  largest force 476.4 meV/Å
point 7
DAV:  10    -0.130367450507E+03    0.28109E-06   -0.50507E-07   884   0.504E-03
   1 F= -.13036745E+03 E0= -.13036745E+03  d E =-.228177E-27
  in kB     -76.40480   -26.35828   -70.58594     0.00000     0.00000     0.00000
  largest force 635.0 meV/Å
point 8
DAV:  10    -0.130440593631E+03    0.32065E-06   -0.54455E-07   892   0.521E-03
   1 F= -.13044059E+03 E0= -.13044059E+03  d E =-.423074E-20
  in kB     -63.07366   -28.33418   -81.87300     0.00000     0.00000     0.00000
  largest force 779.9 meV/Å
point 9
DAV:  10    -0.130532185880E+03    0.25687E-06   -0.40817E-07   928   0.448E-03
   1 F= -.13053219E+03 E0= -.13053219E+03  d E =-.214048E-15
  in kB     -50.05668   -28.12669   -91.00620     0.00000     0.00000     0.00000
  largest force 899.6 meV/Å
point 10
DAV:  10    -0.130635586322E+03    0.26495E-06   -0.10053E-06  1028   0.615E-03
   1 F= -.13063559E+03 E0= -.13063559E+03  d E =-.180540E-32
  in kB     -37.13741   -25.45628   -97.32440     0.00000     0.00000     0.00000
  largest force 993.8 meV/Å
point 11
DAV:  10    -0.130732486937E+03    0.92762E-07   -0.81830E-07   916   0.578E-03
   1 F= -.13073249E+03 E0= -.13073249E+03  d E =-.163606E-23
  in kB     -23.81232   -19.83092  -100.16336     0.00000     0.00000     0.00000
  largest force 1070.5 meV/Å
point 12
DAV:  10    -0.130823112672E+03    0.64623E-07   -0.11899E-06  1112   0.691E-03
   1 F= -.13082311E+03 E0= -.13082311E+03  d E =-.734183E-17
  in kB      -7.62976   -10.92449   -99.68823     0.00000     0.00000     0.00000
  largest force 1110.2 meV/Å
point 13
DAV:  11    -0.130974931794E+03    0.38750E-06   -0.60645E-07   952   0.523E-03
   1 F= -.13097493E+03 E0= -.13097493E+03  d E =-.164020E-23
  in kB      20.39104     0.04109   -99.25121     0.00000     0.00000     0.00000
  largest force 1042.7 meV/Å
point 14
DAV:  11    -0.131307946064E+03    0.35458E-06   -0.54996E-07   804   0.478E-03
   1 F= -.13130795E+03 E0= -.13130795E+03  d E =-.550297E-26
  in kB      55.00856     4.27354   -99.54459     0.00000     0.00000     0.00000
  largest force 901.2 meV/Å
point 15
DAV:  11    -0.131683839995E+03    0.10971E-06   -0.98829E-07  1080   0.654E-03
   1 F= -.13168384E+03 E0= -.13168384E+03  d E =-.300353E-15
  in kB      85.23271     8.49354   -89.85376     0.00000     0.00000     0.00000
  largest force 864.3 meV/Å
point 16
DAV:  12    -0.132018105437E+03    0.13192E-06   -0.19425E-07   776   0.398E-03
   1 F= -.13201811E+03 E0= -.13201811E+03  d E =-.664865E-14
  in kB     105.48311    13.83690   -72.63101     0.00000     0.00000     0.00000
  largest force 766.6 meV/Å
point 17
DAV:  12    -0.132255554818E+03    0.72942E-07   -0.21269E-07   760   0.372E-03
   1 F= -.13225555E+03 E0= -.13225555E+03  d E =-.776060E-27
  in kB     118.58221    25.13478   -46.09712     0.00000     0.00000     0.00000
  largest force 702.4 meV/Å
point 18
DAV:  12    -0.132330386746E+03   -0.10507E-06   -0.11511E-07   692   0.362E-03
   1 F= -.13233039E+03 E0= -.13233039E+03  d E =-.477441E-22
  in kB     128.95922    38.21176   -11.12021     0.00000     0.00000     0.00000
  largest force 682.5 meV/Å
```

The last point's cell, positions and forces are:

```
  volume of cell :      179.75
      direct lattice vectors                 reciprocal lattice vectors
     5.386873000  0.000000000  0.000000000     0.185636454  0.000000000 -0.000000000
     0.000000000  0.000000000  4.394423344    -0.000000000  0.000000000  0.227561143
     0.000000000 -7.593401572  0.000000000     0.000000000 -0.131693285  0.000000000

 POSITION                                       TOTAL-FORCE (eV/Angst)
 -----------------------------------------------------------------------------------
      0.00000     -5.90918      4.21632        -0.000000      0.137027      0.082245
      2.69344     -1.68422      2.01911        -0.000000     -0.137027      0.082245
      0.00000     -6.94201      4.18057         0.000000      0.682479      0.003156
      2.69344     -0.65139      1.98336        -0.000000     -0.682479      0.003156
      2.69344     -4.71295      2.04296         0.000000      0.631083     -0.112429
      0.00000     -2.88045      4.24017         0.000000     -0.631083     -0.112429
      0.00000     -4.94536      2.04900        -0.000000     -0.097789     -0.058071
      2.69344     -2.64804      4.24621        -0.000000      0.097789     -0.058071
      0.00000     -0.86509      1.99979         0.000000      0.637545      0.085100
      2.69344     -6.72832      4.19701        -0.000000     -0.637545      0.085100
 -----------------------------------------------------------------------------------
    total drift:                                0.000000      0.000000     -0.000761
```

The levels, in eV, are:

```
on the mesh  k = 0.0000 0.0000 0.3333  highest filled 4.4099  lowest empty 6.6757
on the mesh  k = 0.0000 0.0000 0.0000  highest filled 4.3988  lowest empty 5.8213
```

The gap is 5.8213 − 4.4099 = 1.4114 eV.

The table follows the longest of each kind of bond that the unstrained crystal has, which are the contacts within 1.2 times an atom's nearest distance and under 1 Å longer than the sum of the covalent radii, or else under 1.1 times that sum, counting only a cation's distances to anions. Together, the steps are:

| strain (%) | stress (GPa) | energy (meV/atom) | volume (Å³/atom) | space group | gap on the mesh (eV) | longest H–N (Å) | longest Sr–N (Å) | longest Sr–S (Å) |
| --- | --- | --- | --- | --- | --- | --- | --- | --- |
| 0.00 | -0.008 | 0.00 | 19.219 | Pmn21 | 2.856 | 1.035 | 2.757 | 3.014 |
| 3.00 | 2.652 | 4.81 | 19.486 | Pmn21 | 2.810 | 1.035 | 2.792 | 3.017 |
| 6.09 | 5.009 | 18.81 | 19.743 | Pmn21 | 2.688 | 1.034 | 2.834 | 3.048 |
| 9.27 | 7.090 | 41.16 | 19.999 | Pmn21 | 2.543 | 1.034 | 2.882 | 3.084 |
| 12.55 | 8.770 | 70.75 | 20.229 | Pmn21 | 2.355 | 1.034 | 2.942 | 3.125 |
| 15.93 | 9.955 | 105.91 | 20.413 | Pmn21 | 2.109 | 1.036 | 3.010 | 3.168 |
| 19.41 | 11.135 | 145.75 | 20.708 | Pmn21 | 1.951 | 1.038 | 3.066 | 3.213 |
| 22.99 | 12.206 | 190.37 | 21.088 | Pmn21 | 1.802 | 1.038 | 3.123 | 3.264 |
| 26.68 | 13.270 | 240.70 | 21.584 | Pmn21 | 1.678 | 1.039 | 3.198 | 3.327 |
| 30.48 | 13.849 | 295.69 | 22.089 | Pmn21 | 1.414 | 1.040 | 3.294 | 3.393 |
| 34.39 | -13.019 | 137.86 | 17.975 | Pmn21 | 1.411 | 1.033 | 5.069 | 4.614 |

At step 10 the atoms were still moving when the relaxation stopped, with a force of 682 meV/Å, so that row is no relaxed state. In the relaxed steps the other five stresses stay within 0.025 GPa of the unstrained cell's. The first step's rise in stress over its strain is 88.7 GPa, where the elastic tensor, calculated separately, gives 94.1 for a very small one. The work of a step is the mean of stress times volume at its two ends, times its logarithmic strain, summed over the components. Up to step 9 that comes to 295.4 meV per atom, against a rise in energy of 295.7.

The stress was at its highest in the last relaxed step, and the next step did not settle, so that stress, 13.85 GPa at a strain of 30.5%, is only a lower bound on this path's strength. By the last relaxed step a new bond has formed, Sr–N, from 3.58 Å at rest to 2.78, so the structure is rearranging and not only stretching. A contact that was no bond at rest counts as a new one once it comes from beyond 1.25 to within 1.15 times its atom's nearest distance at rest, or from beyond 1.5 to within 1.2, if it is then under 1 Å longer than the sum of the covalent radii.

### The shear on (0 1 0) along [1 0 0]

In Cartesian axes the plane's normal is (0.00, 1.00, 0.00), and the side that it faces slides along (1.00, 0.00, 0.00). Each step adds a strain of 4% to the last cell.

Step 1:

```
point 1
DAV:   9    -0.133661683415E+03   -0.13213E-06   -0.39085E-07  1192   0.591E-03
   1 F= -.13366168E+03 E0= -.13366168E+03  d E =-.143898E-23
  in kB      -0.87616    -1.10927    -1.00800   -19.37631     0.00000     0.00000
  largest force 19.8 meV/Å
point 2
DAV:   8    -0.133662055486E+03   -0.12096E-06   -0.20917E-07   912   0.413E-03
   1 F= -.13366206E+03 E0= -.13366206E+03  d E =-.339475E-22
  in kB      -1.08892    -0.97685    -1.17865   -19.48930     0.00000     0.00000
  largest force 13.0 meV/Å
point 3
DAV:   6    -0.133662102535E+03   -0.48268E-07   -0.28951E-07  1032   0.437E-03
   1 F= -.13366210E+03 E0= -.13366210E+03  d E =-.143407E-21
  in kB      -1.06922    -0.99904    -0.96631   -19.42230     0.00000     0.00000
  largest force 2.9 meV/Å
```

The last point's cell, positions and forces are:

```
  volume of cell :      192.76
      direct lattice vectors                 reciprocal lattice vectors
     4.011872176 -0.000000000  0.000000000     0.249260185 -0.009959262  0.000000000
     0.000000000  0.000000000  5.988558974    -0.000000000  0.000000000  0.166985080
    -0.320560973 -8.022993186 -0.000000000    -0.000000000 -0.124641761  0.000000000

 POSITION                                       TOTAL-FORCE (eV/Angst)
 -----------------------------------------------------------------------------------
     -0.23676     -6.55066      5.09260         0.000172      0.001319     -0.002566
      1.92213     -1.47233      2.09832        -0.000172     -0.001319     -0.002566
     -0.27235     -6.97515      0.04757         0.000103     -0.000893      0.002590
      1.95773     -1.04785      3.04185        -0.000103      0.000893      0.002590
      1.79602     -5.17340      3.08059         0.000401     -0.000530      0.000140
     -0.11064     -2.84959      0.08631        -0.000401      0.000530      0.000140
      3.87116     -2.94621      3.06141         0.000677      0.000496      0.000087
      1.82609     -5.07678      0.06713        -0.000677     -0.000496      0.000087
     -0.28493     -7.31063      2.47386        -0.000072     -0.000033     -0.000251
      1.97031     -0.71236      5.46814         0.000072      0.000033     -0.000251
 -----------------------------------------------------------------------------------
    total drift:                                0.000000      0.000001     -0.004123
```

The levels, in eV, are:

```
on the mesh  k = 0.0000 0.0000 0.0000  highest filled 3.1741  lowest empty 6.0278
```

The gap is 6.0278 − 3.1741 = 2.8537 eV.

Step 2:

```
point 1
DAV:   9    -0.133524210554E+03   -0.17493E-06   -0.23943E-07  1216   0.456E-03
   1 F= -.13352421E+03 E0= -.13352421E+03  d E =-.118767E-13
  in kB      -0.89292    -0.87882    -0.69626   -37.24691     0.00000     0.00000
  largest force 15.8 meV/Å
point 2
DAV:   7    -0.133524462533E+03    0.14241E-06   -0.18194E-06  1536   0.818E-03
   1 F= -.13352446E+03 E0= -.13352446E+03  d E =-.151468E-13
  in kB      -1.10782    -1.07221    -1.37426   -37.33517     0.00000     0.00000
  largest force 19.1 meV/Å
point 3
DAV:   6    -0.133524586955E+03   -0.93341E-07   -0.20577E-06  1656   0.930E-03
   1 F= -.13352459E+03 E0= -.13352459E+03  d E =-.678147E-13
  in kB      -1.05119    -0.98788    -0.94250   -37.25182     0.00000     0.00000
  largest force 4.7 meV/Å
```

The last point's cell, positions and forces are:

```
  volume of cell :      194.41
      direct lattice vectors                 reciprocal lattice vectors
     4.022031589  0.000000000 -0.000000000     0.248630568 -0.019808941  0.000000000
     0.000000000  0.000000000  5.988334292     0.000000000  0.000000000  0.166991345
    -0.643105192 -8.071890664  0.000000000     0.000000000 -0.123886713  0.000000000

 POSITION                                       TOTAL-FORCE (eV/Angst)
 -----------------------------------------------------------------------------------
     -0.47757     -6.60527      5.09427         0.000124      0.001175     -0.003090
      1.84548     -1.46662      2.10010        -0.000124     -0.001175     -0.003090
     -0.54809     -7.02174      0.05113        -0.001287     -0.003243      0.003123
      1.91600     -1.05015      3.04530         0.001287      0.003243      0.003123
      1.59060     -5.20266      3.07955        -0.000306      0.000320      0.000141
     -0.22269     -2.86923      0.08539         0.000306     -0.000320      0.000141
      3.73945     -2.96622      3.05793         0.000040     -0.000235      0.000110
      1.65050     -5.10567      0.06376        -0.000040      0.000235      0.000110
     -0.57285     -7.35297      2.47263        -0.000303     -0.001046     -0.000285
      1.94077     -0.71892      5.46680         0.000303      0.001046     -0.000285
 -----------------------------------------------------------------------------------
    total drift:                                0.000000      0.000001     -0.003144
```

The levels, in eV, are:

```
on the mesh  k = 0.0000 0.0000 0.0000  highest filled 3.1356  lowest empty 5.9940
```

The gap is 5.9940 − 3.1356 = 2.8584 eV.

Step 3:

```
point 1
DAV:   9    -0.133304621697E+03    0.73014E-07   -0.40175E-07  1176   0.530E-03
   1 F= -.13330462E+03 E0= -.13330462E+03  d E =-.309258E-25
  in kB      -0.99498    -0.59449    -0.47366   -50.81943     0.00000     0.00000
  largest force 23.8 meV/Å
point 2
DAV:  11    -0.133299332310E+03   -0.50537E-07   -0.53747E-07  1216   0.723E-03
   1 F= -.13329933E+03 E0= -.13329933E+03  d E =-.511184E-35
  in kB      -0.59213    -1.66972    -4.92604   -52.65462     0.00000     0.00000
  largest force 308.5 meV/Å
point 3
DAV:  12    -0.133305689042E+03    0.49592E-07   -0.35763E-07   904   0.434E-03
   1 F= -.13330569E+03 E0= -.13330569E+03  d E =-.110902E-23
  in kB      -1.16012    -1.00243    -0.45282   -51.32760     0.00000     0.00000
  largest force 47.7 meV/Å
point 4
DAV:   7    -0.133305900691E+03    0.38422E-07   -0.22836E-06  1632   0.995E-03
   1 F= -.13330590E+03 E0= -.13330590E+03  d E =-.667424E-25
  in kB      -1.07025    -1.09338    -1.11382   -51.67379     0.00000     0.00000
  largest force 3.1 meV/Å
```

The last point's cell, positions and forces are:

```
  volume of cell :      197.12
      direct lattice vectors                 reciprocal lattice vectors
     4.038449303 -0.000000000  0.000000000     0.247619798 -0.029443055  0.000000000
     0.000000000  0.000000000  5.983659528    -0.000000000  0.000000000  0.167121808
    -0.969923922 -8.157182110 -0.000000000    -0.000000000 -0.122591354  0.000000000

 POSITION                                       TOTAL-FORCE (eV/Angst)
 -----------------------------------------------------------------------------------
     -0.73313     -6.70502      5.09396         0.001240      0.001185     -0.002535
      1.78243     -1.45216      2.10213        -0.001240     -0.001185     -0.002535
      3.19143     -7.11781      0.05303        -0.000418     -0.000547      0.002842
      1.89632     -1.03937      3.04486         0.000418      0.000547      0.002842
      1.39023     -5.24762      3.07506        -0.000347      0.001506      0.000022
     -0.34093     -2.90956      0.08323         0.000347     -0.001506      0.000022
      3.60346     -3.00646      3.05059         0.000078     -0.000024      0.000225
      1.48429     -5.15072      0.05876        -0.000078      0.000024      0.000225
     -0.87477     -7.43474      2.47213        -0.000021      0.000221     -0.000554
      1.92407     -0.72244      5.46396         0.000021     -0.000221     -0.000554
 -----------------------------------------------------------------------------------
    total drift:                                0.000000      0.000000      0.002654
```

The levels, in eV, are:

```
on the mesh  k = 0.0000 0.0000 0.0000  highest filled 3.0649  lowest empty 5.9397
on the mesh  k = 0.4000 0.0000 0.0000  highest filled 2.6834  lowest empty 5.9184
```

The gap is 5.9184 − 3.0649 = 2.8535 eV.

Step 4:

```
point 1
DAV:   9    -0.133001686968E+03   -0.56050E-07   -0.40992E-07  1232   0.400E-03
   1 F= -.13300169E+03 E0= -.13300169E+03  d E =-.675989E-25
  in kB       8.90641    16.72641     0.49355   -72.23109     0.00000     0.00000
  largest force 80.0 meV/Å
point 2
DAV:  11    -0.133034930134E+03   -0.36510E-06   -0.45858E-07  1236   0.444E-03
   1 F= -.13303493E+03 E0= -.13303493E+03  d E =-.152880E-15
  in kB       0.16762     0.18941    -2.32413   -59.70545     0.00000     0.00000
  largest force 82.3 meV/Å
point 3
DAV:  13    -0.133030877406E+03    0.31861E-06   -0.38057E-06  1688   0.110E-02
   1 F= -.13303088E+03 E0= -.13303088E+03  d E =-.323723E-11
  in kB       1.19485    -8.08936    -6.66147   -35.74144     0.00000     0.00000
  largest force 612.3 meV/Å
point 4
DAV:  12    -0.133047757904E+03   -0.48582E-06   -0.14094E-06  1456   0.798E-03
   1 F= -.13304776E+03 E0= -.13304776E+03  d E =-.140966E-20
  in kB      -2.70931    -3.52718     0.06196   -50.56418     0.00000     0.00000
  largest force 177.0 meV/Å
point 5
DAV:  11    -0.133045741321E+03   -0.18267E-06   -0.94343E-07  1408   0.658E-03
   1 F= -.13304574E+03 E0= -.13304574E+03  d E =-.256986E-13
  in kB      -2.42684    -4.08822    -2.37884   -36.26139     0.00000     0.00000
  largest force 237.7 meV/Å
point 6
DAV:  12    -0.133054625873E+03    0.82493E-07   -0.28995E-07   904   0.451E-03
   1 F= -.13305463E+03 E0= -.13305463E+03  d E =-.277718E-23
  in kB      -2.53771    -2.41282    -2.02763   -47.71665     0.00000     0.00000
  largest force 73.8 meV/Å
point 7
DAV:  10    -0.133055299992E+03   -0.15580E-06   -0.10781E-06  1456   0.611E-03
   1 F= -.13305530E+03 E0= -.13305530E+03  d E =-.594148E-33
  in kB      -0.50910    -1.13877    -2.97258   -43.47256     0.00000     0.00000
  largest force 214.4 meV/Å
point 8
DAV:   8    -0.133056495092E+03    0.23443E-06   -0.60196E-07  1248   0.573E-03
   1 F= -.13305650E+03 E0= -.13305650E+03  d E =-.559090E-29
  in kB      -0.77954    -0.99695    -1.51903   -45.18867     0.00000     0.00000
  largest force 49.6 meV/Å
point 9
DAV:   8    -0.133056874585E+03   -0.14385E-07   -0.90471E-08   968   0.322E-03
   1 F= -.13305687E+03 E0= -.13305687E+03  d E =-.179695E-27
  in kB      -1.36599    -1.26370    -1.74593   -45.91356     0.00000     0.00000
  largest force 81.9 meV/Å
point 10
DAV:   8    -0.133057561748E+03    0.41305E-06   -0.42580E-07  1096   0.503E-03
   1 F= -.13305756E+03 E0= -.13305756E+03  d E =-.143338E-27
  in kB      -1.42522    -1.05303    -1.77703   -45.60422     0.00000     0.00000
  largest force 84.2 meV/Å
point 11
DAV:   8    -0.133058477790E+03   -0.12494E-06   -0.81226E-07  1272   0.749E-03
   1 F= -.13305848E+03 E0= -.13305848E+03  d E =-.165345E-29
  in kB      -0.95874    -0.77565    -1.92819   -44.13575     0.00000     0.00000
  largest force 112.8 meV/Å
point 12
DAV:   7    -0.133059418106E+03   -0.34150E-06   -0.44487E-06  2008   0.139E-02
   1 F= -.13305942E+03 E0= -.13305942E+03  d E =-.392921E-30
  in kB      -0.75581    -0.67885    -1.39305   -42.93878     0.00000     0.00000
  largest force 38.2 meV/Å
point 13
DAV:   9    -0.133060134588E+03   -0.39259E-06   -0.53603E-07  1280   0.483E-03
   1 F= -.13306013E+03 E0= -.13306013E+03  d E =-.232289E-31
  in kB      -1.45577    -1.65547    -2.26515   -41.34702     0.00000     0.00000
  largest force 164.5 meV/Å
point 14
DAV:  10    -0.133061530657E+03    0.12577E-06   -0.25964E-07  1096   0.456E-03
   1 F= -.13306153E+03 E0= -.13306153E+03  d E =-.889018E-31
  in kB      -2.60281    -3.18698    -2.90978   -39.56626     0.00000     0.00000
  largest force 334.5 meV/Å
point 15
DAV:   9    -0.133066390018E+03   -0.33035E-06   -0.61889E-07  1320   0.567E-03
   1 F= -.13306639E+03 E0= -.13306639E+03  d E =-.738858E-25
  in kB      -2.03576    -3.00353    -1.13641   -36.89912     0.00000     0.00000
  largest force 109.9 meV/Å
point 16
DAV:  13    -0.133033781844E+03   -0.18386E-06   -0.92812E-07  1216   0.723E-03
   1 F= -.13303378E+03 E0= -.13303378E+03  d E =-.170189E-30
  in kB     -12.84621   -11.18874    -3.21248   -39.67086     0.00000     0.00000
  largest force 1327.6 meV/Å
point 17
DAV:  11    -0.133072964309E+03    0.28362E-06   -0.10695E-06  1440   0.726E-03
   1 F= -.13307296E+03 E0= -.13307296E+03  d E =-.186829E-22
  in kB      -1.89477    -1.68794    -1.69015   -37.44535     0.00000     0.00000
  largest force 112.8 meV/Å
point 18
DAV:  16    -0.133084119895E+03    0.31702E-06   -0.56828E-07   896   0.529E-03
   1 F= -.13308412E+03 E0= -.13308412E+03  d E =-.102049E-10
  in kB      -4.08645    -2.41753    -2.06647   -36.42590     0.00000     0.00000
  largest force 322.9 meV/Å
```

The last point's cell, positions and forces are:

```
  volume of cell :      198.70
      direct lattice vectors                 reciprocal lattice vectors
     4.099824061  0.000000000  0.000000000     0.243912906 -0.037997001  0.000000000
     0.000000000  0.000000000  5.737505540     0.000000000  0.000000000  0.174291771
    -1.315910507 -8.447181300 -0.000000000     0.000000000 -0.118382685  0.000000000

 POSITION                                       TOTAL-FORCE (eV/Angst)
 -----------------------------------------------------------------------------------
     -0.65043     -6.98363      5.12186        -0.192517     -0.166590      0.198595
      1.38443     -1.46355      2.25311         0.192517      0.166590      0.198595
      2.74595     -7.58277      5.61963         0.118269      0.137614     -0.222385
      2.08787     -0.86441      2.75087        -0.118269     -0.137614     -0.222385
      1.08877     -5.32459      2.79006        -0.001172     -0.065065      0.005110
     -0.35477     -3.12259      5.65881         0.001172      0.065065      0.005110
      3.21557     -3.19032      2.78401         0.032935      0.046298      0.018254
      1.61826     -5.25686      5.65276        -0.032935     -0.046298      0.018254
      2.79343     -7.71276      2.60130        -0.041794     -0.051466      0.000427
      2.04040     -0.73442      5.47005         0.041794      0.051466      0.000427
 -----------------------------------------------------------------------------------
    total drift:                                0.000000      0.000001     -0.000666
```

The levels, in eV, are:

```
on the mesh  k = 0.0000 0.0000 0.0000  highest filled 3.0794  lowest empty 5.7156
on the mesh  k = 0.4000 0.0000 0.0000  highest filled 3.0007  lowest empty 5.7063
```

The gap is 5.7063 − 3.0794 = 2.6269 eV.

The table follows the longest of each kind of bond that the unstrained crystal has, which are the contacts within 1.2 times an atom's nearest distance and under 1 Å longer than the sum of the covalent radii, or else under 1.1 times that sum, counting only a cation's distances to anions. Together, the steps are:

| strain (%) | stress (GPa) | energy (meV/atom) | volume (Å³/atom) | space group | gap on the mesh (eV) | longest H–N (Å) | longest Sr–N (Å) | longest Sr–S (Å) |
| --- | --- | --- | --- | --- | --- | --- | --- | --- |
| 0.00 | 0.000 | 0.00 | 19.219 | Pmn21 | 2.856 | 1.035 | 2.757 | 3.014 |
| 4.00 | 1.942 | 4.69 | 19.276 | P21 | 2.854 | 1.035 | 2.830 | 3.044 |
| 8.03 | 3.725 | 18.44 | 19.441 | P21 | 2.858 | 1.035 | 2.916 | 3.110 |
| 12.11 | 5.167 | 40.31 | 19.712 | P21 | 2.853 | 1.035 | 3.050 | 3.206 |
| 16.43 | 3.643 | 62.49 | 19.870 | P21 | 2.627 | 1.050 | 3.774 | 3.388 |

At step 4 the atoms were still moving when the relaxation stopped, with a force of 323 meV/Å, so that row is no relaxed state. In the relaxed steps the other five stresses stay within 0.012 GPa of the unstrained cell's. The first step's rise in stress over its strain is 48.5 GPa, where the elastic tensor, calculated separately, gives 49.3 for a very small one. The work of a step is the mean of stress times volume at its two ends, times its logarithmic strain, summed over the components. Up to step 3 that comes to 40.0 meV per atom, against a rise in energy of 40.3.

The stress was at its highest in the last relaxed step, and the next step did not settle, so that stress, 5.17 GPa at a strain of 12.1%, is only a lower bound on this path's strength.

### All the loads

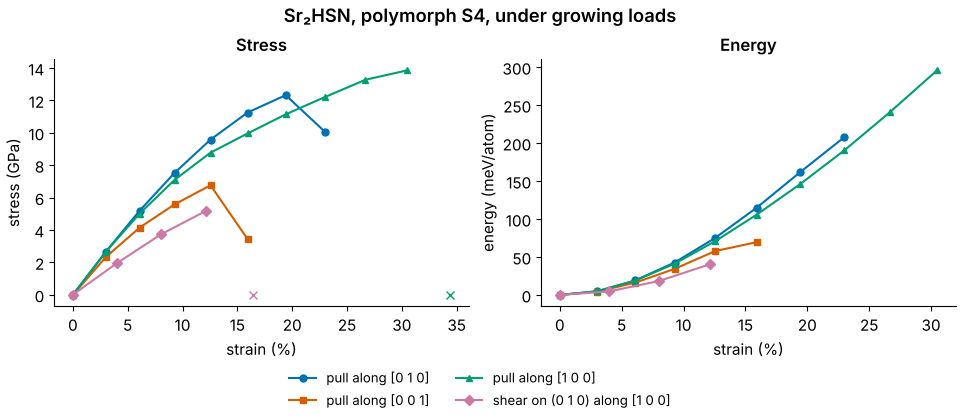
The stress (left) and the energy (right) of polymorph S4 along each load, with the other strains and the atoms relaxed at every step. A curve's peak, which lies near its highest point, is its ideal strength. A curve that ends without a peak gives only a lower bound on its strength. A cross at zero stress marks the strain of a further step, which isn't drawn since its atoms didn't settle.

In the pull along [1 0 0], the atoms were still moving when the last step stopped, with a force of 682 meV/Å. By then the volume had changed by -18.6% in that step and one Sr–N contact had come from 5.00 Å at rest to a bond's 2.92, so the structure may have been changing into another. In the shear on (0 1 0) along [1 0 0], the atoms were still moving when the last step stopped, with a force of 323 meV/Å. These strengths are for a perfect crystal at 0 K, with its symmetry kept, and along these loads alone. The weakest direction may be another, and vibrations and flaws would lower them all. Their ranges come from the steps' size alone, and leave out the k-mesh and the functional's error.

## Optical properties of Sr2HSN in polymorph S4

It is one ordered structure, in space group Pmn21.

#### Set-up

The cell has 10 atoms, and these vectors in Å, which fix the axes x, y and z and all fractional coordinates: a₁ = (-4.0146, 0.0000, 0.0000); a₂ = (0.0000, 0.0000, -6.0138); a₃ = (0.0000, -7.9858, 0.0000). The ground state is that of r²SCAN+rVV10 in VASP, at 600 eV on a 6×4×3 mesh, with 64 valence electrons.

```
       N       E                     dE             d eps       ncg     rms          rms(c)
DAV:   1    -0.133721651992E+03   -0.13372E+03   -0.20397E+00  2520   0.100E+01    0.233E+01
DAV:   2    -0.133712865657E+03    0.87863E-02   -0.66138E-02  3624   0.186E+00    0.140E+01
DAV:   3    -0.133713073538E+03   -0.20788E-03   -0.55034E-02  2840   0.116E+00    0.329E+00
DAV:   4    -0.133710792984E+03    0.22806E-02   -0.12599E-02  3336   0.801E-01    0.179E+00
DAV:   5    -0.133710930111E+03   -0.13713E-03   -0.63294E-04  2880   0.172E-01    0.861E-01
DAV:   6    -0.133710899238E+03    0.30873E-04   -0.21677E-04  3088   0.884E-02    0.130E-01
DAV:   7    -0.133710899544E+03   -0.30544E-06   -0.23083E-05  3344   0.281E-02
   1 F= -.13371090E+03 E0= -.13371090E+03  d E =-.175098E-15
```

Its density was then held while many empty bands were found on other meshes. ε₂ is the sum of the squared dipoles of all the vertical transitions at each energy, integrated by tetrahedra, and ε₁ follows from it by the Kramers–Kronig relation. This treats electrons and holes as independent, so it has no excitons, no local fields and no transitions that need a phonon. These are the optical run's main settings.

```
ENCUT = 600
NBANDS = 102
ISMEAR = -5
SIGMA = 0.03
METAGGA = R2SCAN
LUSE_VDW = True
BPARAM = 11.95
CPARAM = 0.0093
ICHARG = 11
LOPTICS = True
OMEGAMAX = 120
NEDOS = 12001
CSHIFT = 1e-06
```

#### Convergence

On the 5×4×3 mesh VASP's real part begins with the static tensor:

```
  frequency dependent      REAL DIELECTRIC FUNCTION (independent particle, no local field effects) density-density
     E(ev)        X           Y           Z          XY          YZ          ZX
     0.00000     4.46724     4.47259     4.46803     0.00000     0.00000     0.00000
```

On the 7×5×4 mesh VASP's real part begins with the static tensor:

```
  frequency dependent      REAL DIELECTRIC FUNCTION (independent particle, no local field effects) density-density
     E(ev)        X           Y           Z          XY          YZ          ZX
     0.00000     4.44692     4.47532     4.47419     0.00000     0.00000     0.00000
```

| Mesh | Distinct points | Bands | Complete to (eV) | Least direct gap (eV) | ε₁(0) along x | Along y | Along z | Mean |
| --- | --- | --- | --- | --- | --- | --- | --- | --- |
| 5×4×3 | 18 | 102 | 24.26 | 2.881 | 4.467 | 4.473 | 4.468 | 4.469 |
| 7×5×4 | 36 | 104 | 24.83 | 2.881 | 4.447 | 4.475 | 4.474 | 4.465 |

A run is complete up to its top band's lowest level, measured from the valence top. VASP rounds the number of bands up to suit its processors, so two meshes can have unlike numbers. The finer mesh is the one used from here on. As a check, the static limit was also summed directly from the dipoles at the mesh's points, as ε = 1 + (8π e²/V) Σ w r²/ΔE, where r² is the squared dipole as a mean over x, y and z, with e² = 14.400 eV Å, V = 192.80 Å³ and w each point's weight with its spins. That gives 4.489, against 4.465 from VASP. Up to 22 eV, where both runs are complete, this sum is 4.275 on the coarser mesh and 4.249 on the finer. The table shows how this sum and the oscillator strengths build up with the transitions' energy.

| Up to (eV) | ε₁(0) so far | Electrons' worth of strength |
| --- | --- | --- |
| 3 | 1.009 | 0.01 |
| 4 | 1.216 | 0.40 |
| 5 | 1.715 | 1.83 |
| 6 | 2.231 | 3.99 |
| 7 | 2.690 | 6.70 |
| 8 | 3.102 | 9.93 |
| 9 | 3.454 | 13.48 |
| 10 | 3.693 | 16.48 |
| 12 | 3.897 | 19.82 |
| 14 | 4.010 | 22.46 |
| 16 | 4.083 | 24.76 |
| 18 | 4.128 | 26.55 |
| 20 | 4.171 | 28.74 |
| 22 | 4.249 | 33.59 |
| 24 | 4.347 | 40.86 |
| 26 | 4.420 | 47.15 |
| 28 | 4.453 | 50.48 |
| 30 | 4.468 | 52.25 |
| all | 4.489 | 55.66 |

A complete set of bands would give about the cell's 64 electrons, so 8 are missing, all in transitions above 24.83 eV. One electron's strength at the energy ΔE adds (4π e² ħ²/mV)/ΔE² = 7.15 eV²/ΔE² to the static permittivity. So the permittivity here is too low, by at most 8 × 7.15/24.83² = 0.10, and by less as far as those transitions lie higher.

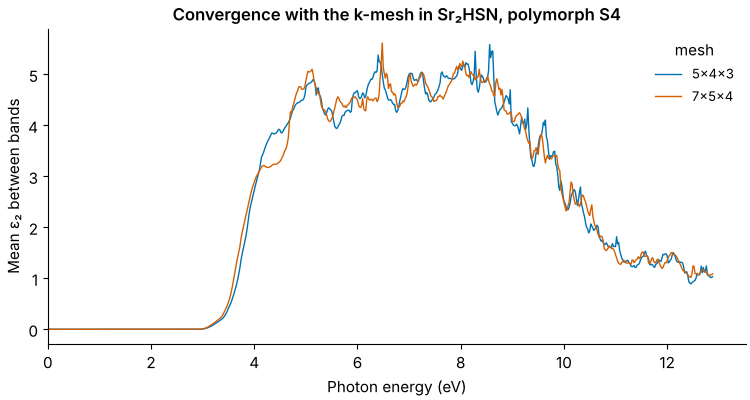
The mean ε₂ of transitions between bands on each k-mesh, as calculated, with no shift and no further smoothing.

#### The gap

The band edges were sought on the finer mesh and in a further run at the held density, at Γ and at the band edges' own points. These are VASP's levels in eV round the gap, where the edges and the least direct gap lie.

```
 k-point     1 :       0.0000    0.0000    0.0000
  band No.  band energies     occupation
     31       3.1130      2.00000
     32       3.1535      2.00000
     33       6.0348      0.00000
     34       6.4701      0.00000
```

So r²SCAN+rVV10 has the valence top at Γ and the conduction bottom at Γ, and its gap is 6.0348 − 3.1535 = 2.881 eV. The least direct gap is 2.881 eV, at Γ.

A semilocal functional tends to make gaps too narrow, so the levels were calculated again in the hybrid HSE06. A gap needs fewer k-points than a spectrum does. It was run at 500 eV on a 4×3×2 mesh, with the band edges' own points added at no weight where the mesh lacks them. r²SCAN was run first with the same settings and no rVV10, to give the starting orbitals and a gap to compare with.

```
 k-point     1 :       0.0000    0.0000    0.0000
  band No.  band energies     occupation
     31       3.1363      2.00000
     32       3.1750      2.00000
     33       6.0955      0.00000
     34       6.5504      0.00000
```

Its gap is 6.0955 − 3.1750 = 2.921 eV, and its least direct gap among these few points 2.921 eV. The hybrid then took these settings and cycles.

```
ENCUT = 500
NBANDS = 44
GGA = PE
LHFCALC = True
HFSCREEN = 0.20787
PRECFOCK = Fast
```

```
       N       E                     dE             d eps       ncg     rms          rms(c)
DAV:   1    -0.797203724470E+02   -0.79720E+02   -0.87769E-01  1056   0.671E+00    0.930E+00
DAV:   2    -0.797295438107E+02   -0.91714E-02   -0.55784E-02  1608   0.162E+00    0.133E+01
DAV:   3    -0.797299234967E+02   -0.37969E-03   -0.25922E-03  1336   0.270E-01    0.107E+01
DAV:   4    -0.797299349665E+02   -0.11470E-04   -0.20056E-04   924   0.116E-01    0.816E+00
DAV:   5    -0.797299270898E+02    0.78767E-05   -0.10100E-04   788   0.961E-02    0.618E+00
DAV:   6    -0.797299296310E+02   -0.25412E-05   -0.69828E-05   728   0.862E-02    0.468E+00
DAV:   7    -0.797299384335E+02   -0.88025E-05   -0.54435E-05   700   0.696E-02
   1 F= -.79729938E+02 E0= -.79729938E+02  d E =-.727092E-13
```

These are its levels at every point that was run.

```
 k-point     1 :       0.0000    0.0000    0.0000
  band No.  band energies     occupation
     31       2.6216      2.00000
     32       2.6779      2.00000
     33       6.2385      0.00000
     34       6.5852      0.00000
 k-point     2 :       0.2500    0.0000    0.0000
  band No.  band energies     occupation
     31       2.3028      2.00000
     32       2.3168      2.00000
     33       6.7852      0.00000
     34       7.1388      0.00000
 k-point     3 :       0.5000    0.0000    0.0000
  band No.  band energies     occupation
     31       2.2169      2.00000
     32       2.2172      2.00000
     33       6.3950      0.00000
     34       6.3950      0.00000
 k-point     4 :       0.0000    0.3333    0.0000
  band No.  band energies     occupation
     31       2.5463      2.00000
     32       2.5819      2.00000
     33       6.5941      0.00000
     34       7.4921      0.00000
 k-point     5 :       0.2500    0.3333    0.0000
  band No.  band energies     occupation
     31       2.2701      2.00000
     32       2.2717      2.00000
     33       7.6778      0.00000
     34       7.7052      0.00000
 k-point     6 :       0.5000    0.3333    0.0000
  band No.  band energies     occupation
     31       2.1970      2.00000
     32       2.1972      2.00000
     33       7.3261      0.00000
     34       7.3261      0.00000
 k-point     7 :       0.0000    0.0000    0.5000
  band No.  band energies     occupation
     31       2.1570      2.00000
     32       2.4108      2.00000
     33       7.1776      0.00000
     34       7.6480      0.00000
 k-point     8 :       0.2500    0.0000    0.5000
  band No.  band energies     occupation
     31       2.2955      2.00000
     32       2.3284      2.00000
     33       6.8990      0.00000
     34       7.3601      0.00000
 k-point     9 :       0.5000    0.0000    0.5000
  band No.  band energies     occupation
     31       2.2816      2.00000
     32       2.2819      2.00000
     33       6.6122      0.00000
     34       6.6122      0.00000
 k-point    10 :       0.0000    0.3333    0.5000
  band No.  band energies     occupation
     31       2.1588      2.00000
     32       2.2899      2.00000
     33       7.5146      0.00000
     34       7.8452      0.00000
 k-point    11 :       0.2500    0.3333    0.5000
  band No.  band energies     occupation
     31       2.1714      2.00000
     32       2.1831      2.00000
     33       7.7886      0.00000
     34       8.0779      0.00000
 k-point    12 :       0.5000    0.3333    0.5000
  band No.  band energies     occupation
     31       2.2447      2.00000
     32       2.2450      2.00000
     33       7.5326      0.00000
     34       7.5326      0.00000
```

The valence top lies at Γ and the conduction bottom at Γ, so the gap is 6.2385 − 2.6779 = 3.561 eV. Among these points the least direct gap is 3.561 eV, at Γ. At the same settings the hybrid thus changes the gap by +0.640 eV. Those settings, with no rVV10, a lower cutoff and fewer points, take the gap from r²SCAN+rVV10's 2.881 to 2.921 eV, which no error bar here covers. Against the gap of the spectrum's own bands, HSE06's lies 3.5606 − 2.8813 = 0.6793 eV higher. Moving all their empty levels up by that puts their least direct gap at 2.881 + 0.679 = 3.56 eV.

For an error bar both were run again on a 3×2×2 mesh. First r²SCAN, then HSE06:

```
 k-point     1 :       0.0000    0.0000    0.0000
  band No.  band energies     occupation
     31       3.1426      2.00000
     32       3.1825      2.00000
     33       6.0966      0.00000
     34       6.5530      0.00000
```

```
 k-point     1 :       0.0000    0.0000    0.0000
  band No.  band energies     occupation
     31       2.6276      2.00000
     32       2.6787      2.00000
     33       6.2439      0.00000
     34       6.5931      0.00000
```

Here the gaps are 6.0966 − 3.1825 = 2.914 eV and 6.2439 − 2.6787 = 3.565 eV, so the hybrid's change is +0.651 eV. HSE06's gaps on the two meshes differ by |3.5606 − 3.5652| = 0.0046 eV.

Heavy atoms' orbitals make up part of the band edges, so r²SCAN was also run with spinors and spin–orbit coupling, self-consistently on a 4×3×2 mesh with the band edges' own points added. Without the coupling it gave edges that are already printed above. These are the edges with it, where each level holds one electron.

```
 k-point     1 :       0.0000    0.0000    0.0000
  band No.  band energies     occupation
     61       3.1417      1.00000
     62       3.1417      1.00000
     63       3.1845      1.00000
     64       3.1845      1.00000
     65       6.0951      0.00000
     66       6.0951      0.00000
     67       6.5502      0.00000
     68       6.5502      0.00000
```

The gap goes from 6.0955 − 3.1750 = 2.921 eV to 6.0951 − 3.1845 = 2.911 eV, a change of -0.010 eV. Added to HSE06's gap, that gives 3.55 eV. The spectrum below leaves the coupling out.

#### Which transitions are allowed

A transition's oscillator strength along an axis is f = ΔE |r|² / (ħ²/2m), with r the dipole between its two states, read from VASP's file WAVEDER. It is added up over degenerate levels, for one spin. ħ²/2m is 3.810 eV Å². Here and below, physical constants are CODATA's. V1 is the highest filled band and C1 the lowest empty one. Here a transition counts as allowed if f reaches 0.05 along some axis, as forbidden if it stays under 0.001, and as weak in between. These are the lowest at the points of the further run, among those from at most the 11 highest filled bands to at most the 7 lowest empty ones, with r²SCAN+rVV10's own energies.

At Γ:

| ΔE (eV) | From | To | r² along x, y, z (Å²) | f along x | f along y | f along z | Kind |
| --- | --- | --- | --- | --- | --- | --- | --- |
| 2.881 | V1 (N p 63% and S p 24%) | C1 (Sr d 97%) | 0.0000, 0.0000, 0.0000 | 0.0000 | 0.0000 | 0.0000 | forbidden |
| 2.922 | V2 (N p 69% and S p 18%) | C1 (Sr d 97%) | 0.0000, 0.0000, 0.0221 | 0.0000 | 0.0000 | 0.0169 | weak |
| 2.934 | V3 (N p 72% and S p 15%) | C1 (Sr d 97%) | 0.0000, 1.8634, 0.0000 | 0.0000 | 1.4351 | 0.0000 | allowed |
| 2.999 | V4 (N p 77%) | C1 (Sr d 97%) | 1.2599, 0.0000, 0.0000 | 0.9917 | 0.0000 | 0.0000 | allowed |
| 3.317 | V1 (N p 63% and S p 24%) | C2 (Sr s 51%, N s 19% and S s 14%) | 2.1749, 0.0000, 0.0000 | 1.8932 | 0.0000 | 0.0000 | allowed |
| 3.357 | V2 (N p 69% and S p 18%) | C2 (Sr s 51%, N s 19% and S s 14%) | 0.0000, 2.0109, 0.0000 | 0.0000 | 1.7719 | 0.0000 | allowed |
| 3.370 | V3 (N p 72% and S p 15%) | C2 (Sr s 51%, N s 19% and S s 14%) | 0.0000, 0.0000, 0.4333 | 0.0000 | 0.0000 | 0.3832 | allowed |
| 3.434 | V4 (N p 77%) | C2 (Sr s 51%, N s 19% and S s 14%) | 0.0000, 0.0000, 0.0000 | 0.0000 | 0.0000 | 0.0000 | forbidden |
| 3.718 | V5 (S p 55%, Sr d 22% and N p 21%) | C1 (Sr d 97%) | 0.6095, 0.0000, 0.0000 | 0.5948 | 0.0000 | 0.0000 | allowed |
| 3.824 | V6 (S p 72%) | C1 (Sr d 97%) | 0.0000, 0.0621, 0.0000 | 0.0000 | 0.0623 | 0.0000 | allowed |
| 3.866 | V7 (N p 42%, S p 33% and Sr d 24%) | C1 (Sr d 97%) | 0.0000, 0.0000, 0.0000 | 0.0000 | 0.0000 | 0.0000 | forbidden |
| 4.148 | V1 (N p 63% and S p 24%) | C3 (Sr d 78% and N p 13%) | 0.0000, 0.0000, 0.0000 | 0.0000 | 0.0000 | 0.0000 | forbidden |

The lowest transition, at Γ, goes from N p 63% and S p 24% to Sr d 97%. It is forbidden. The lowest allowed one at the points listed lies 0.053 eV higher, at Γ.

#### The spectrum

These are rows of VASP's imaginary part, every 0.1 eV and then every 0.5, on the 7×5×4 mesh, from just under the gap, before any shift.

```
  frequency dependent IMAGINARY DIELECTRIC FUNCTION (independent particle, no local field effects) density-density
     E(ev)      X         Y         Z        XY        YZ        ZX
     2.60000     0.00000     0.00000     0.00000     0.00000     0.00000     0.00000
     2.70000     0.00000     0.00000     0.00000     0.00000     0.00000     0.00000
     2.80000     0.00000     0.00000     0.00000     0.00000     0.00000     0.00000
     2.90000     0.00010     0.00001     0.00000     0.00000     0.00000     0.00000
     3.00000     0.00729     0.01403     0.00044     0.00000     0.00000     0.00000
     3.10000     0.04568     0.08438     0.00247     0.00000     0.00000     0.00000
     3.20000     0.12205     0.19676     0.00564     0.00000     0.00000     0.00000
     3.30000     0.21637     0.32981     0.00935     0.00000     0.00000     0.00000
     3.40000     0.35161     0.50066     0.04843     0.00000     0.00000     0.00000
     3.50000     0.60067     0.77977     0.21599     0.00000     0.00000     0.00000
     3.60000     1.02326     1.26798     0.62059     0.00000     0.00000     0.00000
     3.70000     1.49225     1.78571     1.24428     0.00000     0.00000     0.00000
     3.80000     2.00303     2.11775     2.04776     0.00000     0.00000     0.00000
     3.90000     2.43447     2.51536     2.58388     0.00000     0.00000     0.00000
     4.00000     2.89315     3.03760     2.73362     0.00000     0.00000     0.00000
     4.10000     3.22222     3.42232     2.67927     0.00000     0.00000     0.00000
     4.20000     3.47646     3.78331     2.35900     0.00000     0.00000     0.00000
     4.30000     3.66323     3.86166     2.04349     0.00000     0.00000     0.00000
     4.40000     3.92703     3.78013     2.00810     0.00000     0.00000     0.00000
     4.50000     4.09631     3.63887     2.15119     0.00000     0.00000     0.00000
     4.60000     4.16657     3.67499     2.71042     0.00000     0.00000     0.00000
     4.70000     4.37877     3.93524     4.23981     0.00000     0.00000     0.00000
     4.80000     4.50441     4.59223     4.61782     0.00000     0.00000     0.00000
     4.90000     4.49063     5.19010     4.60854     0.00000     0.00000     0.00000
     5.00000     4.33740     5.29746     4.99829     0.00000     0.00000     0.00000
     5.10000     4.60954     4.85574     5.73895     0.00000     0.00000     0.00000
     5.20000     4.66474     4.42136     5.09361     0.00000     0.00000     0.00000
     5.30000     4.00371     4.12742     5.03721     0.00000     0.00000     0.00000
     5.40000     3.78476     3.99463     4.87389     0.00000     0.00000     0.00000
     5.50000     3.87751     3.78571     4.72493     0.00000     0.00000     0.00000
     5.60000     4.57125     3.91544     5.06940     0.00000     0.00000     0.00000
     5.70000     4.74816     3.52451     5.01828     0.00000     0.00000     0.00000
     5.80000     4.76029     3.64596     4.81931     0.00000     0.00000     0.00000
     5.90000     4.78861     3.88301     4.94752     0.00000     0.00000     0.00000
     6.00000     4.54758     3.96833     4.98815     0.00000     0.00000     0.00000
     6.10000     4.33901     4.07862     5.30028     0.00000     0.00000     0.00000
     6.20000     3.99349     4.23498     5.34616     0.00000     0.00000     0.00000
     6.30000     4.20440     4.08413     5.17512     0.00000     0.00000     0.00000
     6.40000     4.71224     3.82624     4.95683     0.00000     0.00000     0.00000
     6.50000     5.46495     4.39492     5.46681     0.00000     0.00000     0.00000
     6.60000     5.03211     4.38557     4.69951     0.00000     0.00000     0.00000
     6.70000     4.73174     4.25872     4.76848     0.00000     0.00000     0.00000
     6.80000     4.37090     4.05158     4.63120     0.00000     0.00000     0.00000
     6.90000     4.30364     4.23828     4.82586     0.00000     0.00000     0.00000
     7.00000     4.59207     5.27741     4.98723     0.00000     0.00000     0.00000
     7.10000     4.65783     4.69374     5.03029     0.00000     0.00000     0.00000
     7.20000     4.40979     5.26179     5.14262     0.00000     0.00000     0.00000
     7.30000     4.37729     5.22097     5.22132     0.00000     0.00000     0.00000
     7.40000     4.19939     4.61729     5.07283     0.00000     0.00000     0.00000
     7.50000     4.01760     4.39662     5.04467     0.00000     0.00000     0.00000
     7.60000     3.85520     4.59661     5.34348     0.00000     0.00000     0.00000
     7.70000     3.85550     4.68641     5.31022     0.00000     0.00000     0.00000
     7.80000     4.09969     5.03001     5.32637     0.00000     0.00000     0.00000
     7.90000     4.39370     5.48153     5.24231     0.00000     0.00000     0.00000
     8.00000     4.85821     5.56956     5.07479     0.00000     0.00000     0.00000
     8.10000     4.50731     5.14813     5.35519     0.00000     0.00000     0.00000
     8.20000     4.51820     5.33614     5.30977     0.00000     0.00000     0.00000
     8.30000     4.36656     5.47029     4.79219     0.00000     0.00000     0.00000
     8.40000     4.22011     5.44755     4.91644     0.00000     0.00000     0.00000
     8.50000     4.32233     5.66360     4.76393     0.00000     0.00000     0.00000
     8.60000     4.29231     5.25452     4.45573     0.00000     0.00000     0.00000
     8.70000     5.70730     5.38590     4.15781     0.00000     0.00000     0.00000
     8.80000     5.11338     5.38659     4.07941     0.00000     0.00000     0.00000
     8.90000     4.19546     4.62862     3.81695     0.00000     0.00000     0.00000
     9.00000     4.10508     4.29725     3.82749     0.00000     0.00000     0.00000
     9.10000     4.44547     4.29947     4.05926     0.00000     0.00000     0.00000
     9.20000     4.43736     3.79900     3.89922     0.00000     0.00000     0.00000
     9.30000     3.99798     3.62955     3.53258     0.00000     0.00000     0.00000
     9.40000     3.74686     3.27585     3.04866     0.00000     0.00000     0.00000
     9.50000     3.57661     3.53640     3.09847     0.00000     0.00000     0.00000
     9.60000     3.77832     3.64257     3.20897     0.00000     0.00000     0.00000
     9.70000     3.58287     3.51302     2.90753     0.00000     0.00000     0.00000
     9.80000     3.54771     3.76779     2.86442     0.00000     0.00000     0.00000
     9.90000     3.17490     3.63614     2.48714     0.00000     0.00000     0.00000
    10.00000     2.63095     2.85108     2.03412     0.00000     0.00000     0.00000
    10.10000     2.61821     2.86115     1.94593     0.00000     0.00000     0.00000
    10.20000     2.92640     2.60844     2.07584     0.00000     0.00000     0.00000
    10.30000     3.03358     2.35054     1.83202     0.00000     0.00000     0.00000
    10.40000     3.34982     2.41930     1.84094     0.00000     0.00000     0.00000
    10.50000     2.60972     2.33905     1.72163     0.00000     0.00000     0.00000
    10.60000     2.25154     2.02213     1.78126     0.00000     0.00000     0.00000
    10.70000     1.84066     1.84641     1.85185     0.00000     0.00000     0.00000
    10.80000     1.53728     1.53173     1.60294     0.00000     0.00000     0.00000
    10.90000     1.59320     1.61097     1.62817     0.00000     0.00000     0.00000
    11.00000     1.55318     1.33511     1.50490     0.00000     0.00000     0.00000
    11.10000     1.27674     1.22859     1.30224     0.00000     0.00000     0.00000
    11.20000     1.39373     1.19027     1.32636     0.00000     0.00000     0.00000
    11.30000     1.40047     1.19022     1.23355     0.00000     0.00000     0.00000
    11.40000     1.46979     1.20427     1.44541     0.00000     0.00000     0.00000
    11.50000     1.68326     1.21977     1.62649     0.00000     0.00000     0.00000
    11.60000     1.37869     1.32719     1.62925     0.00000     0.00000     0.00000
    11.70000     1.29445     1.19573     1.66444     0.00000     0.00000     0.00000
    11.80000     1.47815     0.99602     1.62153     0.00000     0.00000     0.00000
    11.90000     1.05227     1.03064     1.49166     0.00000     0.00000     0.00000
    12.00000     1.19369     1.12677     1.70701     0.00000     0.00000     0.00000
    12.10000     1.40925     1.25395     1.85113     0.00000     0.00000     0.00000
    12.20000     1.34463     1.24442     1.55833     0.00000     0.00000     0.00000
    12.30000     1.04088     1.03389     1.39560     0.00000     0.00000     0.00000
    12.40000     1.04865     0.91237     1.21142     0.00000     0.00000     0.00000
    12.50000     1.18194     0.95888     1.11419     0.00000     0.00000     0.00000
    12.60000     1.14196     0.98637     1.10369     0.00000     0.00000     0.00000
    12.70000     1.20645     1.06171     1.29637     0.00000     0.00000     0.00000
    12.80000     1.10400     0.87536     1.17333     0.00000     0.00000     0.00000
    13.00000     0.88351     1.00556     1.10416     0.00000     0.00000     0.00000
    13.50000     1.35400     0.85835     1.14185     0.00000     0.00000     0.00000
    14.00000     1.03557     0.90615     1.50830     0.00000     0.00000     0.00000
    14.50000     0.68482     1.05227     1.34313     0.00000     0.00000     0.00000
    15.00000     0.91344     0.80781     1.45668     0.00000     0.00000     0.00000
    15.50000     0.75865     0.75511     0.80801     0.00000     0.00000     0.00000
    16.00000     0.60335     0.73657     0.67016     0.00000     0.00000     0.00000
    16.50000     0.58202     0.51590     0.89816     0.00000     0.00000     0.00000
    17.00000     0.62596     0.44281     0.73876     0.00000     0.00000     0.00000
    17.50000     0.42804     0.41269     0.50651     0.00000     0.00000     0.00000
    18.00000     0.48918     0.49139     0.53595     0.00000     0.00000     0.00000
    18.50000     0.39496     0.42787     0.52892     0.00000     0.00000     0.00000
    19.00000     0.35692     0.40011     0.32414     0.00000     0.00000     0.00000
    19.50000     0.93401     0.94489     0.88223     0.00000     0.00000     0.00000
    20.00000     1.06909     0.99172     0.99410     0.00000     0.00000     0.00000
    20.50000     1.30424     1.28774     1.51389     0.00000     0.00000     0.00000
    21.00000     1.22427     1.25475     1.33577     0.00000     0.00000     0.00000
    21.50000     1.24536     1.31306     1.48405     0.00000     0.00000     0.00000
    22.00000     1.17878     1.66996     1.69784     0.00000     0.00000     0.00000
    22.50000     1.52825     1.70758     1.65287     0.00000     0.00000     0.00000
    23.00000     1.55402     1.71606     1.75138     0.00000     0.00000     0.00000
    23.50000     2.00005     2.13216     1.86489     0.00000     0.00000     0.00000
    24.00000     2.19737     2.11216     2.04512     0.00000     0.00000     0.00000
```

Every transition under 30 eV was moved up by the 0.679 eV that brings the gap to HSE06's, with its dipole kept, and ε₁ was found again. That takes the mean static permittivity from 4.47 to 4.16, with principal values from 4.14 to 4.17.

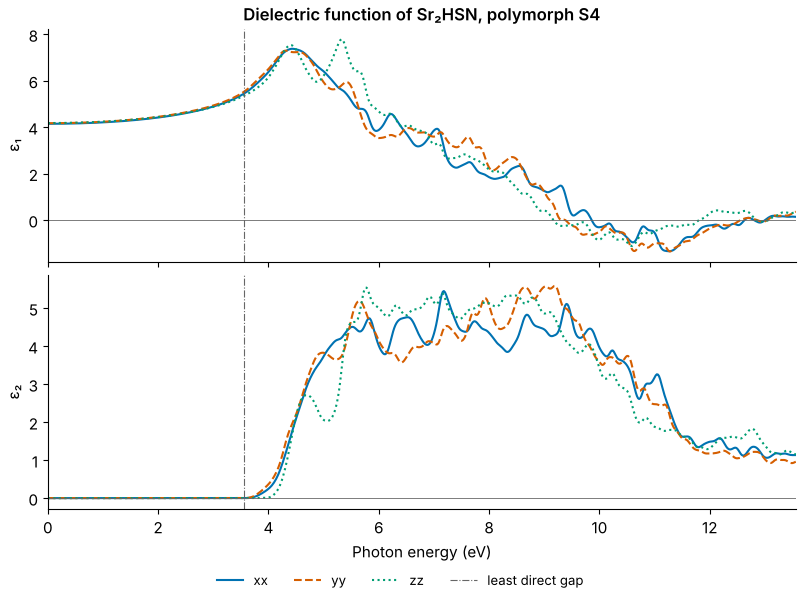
The real (top) and imaginary (bottom) diagonal parts of the dielectric tensor from independent transitions in r²SCAN+rVV10, moved up by 0.68 eV to HSE06's gap, smoothed by 0.05 eV.

The table gives the tensor that results, in the axes above, each value as a mean over 0.02 eV. The complex index is n + ik = √ε, the absorption coefficient is α = 4πk/λ, and the reflectance face on is |(√ε − 1)/(√ε + 1)|². In the table n, k and α are those of the mean of the tensor's diagonal, and R is the mean over its three principal polarisations.

| Energy (eV) | ε₁ xx | ε₁ yy | ε₁ zz | ε₂ xx | ε₂ yy | ε₂ zz | n | k | α (1/µm) | R (%) |
| --- | --- | --- | --- | --- | --- | --- | --- | --- | --- | --- |
| 0.0 | 4.14 | 4.17 | 4.17 | 0.00 | 0.00 | 0.00 | 2.040 | 0.000 | 0.00 | 11.7 |
| 0.5 | 4.16 | 4.18 | 4.19 | 0.00 | 0.00 | 0.00 | 2.044 | 0.000 | 0.00 | 11.8 |
| 1.0 | 4.20 | 4.23 | 4.23 | 0.00 | 0.00 | 0.00 | 2.055 | 0.000 | 0.00 | 11.9 |
| 1.5 | 4.29 | 4.31 | 4.31 | 0.00 | 0.00 | 0.00 | 2.075 | 0.000 | 0.00 | 12.2 |
| 2.0 | 4.41 | 4.44 | 4.43 | 0.00 | 0.00 | 0.00 | 2.105 | 0.000 | 0.00 | 12.7 |
| 2.5 | 4.60 | 4.64 | 4.61 | 0.00 | 0.00 | 0.00 | 2.148 | 0.000 | 0.00 | 13.3 |
| 2.6 | 4.65 | 4.68 | 4.65 | 0.00 | 0.00 | 0.00 | 2.159 | 0.000 | 0.00 | 13.5 |
| 2.7 | 4.70 | 4.74 | 4.70 | 0.00 | 0.00 | 0.00 | 2.171 | 0.000 | 0.00 | 13.6 |
| 2.8 | 4.76 | 4.80 | 4.75 | 0.00 | 0.00 | 0.00 | 2.184 | 0.000 | 0.00 | 13.8 |
| 2.9 | 4.82 | 4.86 | 4.81 | 0.00 | 0.00 | 0.00 | 2.197 | 0.000 | 0.00 | 14.0 |
| 3.0 | 4.89 | 4.93 | 4.87 | 0.00 | 0.00 | 0.00 | 2.212 | 0.000 | 0.00 | 14.2 |
| 3.1 | 4.96 | 5.01 | 4.94 | 0.00 | 0.00 | 0.00 | 2.229 | 0.000 | 0.00 | 14.5 |
| 3.2 | 5.04 | 5.09 | 5.01 | 0.00 | 0.00 | 0.00 | 2.247 | 0.000 | 0.00 | 14.8 |
| 3.3 | 5.14 | 5.19 | 5.09 | 0.00 | 0.00 | 0.00 | 2.267 | 0.000 | 0.00 | 15.0 |
| 3.4 | 5.24 | 5.30 | 5.18 | 0.00 | 0.00 | 0.00 | 2.290 | 0.000 | 0.00 | 15.4 |
| 3.5 | 5.36 | 5.43 | 5.28 | 0.00 | 0.00 | 0.00 | 2.315 | 0.000 | 0.00 | 15.7 |
| 3.6 | 5.51 | 5.59 | 5.40 | 0.00 | 0.00 | 0.00 | 2.345 | 0.000 | 0.00 | 16.2 |
| 3.7 | 5.69 | 5.80 | 5.54 | 0.01 | 0.02 | 0.00 | 2.382 | 0.003 | 0.09 | 16.7 |
| 3.8 | 5.90 | 6.03 | 5.69 | 0.06 | 0.11 | 0.00 | 2.424 | 0.012 | 0.45 | 17.3 |
| 3.9 | 6.12 | 6.26 | 5.88 | 0.14 | 0.22 | 0.01 | 2.467 | 0.025 | 0.99 | 17.9 |
| 4.0 | 6.37 | 6.49 | 6.13 | 0.24 | 0.36 | 0.01 | 2.516 | 0.040 | 1.63 | 18.6 |
| 4.1 | 6.68 | 6.79 | 6.50 | 0.40 | 0.55 | 0.09 | 2.581 | 0.067 | 2.77 | 19.5 |
| 4.2 | 7.02 | 7.10 | 6.92 | 0.68 | 0.86 | 0.26 | 2.650 | 0.113 | 4.81 | 20.5 |
| 4.3 | 7.27 | 7.36 | 7.36 | 1.12 | 1.42 | 0.74 | 2.715 | 0.202 | 8.79 | 21.6 |
| 4.4 | 7.39 | 7.23 | 7.62 | 1.59 | 1.85 | 1.41 | 2.739 | 0.295 | 13.16 | 22.1 |
| 4.5 | 7.35 | 7.22 | 7.38 | 2.09 | 2.19 | 2.18 | 2.734 | 0.394 | 17.95 | 22.4 |
| 4.6 | 7.29 | 7.25 | 6.89 | 2.54 | 2.64 | 2.64 | 2.716 | 0.480 | 22.37 | 22.6 |
| 4.7 | 7.10 | 7.05 | 6.40 | 2.98 | 3.14 | 2.73 | 2.674 | 0.551 | 26.25 | 22.5 |
| 4.8 | 6.84 | 6.78 | 6.04 | 3.28 | 3.52 | 2.64 | 2.629 | 0.598 | 29.09 | 22.2 |
| 4.9 | 6.57 | 6.30 | 5.90 | 3.50 | 3.80 | 2.27 | 2.577 | 0.619 | 30.73 | 21.8 |
| 5.0 | 6.43 | 5.91 | 6.21 | 3.73 | 3.84 | 2.03 | 2.564 | 0.624 | 31.62 | 21.8 |
| 5.1 | 6.15 | 5.65 | 6.59 | 3.96 | 3.76 | 2.00 | 2.556 | 0.634 | 32.76 | 21.9 |
| 5.2 | 5.90 | 5.62 | 7.16 | 4.14 | 3.63 | 2.22 | 2.577 | 0.646 | 34.04 | 22.3 |
| 5.3 | 5.61 | 5.70 | 7.82 | 4.13 | 3.67 | 2.89 | 2.615 | 0.681 | 36.58 | 22.9 |
| 5.4 | 5.45 | 5.99 | 7.32 | 4.36 | 3.98 | 4.37 | 2.628 | 0.806 | 44.13 | 23.9 |
| 5.5 | 5.16 | 5.80 | 6.66 | 4.53 | 4.74 | 4.64 | 2.584 | 0.897 | 50.02 | 24.3 |
| 5.6 | 4.78 | 5.07 | 6.31 | 4.41 | 5.19 | 4.53 | 2.504 | 0.941 | 53.39 | 24.0 |
| 5.7 | 4.82 | 4.25 | 6.53 | 4.37 | 5.20 | 5.35 | 2.490 | 0.999 | 57.72 | 24.5 |
| 5.8 | 4.70 | 3.78 | 5.09 | 4.81 | 4.75 | 5.74 | 2.381 | 1.071 | 62.95 | 24.3 |
| 5.9 | 3.78 | 3.78 | 4.91 | 4.46 | 4.42 | 5.04 | 2.278 | 1.018 | 60.85 | 22.7 |
| 6.0 | 3.86 | 3.52 | 4.66 | 3.93 | 4.09 | 5.00 | 2.228 | 0.973 | 59.20 | 21.5 |
| 6.1 | 4.10 | 3.52 | 4.47 | 3.71 | 3.89 | 4.80 | 2.214 | 0.933 | 57.70 | 20.9 |
| 6.2 | 4.66 | 3.68 | 4.62 | 4.01 | 3.78 | 4.75 | 2.273 | 0.920 | 57.80 | 21.3 |
| 6.3 | 4.38 | 3.54 | 4.42 | 4.60 | 3.89 | 5.19 | 2.265 | 1.007 | 64.29 | 22.3 |
| 6.4 | 4.01 | 3.72 | 3.97 | 4.73 | 3.48 | 4.92 | 2.210 | 0.991 | 64.26 | 21.6 |
| 6.5 | 3.76 | 4.01 | 4.03 | 4.76 | 3.74 | 4.72 | 2.218 | 0.993 | 65.44 | 21.8 |
| 6.6 | 3.32 | 4.00 | 4.00 | 4.72 | 3.96 | 4.94 | 2.200 | 1.032 | 69.06 | 22.2 |
| 6.7 | 3.06 | 3.74 | 3.83 | 4.34 | 3.92 | 4.95 | 2.144 | 1.027 | 69.75 | 21.6 |
| 6.8 | 3.15 | 3.71 | 3.68 | 4.07 | 3.98 | 4.95 | 2.132 | 1.017 | 70.09 | 21.3 |
| 6.9 | 3.50 | 3.57 | 3.62 | 3.98 | 4.18 | 5.36 | 2.158 | 1.045 | 73.05 | 21.9 |
| 7.0 | 3.90 | 3.61 | 3.16 | 4.28 | 4.15 | 5.11 | 2.157 | 1.047 | 74.26 | 22.1 |
| 7.1 | 4.11 | 3.93 | 3.52 | 4.88 | 3.93 | 5.09 | 2.223 | 1.043 | 75.02 | 22.5 |
| 7.2 | 2.76 | 3.60 | 2.46 | 5.44 | 4.37 | 5.24 | 2.093 | 1.198 | 87.46 | 24.1 |
| 7.3 | 2.36 | 3.26 | 2.81 | 5.00 | 4.47 | 4.94 | 2.046 | 1.173 | 86.82 | 23.3 |
| 7.4 | 2.20 | 3.17 | 2.69 | 4.65 | 4.41 | 4.80 | 2.004 | 1.153 | 86.46 | 22.7 |
| 7.5 | 2.40 | 3.31 | 2.84 | 4.40 | 4.05 | 4.70 | 2.009 | 1.091 | 82.93 | 21.7 |
| 7.6 | 2.45 | 3.58 | 2.85 | 4.30 | 4.28 | 4.97 | 2.045 | 1.105 | 85.09 | 22.2 |
| 7.7 | 2.46 | 3.13 | 2.61 | 4.80 | 5.20 | 5.00 | 2.054 | 1.218 | 95.05 | 24.0 |
| 7.8 | 2.03 | 3.16 | 2.58 | 4.61 | 4.75 | 5.07 | 2.006 | 1.198 | 94.72 | 23.5 |
| 7.9 | 2.02 | 2.98 | 2.39 | 4.41 | 5.34 | 5.11 | 1.999 | 1.238 | 99.16 | 24.1 |
| 8.0 | 1.83 | 2.16 | 2.12 | 4.30 | 5.08 | 5.10 | 1.907 | 1.265 | 102.56 | 24.1 |
| 8.1 | 1.75 | 2.13 | 2.05 | 4.16 | 4.54 | 5.04 | 1.867 | 1.227 | 100.74 | 23.2 |
| 8.2 | 1.84 | 2.37 | 2.11 | 4.00 | 4.37 | 5.07 | 1.879 | 1.193 | 99.12 | 22.6 |
| 8.3 | 1.88 | 2.48 | 1.91 | 3.82 | 4.45 | 5.42 | 1.885 | 1.210 | 101.83 | 22.9 |
| 8.4 | 2.23 | 2.76 | 1.63 | 3.94 | 4.73 | 5.31 | 1.918 | 1.215 | 103.43 | 23.3 |
| 8.5 | 2.27 | 2.69 | 1.39 | 4.10 | 5.16 | 5.34 | 1.927 | 1.263 | 108.83 | 24.3 |
| 8.6 | 2.34 | 2.15 | 1.06 | 4.63 | 5.65 | 5.19 | 1.914 | 1.347 | 117.42 | 25.9 |
| 8.7 | 1.75 | 1.76 | 1.20 | 4.83 | 5.56 | 5.07 | 1.866 | 1.382 | 121.85 | 26.3 |
| 8.8 | 1.47 | 1.50 | 0.76 | 4.54 | 5.12 | 5.27 | 1.785 | 1.394 | 124.31 | 26.4 |
| 8.9 | 1.38 | 1.61 | 0.29 | 4.50 | 5.38 | 5.13 | 1.763 | 1.419 | 128.04 | 27.1 |
| 9.0 | 1.31 | 1.28 | 0.42 | 4.44 | 5.57 | 4.80 | 1.738 | 1.420 | 129.54 | 27.0 |
| 9.1 | 1.21 | 0.84 | 0.28 | 4.18 | 5.42 | 4.92 | 1.685 | 1.437 | 132.50 | 27.3 |
| 9.2 | 1.29 | 0.53 | -0.11 | 4.32 | 5.82 | 4.74 | 1.667 | 1.487 | 138.62 | 28.6 |
| 9.3 | 1.61 | -0.18 | -0.30 | 4.48 | 5.19 | 4.32 | 1.590 | 1.467 | 138.23 | 28.8 |
| 9.4 | 0.80 | -0.07 | -0.28 | 5.17 | 5.20 | 4.08 | 1.576 | 1.527 | 145.52 | 30.0 |
| 9.5 | -0.02 | -0.42 | -0.22 | 4.79 | 4.72 | 4.06 | 1.468 | 1.541 | 148.42 | 30.7 |
| 9.6 | 0.33 | -0.27 | -0.20 | 4.20 | 4.70 | 3.79 | 1.446 | 1.462 | 142.27 | 28.8 |
| 9.7 | 0.49 | -0.71 | -0.07 | 4.17 | 4.20 | 3.86 | 1.411 | 1.445 | 142.04 | 28.8 |
| 9.8 | 0.30 | -0.60 | -0.26 | 4.50 | 3.99 | 4.19 | 1.422 | 1.486 | 147.61 | 29.8 |
| 9.9 | -0.24 | -0.65 | -0.69 | 4.48 | 3.67 | 3.87 | 1.325 | 1.512 | 151.74 | 31.3 |
| 10.0 | -0.30 | -0.44 | -0.93 | 3.94 | 3.61 | 3.40 | 1.252 | 1.457 | 147.71 | 30.6 |
| 10.1 | -0.26 | -0.05 | -0.60 | 3.82 | 3.47 | 3.22 | 1.267 | 1.382 | 141.50 | 28.2 |
| 10.2 | 0.09 | -0.35 | -0.36 | 3.90 | 3.62 | 3.32 | 1.307 | 1.383 | 143.01 | 27.9 |
| 10.3 | -0.64 | -0.69 | -0.97 | 3.49 | 3.59 | 3.08 | 1.164 | 1.457 | 152.07 | 31.7 |
| 10.4 | -0.55 | -0.51 | -0.78 | 3.59 | 3.54 | 2.93 | 1.183 | 1.418 | 149.52 | 30.3 |
| 10.5 | -0.77 | -0.69 | -0.89 | 3.49 | 3.79 | 2.91 | 1.163 | 1.461 | 155.45 | 31.9 |
| 10.6 | -1.11 | -1.42 | -1.21 | 3.40 | 3.52 | 2.40 | 1.024 | 1.515 | 162.74 | 36.2 |
| 10.7 | -0.75 | -1.22 | -0.83 | 2.51 | 2.70 | 1.97 | 0.905 | 1.324 | 143.56 | 32.8 |
| 10.8 | 0.01 | -0.88 | -0.37 | 3.02 | 3.04 | 2.07 | 1.079 | 1.255 | 137.42 | 27.0 |
| 10.9 | -0.46 | -1.17 | -0.65 | 2.92 | 2.45 | 1.99 | 0.951 | 1.290 | 142.56 | 30.9 |
| 11.0 | -0.39 | -0.89 | -0.46 | 3.07 | 2.45 | 1.83 | 0.985 | 1.245 | 138.82 | 28.6 |
| 11.1 | -1.26 | -1.00 | -0.43 | 3.24 | 2.41 | 1.83 | 0.936 | 1.332 | 149.88 | 31.8 |
| 11.2 | -1.27 | -0.89 | -0.23 | 2.63 | 2.70 | 1.77 | 0.922 | 1.284 | 145.72 | 30.4 |
| 11.3 | -1.32 | -1.40 | -0.23 | 2.20 | 1.98 | 1.81 | 0.789 | 1.267 | 145.07 | 34.0 |
| 11.4 | -1.13 | -1.13 | -0.28 | 1.81 | 1.81 | 1.85 | 0.762 | 1.194 | 138.01 | 32.9 |
| 11.5 | -0.83 | -0.99 | -0.23 | 1.56 | 1.48 | 1.60 | 0.710 | 1.089 | 126.90 | 31.2 |
| 11.6 | -0.68 | -0.96 | -0.19 | 1.60 | 1.53 | 1.61 | 0.737 | 1.074 | 126.23 | 29.6 |
| 11.7 | -0.78 | -0.81 | -0.26 | 1.49 | 1.30 | 1.41 | 0.677 | 1.036 | 122.88 | 30.5 |
| 11.8 | -0.42 | -0.59 | 0.03 | 1.31 | 1.28 | 1.36 | 0.718 | 0.917 | 109.65 | 24.7 |
| 11.9 | -0.25 | -0.52 | 0.08 | 1.46 | 1.14 | 1.30 | 0.738 | 0.880 | 106.17 | 22.9 |
| 12.0 | -0.18 | -0.38 | 0.32 | 1.60 | 1.19 | 1.29 | 0.801 | 0.849 | 103.23 | 19.9 |
| 12.1 | -0.16 | -0.27 | 0.42 | 1.47 | 1.21 | 1.46 | 0.830 | 0.831 | 101.92 | 18.8 |
| 12.2 | -0.31 | -0.18 | 0.41 | 1.68 | 1.25 | 1.62 | 0.863 | 0.879 | 108.73 | 19.4 |
| 12.3 | -0.39 | -0.31 | 0.29 | 1.33 | 1.35 | 1.59 | 0.803 | 0.886 | 110.44 | 21.4 |
| 12.4 | -0.17 | -0.27 | 0.32 | 1.28 | 1.23 | 1.69 | 0.826 | 0.849 | 106.73 | 19.7 |
| 12.5 | -0.29 | -0.03 | 0.27 | 1.49 | 1.03 | 1.61 | 0.824 | 0.834 | 105.64 | 18.7 |
| 12.6 | -0.07 | 0.06 | 0.44 | 1.05 | 1.05 | 1.56 | 0.828 | 0.735 | 93.91 | 15.7 |
| 12.7 | 0.15 | 0.11 | 0.39 | 1.27 | 1.17 | 1.79 | 0.907 | 0.778 | 100.09 | 14.9 |
| 12.8 | -0.03 | 0.02 | 0.10 | 1.34 | 1.22 | 1.84 | 0.865 | 0.848 | 110.04 | 17.8 |
| 12.9 | -0.17 | -0.04 | -0.10 | 1.27 | 1.28 | 1.50 | 0.791 | 0.853 | 111.49 | 19.6 |
| 13.0 | 0.00 | -0.07 | -0.04 | 1.03 | 1.00 | 1.40 | 0.744 | 0.768 | 101.21 | 18.2 |
| 13.1 | 0.16 | 0.06 | 0.02 | 1.06 | 0.89 | 1.17 | 0.749 | 0.693 | 92.04 | 15.4 |
| 13.2 | 0.14 | 0.12 | 0.09 | 1.23 | 1.16 | 1.30 | 0.822 | 0.749 | 100.23 | 15.3 |
| 13.3 | 0.18 | 0.19 | 0.35 | 1.11 | 0.98 | 1.12 | 0.820 | 0.655 | 88.25 | 12.4 |
| 13.4 | 0.11 | 0.14 | 0.32 | 1.17 | 1.00 | 1.28 | 0.824 | 0.697 | 94.71 | 13.8 |
| 13.5 | 0.17 | 0.30 | 0.29 | 1.13 | 0.87 | 1.16 | 0.817 | 0.645 | 88.22 | 12.1 |
| 14.0 | 0.35 | 0.27 | 0.22 | 1.35 | 0.97 | 1.30 | 0.871 | 0.692 | 98.26 | 12.5 |
| 14.5 | 0.17 | 0.40 | 0.57 | 0.97 | 0.95 | 1.25 | 0.866 | 0.609 | 89.48 | 10.5 |
| 15.0 | 0.20 | 0.49 | 0.47 | 0.80 | 0.85 | 1.10 | 0.831 | 0.552 | 83.93 | 9.5 |
| 15.5 | 0.55 | 0.53 | 0.39 | 0.69 | 0.92 | 0.90 | 0.855 | 0.488 | 76.69 | 7.1 |
| 16.0 | 0.52 | 0.50 | 0.34 | 0.74 | 0.84 | 0.92 | 0.837 | 0.498 | 80.72 | 7.6 |
| 16.5 | 0.54 | 0.62 | 0.54 | 0.81 | 0.71 | 0.83 | 0.875 | 0.448 | 74.96 | 5.8 |
| 17.0 | 0.69 | 0.52 | 0.82 | 0.61 | 0.65 | 0.78 | 0.906 | 0.376 | 64.85 | 4.2 |
| 17.5 | 0.73 | 0.64 | 0.64 | 0.62 | 0.45 | 0.77 | 0.888 | 0.344 | 61.04 | 3.6 |
| 18.0 | 0.76 | 0.82 | 0.55 | 0.47 | 0.45 | 0.57 | 0.888 | 0.279 | 50.96 | 2.7 |
| 18.5 | 1.02 | 1.07 | 0.83 | 0.67 | 0.54 | 0.56 | 1.026 | 0.287 | 53.79 | 2.1 |
| 19.0 | 0.99 | 1.00 | 0.92 | 0.48 | 0.47 | 0.55 | 1.015 | 0.246 | 47.33 | 1.5 |
| 19.5 | 1.29 | 1.32 | 1.11 | 0.31 | 0.36 | 0.35 | 1.123 | 0.152 | 30.08 | 0.9 |
| 20.0 | 1.70 | 1.67 | 1.58 | 0.71 | 0.72 | 0.84 | 1.316 | 0.287 | 58.08 | 3.4 |
| 20.5 | 1.45 | 1.46 | 1.47 | 1.04 | 1.02 | 0.95 | 1.271 | 0.393 | 81.72 | 4.3 |
| 21.0 | 1.48 | 1.54 | 1.63 | 1.15 | 1.21 | 1.50 | 1.335 | 0.482 | 102.51 | 6.0 |
| 21.5 | 1.12 | 1.23 | 1.09 | 1.42 | 1.52 | 1.56 | 1.232 | 0.609 | 132.63 | 7.9 |
| 22.0 | 1.15 | 1.28 | 1.19 | 1.05 | 1.30 | 1.40 | 1.213 | 0.516 | 114.95 | 6.0 |
| 22.5 | 1.28 | 1.30 | 1.22 | 1.08 | 1.41 | 1.38 | 1.241 | 0.521 | 118.73 | 6.2 |
| 23.0 | 1.32 | 1.16 | 0.92 | 1.47 | 1.56 | 1.59 | 1.234 | 0.625 | 145.68 | 8.4 |
| 23.5 | 1.11 | 1.08 | 0.86 | 1.58 | 1.75 | 1.82 | 1.227 | 0.699 | 166.59 | 10.0 |
| 24.0 | 1.09 | 0.79 | 0.43 | 1.70 | 2.15 | 1.85 | 1.187 | 0.799 | 194.34 | 12.7 |
| 24.5 | 0.47 | 0.28 | 0.20 | 2.14 | 1.96 | 1.82 | 1.077 | 0.917 | 227.69 | 16.5 |
| 25.0 | -0.03 | -0.20 | -0.22 | 2.16 | 1.89 | 1.60 | 0.932 | 1.010 | 256.02 | 21.8 |

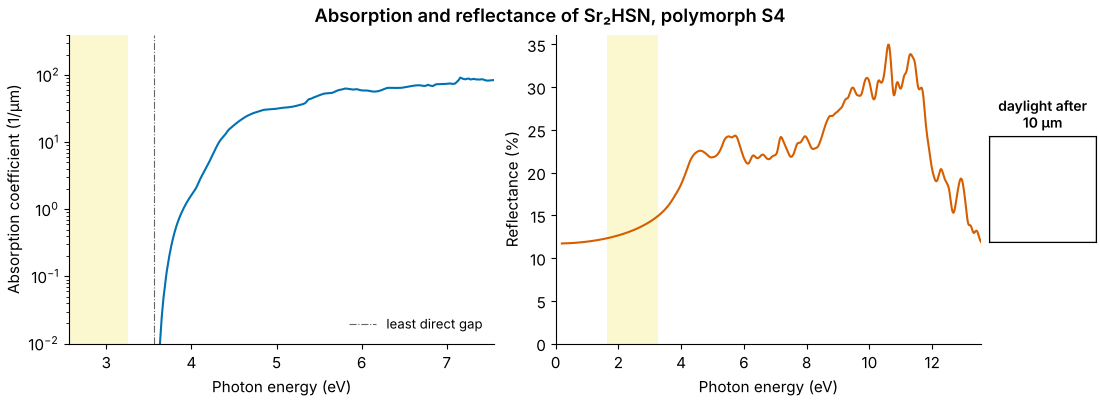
The absorption coefficient of the mean permittivity (left), and the reflectance face on as a mean over polarisations, smoothed by 0.05 eV (middle), moved up by 0.68 eV to HSE06's gap. Yellow marks the visible range. The square is the colour of daylight after 10 µm of the crystal, with no loss to reflection.

Daylight that has passed 10 µm of the crystal has the CIELAB coordinates L* 100, a* 0, b* 0, which is colourless. With no shift it has L* 100, a* -1, b* 1, which is colourless. Daylight and the eye are the CIE's standards, D65 and the observer of 1931. Excitons, which are left out, absorb below the gap, and so could colour it.

These are the most prominent peaks of the mean ε₂ between bands below 14 eV, after smoothing by 0.1 eV. The shares are those of the transitions within 0.25 eV of each, by the shells on which they start and end.

| Energy (eV) | ε₂ | Largest shares |
| --- | --- | --- |
| 5.74 | 4.90 | N p → Sr d 33%, S p → Sr d 23% and Sr d → Sr d 8% |
| 8.70 | 5.10 | N p → Sr d 34%, S p → Sr d 25% and Sr d → Sr d 9% |

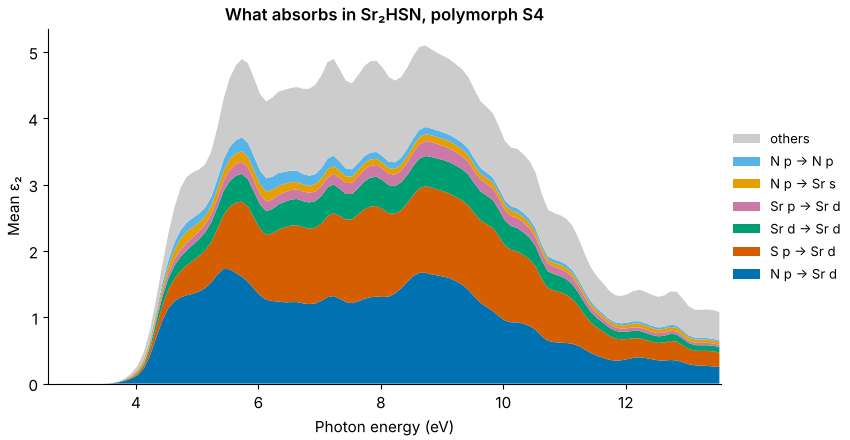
The mean ε₂, moved up by 0.68 eV to HSE06's gap, smoothed by 0.1 eV and split by the shells on which its transitions start and end. The shares are those at the coarser mesh's points, by the states' weights in the atoms' spheres.

#### Energy loss and films

A fast electron loses energy in proportion to −Im(1/ε), which peaks at a plasmon, where ε₁ passes through zero. A peak at which ε₁ stays far from zero comes from transitions between bands, and the main plasmon can lie above the range shown. Local fields, which are left out, move such peaks, and transitions above 30 eV count here only by their static part.

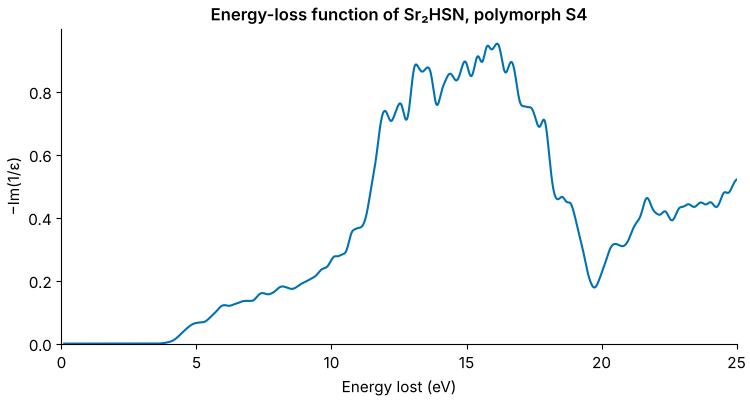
The loss function of the mean permittivity, as fast electrons would see it at small angles, moved up by 0.68 eV to HSE06's gap, smoothed by 0.1 eV.

| Peak (eV) | −Im(1/ε) | ε₁ there | ε₂ there |
| --- | --- | --- | --- |
| 13.14 | 0.89 | 0.21 | 1.02 |
| 16.14 | 0.95 | 0.46 | 0.79 |

A free-standing film of thickness d passes the share |(1 − r²) e^(iδ) / (1 − r² e^(2iδ))|² of the light, with r = (√ε − 1)/(√ε + 1) and δ = 2π √ε d/λ. The table gives it in %, for the mean permittivity.

| Wavelength (nm) | 50 nm | 200 nm | 1000 nm |
| --- | --- | --- | --- |
| 193 | 3.0 | 0.0 | 0.0 |
| 248 | 14.4 | 0.1 | 0.0 |
| 355 | 58.9 | 55.9 | 99.1 |
| 405 | 56.6 | 79.4 | 99.5 |
| 486 | 59.1 | 76.6 | 89.0 |
| 589 | 64.6 | 60.8 | 84.8 |
| 656 | 68.2 | 72.1 | 63.1 |
| 1064 | 83.2 | 79.2 | 91.4 |
| 1550 | 91.0 | 62.3 | 67.0 |
| 2500 | 96.2 | 69.3 | 66.6 |

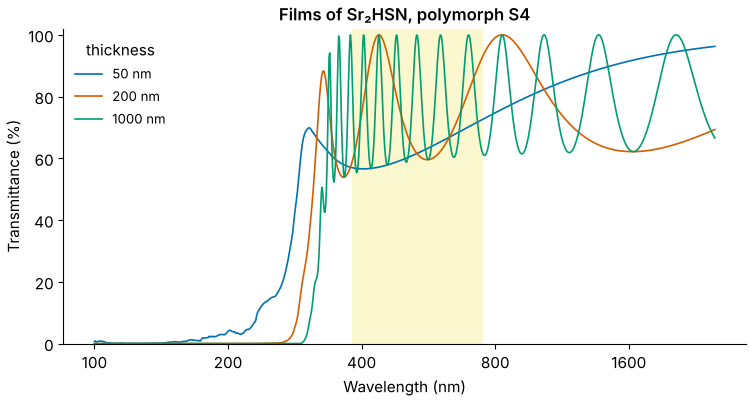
The transmittance of free-standing films of fine grains, with their interference fringes, moved up by 0.68 eV to HSE06's gap. Yellow marks the visible range.

#### Refractive index

Under the gap the principal indices are the roots of the tensor's eigenvalues, and the birefringence is the greatest less the least. The lattice's part, which lowers the index in the infrared, is left out.

| Wavelength (nm) | Least | Middle | Greatest | Mean | Birefringence |
| --- | --- | --- | --- | --- | --- |
| 405 | 2.216 | 2.221 | 2.231 | 2.222 | 0.015 |
| 486 | 2.151 | 2.152 | 2.159 | 2.154 | 0.008 |
| 589 | 2.109 | 2.113 | 2.116 | 2.112 | 0.007 |
| 656 | 2.093 | 2.098 | 2.100 | 2.097 | 0.007 |
| 1064 | 2.056 | 2.062 | 2.063 | 2.060 | 0.007 |
| 1550 | 2.045 | 2.051 | 2.052 | 2.050 | 0.007 |
| 2500 | 2.039 | 2.045 | 2.047 | 2.044 | 0.008 |
| 5000 | 2.036 | 2.042 | 2.044 | 2.041 | 0.008 |

The Abbe number is (n₅₈₉ − 1)/(n₄₈₆ − n₆₅₆) = 1.1125/0.05672 = 20. Infrared phonons and excitons, which are missing, would both lower it.

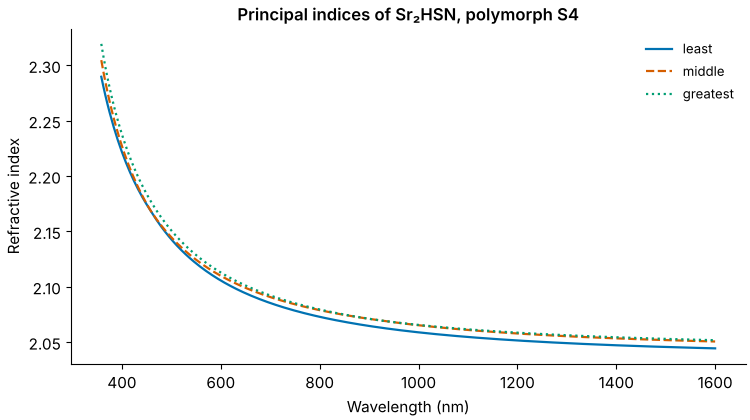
The three principal refractive indices where the crystal doesn't absorb by direct transitions, moved up by 0.68 eV to HSE06's gap. The lattice's part is left out.

Up to 2.67 eV the mean permittivity fits Sellmeier's form n² = 2.2344 + 1.9279 λ²/(λ² − 0.04679), with λ in µm, and misses by 1.7e-04 as a root mean square. From it come the group index, n − λ dn/dλ, and the dispersion of the group velocity, λ³/(2πc²) d²n/dλ². The lattice's part, which turns the dispersion negative in the infrared, is left out.

| Wavelength (nm) | Index | Group index | Dispersion (fs²/mm) |
| --- | --- | --- | --- |
| 486 | 2.154 | 2.429 | 916 |
| 589 | 2.113 | 2.277 | 608 |
| 656 | 2.097 | 2.223 | 501 |
| 1064 | 2.060 | 2.103 | 250 |
| 1550 | 2.050 | 2.069 | 161 |
| 2500 | 2.044 | 2.051 | 96 |

#### Excitons

The band structure's run gave the edges' curvatures along x, y and z, as inverse masses in units of the free electron's: 2.950, 0.703, 0.241 for holes and 3.013, 2.940, 0.787 for electrons. Their means are 1.298 and 2.247, so the reduced mass is μ = 1/(1.298 + 2.247) = 0.282. With the electronic permittivity ε = 4.16, the hydrogen model binds an exciton by 13.606 eV × μ/ε² = 222 meV, at a radius of 0.529 Å × ε/μ = 7.8 Å. That radius is under 8 Å, the least at which the model is trusted here, so the number only says that the exciton is tightly bound.

#### As a solar absorber

A film of thickness d with a mirror behind it absorbs the share 1 − exp(−2αd) of each energy in the standard spectrum AM1.5G (ASTM G173, 1000 W/m²), which gives its short-circuit current J. Its dark current is taken as the emission of a perfect absorber with its gap of 3.5606 eV, without spin–orbit coupling, at 300 K: J₀ = 2πq (kT)³ (x² + 2x + 2) exp(−x)/(h³c²) = 8.05e-54 mA/cm², with q the electron's charge and x the gap over kT. So a weak edge lowers the current, and isn't allowed to raise the open-circuit voltage, V = kT ln(J/J₀ + 1)/q. The efficiency is the greatest power on the diode's curve, J × V × the fill factor, over the sunlight's. All the sunlight above the gap would give 0.3 mA/cm² and 1.0%, which is Shockley and Queisser's limit. Defects, reflection and transport are left out.

| Thickness (nm) | J (mA/cm²) | Share of the light above the gap (%) | V (V) | Fill factor | Efficiency (%) |
| --- | --- | --- | --- | --- | --- |
| 50 | 0.01 | 3 | 3.041 | 0.951 | 0.0 |
| 100 | 0.02 | 5 | 3.058 | 0.952 | 0.1 |
| 200 | 0.03 | 10 | 3.074 | 0.952 | 0.1 |
| 500 | 0.07 | 20 | 3.092 | 0.952 | 0.2 |
| 1000 | 0.11 | 31 | 3.103 | 0.952 | 0.3 |
| 2000 | 0.15 | 43 | 3.111 | 0.952 | 0.4 |
| 5000 | 0.19 | 56 | 3.118 | 0.952 | 0.6 |

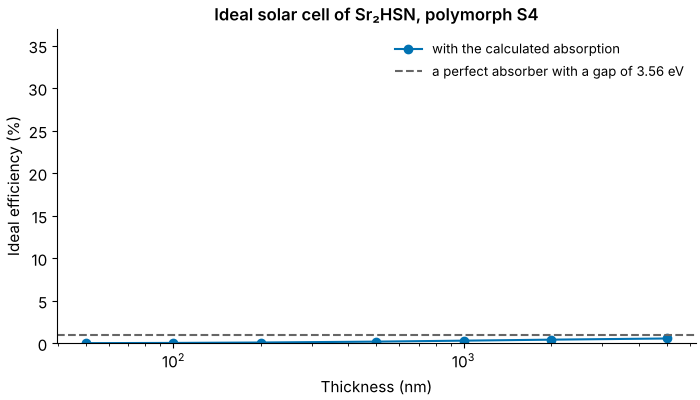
An ideal solar cell's efficiency against the film's thickness, with two passes of the light and a perfect absorber's dark current.

#### Error bars

Each value was found again from the coarser mesh's spectrum, and with the gap raised by its own error bar. Its error bar is the root of the sum of the two changes' squares. That covers the sampling of the Brillouin zone alone. The last column has each value with r²SCAN+rVV10's own gap, and so shows how much it hangs on the functional. Neither covers excitons, local fields or the lattice's motion.

|  | Finer mesh | Coarser mesh | Gap raised by its error bar | ± | With no shift |
| --- | --- | --- | --- | --- | --- |
| Mean electronic permittivity after the shift | 4.162 | 4.168 | 4.160 | 0.006 | 4.465 |
| Least principal permittivity | 4.143 | 4.162 | 4.141 | 0.019 | 4.447 |
| Greatest principal permittivity | 4.175 | 4.172 | 4.173 | 0.004 | 4.475 |
| Mean index at 589 nm | 2.1125 | 2.1133 | 2.1119 | 0.0010 | 2.2185 |
| Birefringence at 589 nm without local fields | 0.0073 | 0.0036 | 0.0073 | 0.0037 | 0.0100 |
| Abbe number | 19.6 | 19.9 | 19.7 | 0.3 | 13.4 |
| Energy at which absorption first reaches 1 per µm (eV) | 3.902 | 3.944 | 3.907 | 0.042 | 3.259 |
| Absorption 0.5 eV above the least direct gap (1/µm) | 2.15 | 1.70 | 2.16 | 0.45 | 1.77 |
| Absorption 1 eV above the least direct gap (1/µm) | 20.64 | 17.57 | 20.66 | 3.07 | 17.44 |
| Ideal solar efficiency of a 500 nm film (%) | 0.21 | 0.17 | 0.20 | 0.04 | 2.56 |
| Ideal solar efficiency of a 2 µm film (%) | 0.44 | 0.38 | 0.43 | 0.06 | 3.62 |
| Solar limit of a perfect absorber with the same gap (%) | 1.03 | 1.03 | 1.02 | 0.02 | 6.04 |
| Reflectance at 589 nm (%) | 12.78 | 12.79 | 12.77 | 0.01 | 14.33 |

The error bar of HSE06's gaps is the 0.0046 eV between its two meshes, and covers the mesh alone.

#### Limits

The shift rests on HSE06. Another hybrid can give another gap, which the error bars don't cover.

The exciton's radius is too small for the hydrogen model, so its binding is only a rough size.

Local fields differ between the axes, so they can change the birefringence by far more than its error bar here. A self-consistent response to a field includes them, and this spectrum doesn't.



Further known sources of error: the limited number of empty bands; a numerical error that none of the above covers.

## The gap against temperature of Sr2HSN in polymorph S4

Structure: S4 (Pmn21), 10 atoms

Atoms move even at 0 K, and that moves the band edges. The shift is found here by freezing the motion. In a supercell every phonon is given its root mean square amplitude at a temperature, with a random sign, and DFT gives the levels of that one arrangement. Each pattern of signs is calculated forward and reversed, which cancels every term that is odd in the displacements, and several patterns show how much is left of the cross terms between modes. The same signs serve at every temperature. Freezing the atoms is sound between levels that lie far more than a phonon's energy apart, and is rough for closer ones.

The levels are from VASP with r²SCAN+rVV10 at a cutoff of 500 eV. The density is summed at the one wave vector (¼, ¼, ¼) of the supercell, which can split degenerate levels a little, and the wave vectors of the band edges are added with no weight. The weighted point alone sets the Fermi level, so the occupations that VASP prints at the others mean nothing, and the edges are found by counting bands. Only differences from the same supercell at rest are used. A single edge's shift is measured from the cell's mean electrostatic potential, and only the gap's is free of that reference.

### The supercells and their phonons

A displaced supercell samples only the phonons whose waves fit it, so it should be wide in every direction. Among the multiples of the cell of its size, the roundest was taken, and a smaller one to show how much the size matters.

| Supercell | Atoms | Rows, in the cell's vectors | Lengths (Å) | Volume (Å³) |
| --- | --- | --- | --- | --- |
| Main | 60 | −1 −1 −1; 1 −1 1; −3 0 0 | 10.77, 10.77, 12.04 | 1157 |
| Small | 20 | −1 −1 0; −1 1 0; 0 0 −1 | 7.23, 7.23, 7.99 | 386 |

The phonons come from PET-MAD, a potential learned from r²SCAN, which is the one meant here unless another is named, by displacements of 0.02 Å at DFT's lattice. Its atoms were first relaxed, and moved by at most 0.021 Å. The modes are then laid on DFT's own positions. All of that took 40 s of wall time on 16 virtual x86-64 CPUs, loading included. The main supercell has 177 modes besides the translations, all real. Their frequencies in THz are:

```
1.92 1.92 2.01 2.21 2.21 2.32 2.32 2.33 2.34 2.36 2.36 2.36 2.36 2.49 2.49 2.61
2.80 2.80 2.81 2.81 2.82 2.82 2.97 2.97 3.01 3.02 3.05 3.06 3.07 3.17 3.39 3.40
3.40 3.41 3.41 3.60 3.60 3.67 3.67 3.67 3.68 3.68 3.76 3.76 3.91 3.91 4.09 4.10
4.22 4.22 4.39 4.39 4.42 4.42 4.43 4.43 4.48 4.48 4.48 4.70 4.70 4.75 4.75 4.83
5.02 5.02 5.04 5.04 5.18 5.69 5.75 5.75 5.76 5.76 5.76 5.77 5.77 5.80 5.80 5.84
5.84 5.89 5.93 5.99 6.00 6.55 6.58 6.58 6.59 6.59 6.60 6.61 6.61 6.62 6.62 6.86
6.86 6.89 6.89 6.91 6.91 7.04 7.04 7.25 7.26 7.50 7.56 7.58 7.67 7.89 7.89 7.99
7.99 8.02 8.02 8.24 8.47 8.47 8.65 8.65 9.00 9.00 9.04 9.04 9.12 9.12 9.43 9.45
9.53 9.53 9.55 9.59 10.19 10.22 10.22 10.83 10.83 10.86 10.86 11.47 11.53 15.91 16.10 16.26
16.39 16.92 16.92 17.02 17.02 17.13 17.13 17.13 17.13 17.73 17.73 17.79 17.79 17.97 18.00 18.07
18.18 18.18 18.30 18.30 18.65 98.45 98.47 98.55 98.57 98.57 98.58 98.67 98.67 98.69 98.69 98.77
98.77
```

A mode of angular frequency ω has the mean square amplitude σ² = (ħ/2ω) coth(ħω/2kT), in coordinates weighted by the square root of the mass. Summed over the modes, that gives each element's root mean square displacement along one axis, in pm:

| T (K) | H | N | S | Sr |
| --- | --- | --- | --- | --- |
| 0 | 15.5 | 6.6 | 5.2 | 4.0 |
| 75 | 15.7 | 6.8 | 5.5 | 4.7 |
| 150 | 16.4 | 7.5 | 6.5 | 5.9 |
| 300 | 18.4 | 9.4 | 8.5 | 8.2 |
| 600 | 23.2 | 12.8 | 11.8 | 11.4 |

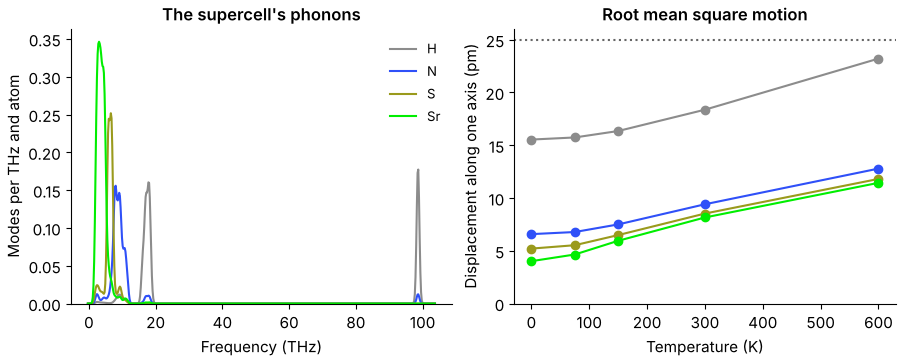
The phonons from which the supercell of 60 atoms is displaced, divided among the elements by their shares of each mode's kinetic energy (left), and each element's harmonic motion (right). Temperatures at which any element passes the dotted line aren't used.

Harmonic motion is taken as a guide only up to 25 pm, and the supercells are displaced as at 0, 300 and 600 K.

### The main supercell, of 60 atoms

At rest its 384 electrons fill 192 bands. VASP's settings, its cycles and its levels round the gap were:

```
ENCUT = 500
EDIFF = 1.8e-05
NBANDS = 246
ISMEAR = 0
SIGMA = 0.02
METAGGA = R2SCAN
LUSE_VDW = True
BPARAM = 11.95
CPARAM = 0.0093
ISYM = -1
```

```
       N       E                     dE             d eps       ncg     rms          rms(c)
DAV:   1    -0.802543137063E+03   -0.80254E+03   -0.12659E+01  1125   0.113E+01    0.511E+01
DAV:   2    -0.802516089454E+03    0.27048E-01   -0.48749E-01  1320   0.196E+00    0.311E+01
DAV:   3    -0.802514171726E+03    0.19177E-02   -0.30493E-01  1290   0.129E+00    0.661E+00
DAV:   4    -0.802505467854E+03    0.87039E-02   -0.53518E-02  1260   0.654E-01    0.293E+00
DAV:   5    -0.802505856336E+03   -0.38848E-03   -0.62441E-03  1425   0.174E-01    0.413E-01
DAV:   6    -0.802505827590E+03    0.28745E-04   -0.37267E-04  1245   0.552E-02    0.779E-02
DAV:   7    -0.802505842688E+03   -0.15097E-04   -0.11393E-04  1170   0.228E-02    0.341E-02
DAV:   8    -0.802505848329E+03   -0.56417E-05   -0.15713E-05   750   0.166E-02    0.328E-02
DAV:   9    -0.802505851808E+03   -0.34792E-05   -0.49682E-06   690   0.116E-02    0.190E-02
DAV:  10    -0.802505852846E+03   -0.10373E-05   -0.12472E-06   690   0.501E-03    0.267E-03
DAV:  11    -0.802505852635E+03    0.21036E-06   -0.50970E-07   690   0.340E-03    0.213E-03
DAV:  12    -0.802505852276E+03    0.35968E-06   -0.33754E-07   690   0.289E-03
   1 F= -.80250585E+03 E0= -.80250585E+03  d E =-.609814E-13
```

```
 k-point     2 :       0.0000    0.0000    0.0000
  band No.  band energies     occupation
    187       2.8103      2.00000
    188       2.8103      2.00000
    189       3.0347      2.00000
    190       3.0987      1.99974
    191       3.1109      1.99476
    192       3.1506      0.99029
    193       6.0356      0.00000
    194       6.4107      0.00000
    195       6.4107      0.00000
    196       6.4684      0.00000
    197       6.7370      0.00000
    198       6.7370      0.00000
```

In the supercell's zone the valence edge lies at Γ, and the conduction edge at Γ. The gap at rest is 6.0356 − 3.1506 = 2.8850 eV, the energy is −802.5059 eV, and the root mean square force 0.022 eV/Å.

Vibrations mix levels that are closer than a phonon's energy, which here reaches 408 meV. So each edge is followed as the mean of a group of levels, cut off at the widest spacing that starts within 100 meV of the edge and ends beyond 35 meV. That is the mean of 3 levels within 0.052 eV for the valence edge, at 3.1201 eV, and one level for the conduction edge, at 6.0356 eV. Their separation at rest is 2.9155 eV, and its change is taken as the gap's shift.

#### Main supercell at 0 K

Pattern 1, forward: 12 cycles, energy −799.9967 eV, root mean square force 1.113 eV/Å.

```
 k-point     2 :       0.0000    0.0000    0.0000
  band No.  band energies     occupation
    187       2.9518      2.00000
    188       2.9935      2.00000
    189       3.0581      2.00000
    190       3.0870      2.00000
    191       3.2303      2.00000
    192       3.2532      2.00000
    193       5.9987      0.00000
    194       6.3377      0.00000
    195       6.3776      0.00000
    196       6.4453      0.00000
    197       6.6230      0.00000
    198       6.6964      0.00000
```

Pattern 1, reversed: 12 cycles, energy −799.9120 eV, root mean square force 0.888 eV/Å.

```
 k-point     2 :       0.0000    0.0000    0.0000
  band No.  band energies     occupation
    187       2.8288      2.00000
    188       2.8620      2.00000
    189       3.0126      2.00000
    190       3.0569      2.00000
    191       3.1252      2.00000
    192       3.1691      2.00000
    193       6.0501      0.00000
    194       6.3340      0.00000
    195       6.3872      0.00000
    196       6.4166      0.00000
    197       6.7296      0.00000
    198       6.8055      0.00000
```

Pattern 2, forward: 12 cycles, energy −799.7090 eV, root mean square force 1.348 eV/Å.

```
 k-point     2 :       0.0000    0.0000    0.0000
  band No.  band energies     occupation
    187       2.8812      2.00000
    188       2.9093      2.00000
    189       3.0594      2.00000
    190       3.1241      2.00000
    191       3.1319      2.00000
    192       3.1904      1.99994
    193       6.0110      0.00000
    194       6.2785      0.00000
    195       6.4073      0.00000
    196       6.4598      0.00000
    197       6.6933      0.00000
    198       6.7374      0.00000
```

Pattern 2, reversed: 12 cycles, energy −799.9874 eV, root mean square force 0.790 eV/Å.

```
 k-point     2 :       0.0000    0.0000    0.0000
  band No.  band energies     occupation
    187       2.8947      2.00000
    188       2.9451      2.00000
    189       3.0773      2.00000
    190       3.1218      2.00000
    191       3.1673      2.00000
    192       3.1839      2.00000
    193       6.0407      0.00000
    194       6.3015      0.00000
    195       6.3459      0.00000
    196       6.4256      0.00000
    197       6.7051      0.00000
    198       6.7654      0.00000
```

Pattern 3, forward: 12 cycles, energy −799.7391 eV, root mean square force 1.396 eV/Å.

```
 k-point     2 :       0.0000    0.0000    0.0000
  band No.  band energies     occupation
    187       2.8688      2.00000
    188       2.8986      2.00000
    189       3.0616      2.00000
    190       3.0990      2.00000
    191       3.1413      2.00000
    192       3.1720      2.00000
    193       6.0157      0.00000
    194       6.2730      0.00000
    195       6.4136      0.00000
    196       6.4295      0.00000
    197       6.6400      0.00000
    198       6.7488      0.00000
```

Pattern 3, reversed: 12 cycles, energy −799.9556 eV, root mean square force 0.810 eV/Å.

```
 k-point     2 :       0.0000    0.0000    0.0000
  band No.  band energies     occupation
    187       2.8846      2.00000
    188       2.9120      2.00000
    189       3.0529      2.00000
    190       3.1006      2.00000
    191       3.1431      2.00000
    192       3.1757      2.00000
    193       6.0268      0.00000
    194       6.3079      0.00000
    195       6.3365      0.00000
    196       6.4594      0.00000
    197       6.7570      0.00000
    198       6.7958      0.00000
```

| Pattern | Separation, forward (eV) | Reversed (eV) | Their mean (eV) | Less that at rest (meV) | Valence edge's shift (meV) | Conduction edge's shift (meV) |
| --- | --- | --- | --- | --- | --- | --- |
| 1 | 2.8085 | 2.9330 | 2.8708 | −44.8 | +33.6 | −11.2 |
| 2 | 2.8622 | 2.8830 | 2.8726 | −42.9 | +33.2 | −9.7 |
| 3 | 2.8783 | 2.8870 | 2.8826 | −32.9 | +18.6 | −14.3 |

The mean shift of the gap is −40.2 meV, with a standard error of 3.7 meV over the 3 patterns.

#### Main supercell at 300 K

Pattern 1, forward: 12 cycles, energy −798.6254 eV, root mean square force 1.158 eV/Å.

```
 k-point     2 :       0.0000    0.0000    0.0000
  band No.  band energies     occupation
    187       3.0181      2.00000
    188       3.0500      2.00000
    189       3.0689      2.00000
    190       3.0973      2.00000
    191       3.2739      2.00000
    192       3.3124      2.00000
    193       5.9966      0.00000
    194       6.3390      0.00000
    195       6.3668      0.00000
    196       6.3977      0.00000
    197       6.5924      0.00000
    198       6.6633      0.00000
```

Pattern 1, reversed: 12 cycles, energy −798.5802 eV, root mean square force 0.961 eV/Å.

```
 k-point     2 :       0.0000    0.0000    0.0000
  band No.  band energies     occupation
    187       2.8587      2.00000
    188       2.9005      2.00000
    189       3.0121      2.00000
    190       3.0586      2.00000
    191       3.1288      2.00000
    192       3.1894      1.99998
    193       6.0660      0.00000
    194       6.3114      0.00000
    195       6.4032      0.00000
    196       6.4157      0.00000
    197       6.7297      0.00000
    198       6.8131      0.00000
```

Pattern 2, forward: 12 cycles, energy −798.4886 eV, root mean square force 1.361 eV/Å.

```
 k-point     2 :       0.0000    0.0000    0.0000
  band No.  band energies     occupation
    187       2.9181      2.00000
    188       2.9654      2.00000
    189       3.0997      2.00000
    190       3.1410      2.00000
    191       3.1733      2.00000
    192       3.2271      2.00000
    193       6.0117      0.00000
    194       6.2502      0.00000
    195       6.3715      0.00000
    196       6.4457      0.00000
    197       6.6747      0.00000
    198       6.7340      0.00000
```

Pattern 2, reversed: 12 cycles, energy −798.6004 eV, root mean square force 0.882 eV/Å.

```
 k-point     2 :       0.0000    0.0000    0.0000
  band No.  band energies     occupation
    187       2.9378      2.00000
    188       3.0035      2.00000
    189       3.1126      2.00000
    190       3.1520      2.00000
    191       3.1972      2.00000
    192       3.2468      2.00000
    193       6.0523      0.00000
    194       6.2665      0.00000
    195       6.3284      0.00000
    196       6.4301      0.00000
    197       6.7037      0.00000
    198       6.7647      0.00000
```

Pattern 3, forward: 12 cycles, energy −798.6272 eV, root mean square force 1.303 eV/Å.

```
 k-point     2 :       0.0000    0.0000    0.0000
  band No.  band energies     occupation
    187       2.9284      2.00000
    188       2.9563      2.00000
    189       3.0827      2.00000
    190       3.1274      2.00000
    191       3.1512      2.00000
    192       3.2162      2.00000
    193       6.0207      0.00000
    194       6.2159      0.00000
    195       6.3715      0.00000
    196       6.4288      0.00000
    197       6.6051      0.00000
    198       6.7400      0.00000
```

Pattern 3, reversed: 12 cycles, energy −798.5604 eV, root mean square force 0.867 eV/Å.

```
 k-point     2 :       0.0000    0.0000    0.0000
  band No.  band energies     occupation
    187       2.9525      2.00000
    188       2.9747      2.00000
    189       3.0658      2.00000
    190       3.1132      2.00000
    191       3.1850      1.99994
    192       3.2100      1.97533
    193       6.0428      0.00000
    194       6.2814      0.00000
    195       6.3157      0.00000
    196       6.4601      0.00000
    197       6.7787      0.00000
    198       6.8359      0.00000
```

| Pattern | Separation, forward (eV) | Reversed (eV) | Their mean (eV) | Less that at rest (meV) | Valence edge's shift (meV) | Conduction edge's shift (meV) |
| --- | --- | --- | --- | --- | --- | --- |
| 1 | 2.7687 | 2.9404 | 2.8546 | −61.0 | +56.7 | −4.3 |
| 2 | 2.8312 | 2.8536 | 2.8424 | −73.1 | +69.5 | −3.6 |
| 3 | 2.8558 | 2.8734 | 2.8646 | −51.0 | +47.1 | −3.8 |

The mean shift of the gap is −61.7 meV, with a standard error of 6.4 meV over the 3 patterns.

#### Main supercell at 600 K

Pattern 1, forward: 12 cycles, energy −796.1122 eV, root mean square force 1.249 eV/Å.

```
 k-point     2 :       0.0000    0.0000    0.0000
  band No.  band energies     occupation
    187       3.0686      2.00000
    188       3.0855      2.00000
    189       3.1224      2.00000
    190       3.1493      2.00000
    191       3.3324      2.00000
    192       3.4004      1.99983
    193       5.9869      0.00000
    194       6.3045      0.00000
    195       6.3194      0.00000
    196       6.3566      0.00000
    197       6.5479      0.00000
    198       6.6293      0.00000
```

Pattern 1, reversed: 12 cycles, energy −796.0771 eV, root mean square force 1.142 eV/Å.

```
 k-point     2 :       0.0000    0.0000    0.0000
  band No.  band energies     occupation
    187       2.9059      2.00000
    188       2.9510      2.00000
    189       3.0172      2.00000
    190       3.0823      2.00000
    191       3.1467      2.00000
    192       3.2233      1.90064
    193       6.0690      0.00000
    194       6.2328      0.00000
    195       6.3925      0.00000
    196       6.4159      0.00000
    197       6.6912      0.00000
    198       6.8168      0.00000
```

Pattern 2, forward: 12 cycles, energy −796.2818 eV, root mean square force 1.386 eV/Å.

```
 k-point     2 :       0.0000    0.0000    0.0000
  band No.  band energies     occupation
    187       2.9787      2.00000
    188       3.0243      2.00000
    189       3.1478      2.00000
    190       3.1832      2.00000
    191       3.2484      2.00000
    192       3.2892      1.99718
    193       6.0080      0.00000
    194       6.1670      0.00000
    195       6.3202      0.00000
    196       6.4437      0.00000
    197       6.6386      0.00000
    198       6.7061      0.00000
```

Pattern 2, reversed: 12 cycles, energy −796.0899 eV, root mean square force 1.055 eV/Å.

```
 k-point     2 :       0.0000    0.0000    0.0000
  band No.  band energies     occupation
    187       3.0099      2.00000
    188       3.0715      2.00000
    189       3.1529      2.00000
    190       3.1896      2.00000
    191       3.2366      2.00000
    192       3.3415      2.00000
    193       6.0577      0.00000
    194       6.1733      0.00000
    195       6.3000      0.00000
    196       6.4185      0.00000
    197       6.6945      0.00000
    198       6.7494      0.00000
```

Pattern 3, forward: 12 cycles, energy −796.4259 eV, root mean square force 1.283 eV/Å.

```
 k-point     2 :       0.0000    0.0000    0.0000
  band No.  band energies     occupation
    187       2.9931      2.00000
    188       3.0217      2.00000
    189       3.1140      2.00000
    190       3.1583      2.00000
    191       3.1770      2.00000
    192       3.2718      2.00000
    193       6.0223      0.00000
    194       6.1032      0.00000
    195       6.3017      0.00000
    196       6.4285      0.00000
    197       6.5561      0.00000
    198       6.7261      0.00000
```

Pattern 3, reversed: 12 cycles, energy −795.9350 eV, root mean square force 1.036 eV/Å.

```
 k-point     2 :       0.0000    0.0000    0.0000
  band No.  band energies     occupation
    187       3.0033      2.00000
    188       3.0459      2.00000
    189       3.0966      2.00000
    190       3.1608      2.00000
    191       3.2286      2.00000
    192       3.2884      1.99991
    193       6.0421      0.00000
    194       6.2214      0.00000
    195       6.2650      0.00000
    196       6.4432      0.00000
    197       6.7822      0.00000
    198       6.8539      0.00000
```

| Pattern | Separation, forward (eV) | Reversed (eV) | Their mean (eV) | Less that at rest (meV) | Valence edge's shift (meV) | Conduction edge's shift (meV) |
| --- | --- | --- | --- | --- | --- | --- |
| 1 | 2.6929 | 2.9182 | 2.8056 | −110.0 | +102.3 | −7.6 |
| 2 | 2.7677 | 2.8018 | 2.7848 | −130.8 | +128.0 | −2.7 |
| 3 | 2.8199 | 2.8162 | 2.8180 | −97.5 | +94.1 | −3.4 |

The mean shift of the gap is −112.7 meV, with a standard error of 9.7 meV over the 3 patterns.

### The small supercell, of 20 atoms

At rest its 128 electrons fill 64 bands. VASP's settings, its cycles and its levels round the gap were:

```
ENCUT = 500
EDIFF = 6e-06
NBANDS = 82
ISMEAR = 0
SIGMA = 0.02
METAGGA = R2SCAN
LUSE_VDW = True
BPARAM = 11.95
CPARAM = 0.0093
ISYM = -1
```

```
       N       E                     dE             d eps       ncg     rms          rms(c)
DAV:   1    -0.267730060391E+03   -0.26773E+03   -0.45925E+00   360   0.126E+01    0.333E+01
DAV:   2    -0.267699373400E+03    0.30687E-01   -0.21636E-01   424   0.229E+00    0.201E+01
DAV:   3    -0.267697259079E+03    0.21143E-02   -0.13162E-01   424   0.154E+00    0.425E+00
DAV:   4    -0.267693309670E+03    0.39494E-02   -0.19308E-02   408   0.694E-01    0.176E+00
DAV:   5    -0.267693553439E+03   -0.24377E-03   -0.45305E-03   464   0.232E-01    0.764E-01
DAV:   6    -0.267693423132E+03    0.13031E-03   -0.69281E-04   472   0.112E-01    0.150E-01
DAV:   7    -0.267693422451E+03    0.68111E-06   -0.91177E-05   368   0.414E-02    0.278E-02
DAV:   8    -0.267693428194E+03   -0.57431E-05   -0.74946E-06   272   0.157E-02    0.584E-02
DAV:   9    -0.267693428756E+03   -0.56124E-06   -0.31604E-06   240   0.119E-02    0.465E-03
DAV:  10    -0.267693428357E+03    0.39908E-06   -0.96086E-07   240   0.903E-03    0.719E-03
DAV:  11    -0.267693428289E+03    0.67803E-07   -0.41981E-07   240   0.434E-03    0.338E-03
DAV:  12    -0.267693428380E+03   -0.91457E-07   -0.17771E-07   240   0.370E-03
   1 F= -.26769343E+03 E0= -.26769343E+03  d E =-.135380E-44
```

```
 k-point     2 :       0.0000    0.0000    0.0000
  band No.  band energies     occupation
     59       2.7585      2.00000
     60       2.7585      2.00000
     61       3.0247      1.99675
     62       3.0856      0.17405
     63       3.0968      0.03138
     64       3.1378      0.00000
     65       6.0282      0.00000
     66       6.4651      0.00000
     67       7.3005      0.00000
     68       7.9693      0.00000
     69       7.9693      0.00000
     70       8.0291      0.00000
```

In the supercell's zone the valence edge lies at Γ, and the conduction edge at Γ. The gap at rest is 6.0282 − 3.1378 = 2.8904 eV, the energy is −267.6934 eV, and the root mean square force 0.011 eV/Å.

Vibrations mix levels that are closer than a phonon's energy, which here reaches 409 meV. So each edge is followed as the mean of a group of levels, cut off at the widest spacing that starts within 100 meV of the edge and ends beyond 35 meV. That is the mean of 3 levels within 0.052 eV for the valence edge, at 3.1067 eV, and one level for the conduction edge, at 6.0282 eV. Their separation at rest is 2.9215 eV, and its change is taken as the gap's shift.

#### Small supercell at 300 K

Pattern 1, forward: 12 cycles, energy −266.2142 eV, root mean square force 1.378 eV/Å.

```
 k-point     2 :       0.0000    0.0000    0.0000
  band No.  band energies     occupation
     59       2.7659      2.00000
     60       2.7818      2.00000
     61       3.0472      2.00000
     62       3.1044      1.42731
     63       3.1400      0.05100
     64       3.1778      0.00000
     65       5.9862      0.00000
     66       6.4502      0.00000
     67       7.3522      0.00000
     68       7.6470      0.00000
     69       7.8972      0.00000
     70       7.9340      0.00000
```

Pattern 1, reversed: 12 cycles, energy −266.1762 eV, root mean square force 1.078 eV/Å.

```
 k-point     2 :       0.0000    0.0000    0.0000
  band No.  band energies     occupation
     59       2.7566      2.00000
     60       2.7864      2.00000
     61       3.0109      1.99657
     62       3.0184      1.98329
     63       3.0947      0.00267
     64       3.1076      0.00009
     65       6.1034      0.00000
     66       6.2622      0.00000
     67       7.1982      0.00000
     68       7.7459      0.00000
     69       7.9256      0.00000
     70       7.9397      0.00000
```

Pattern 2, forward: 12 cycles, energy −266.7374 eV, root mean square force 0.677 eV/Å.

```
 k-point     2 :       0.0000    0.0000    0.0000
  band No.  band energies     occupation
     59       2.6842      2.00000
     60       2.7672      2.00000
     61       2.9935      2.00000
     62       3.0562      2.00000
     63       3.0861      1.99956
     64       3.1545      0.18605
     65       6.0264      0.00000
     66       6.3403      0.00000
     67       7.1610      0.00000
     68       7.9086      0.00000
     69       7.9922      0.00000
     70       8.0113      0.00000
```

Pattern 2, reversed: 12 cycles, energy −266.2362 eV, root mean square force 0.956 eV/Å.

```
 k-point     2 :       0.0000    0.0000    0.0000
  band No.  band energies     occupation
     59       2.7522      2.00000
     60       2.8606      2.00000
     61       3.0814      2.00000
     62       3.0952      2.00000
     63       3.1783      0.83716
     64       3.2258      0.00037
     65       6.0293      0.00000
     66       6.3097      0.00000
     67       7.2562      0.00000
     68       7.6582      0.00000
     69       7.7229      0.00000
     70       7.9609      0.00000
```

| Pattern | Separation, forward (eV) | Reversed (eV) | Their mean (eV) | Less that at rest (meV) | Valence edge's shift (meV) | Conduction edge's shift (meV) |
| --- | --- | --- | --- | --- | --- | --- |
| 1 | 2.8455 | 3.0298 | 2.9376 | +16.2 | +0.4 | +16.6 |
| 2 | 2.9275 | 2.8629 | 2.8952 | −26.3 | +26.0 | −0.4 |

The mean shift of the gap is −5.1 meV, with a standard error of 21.2 meV over the 2 patterns.

### Wider groups of levels

Displacements also make the edge's levels repel those a little further out. That narrows the gap in the real crystal too, but a supercell holds only a few of those levels, and one that happens to lie close can push far too hard. In a flat band the outermost level is also just that of the site which the displacements favour most. The mean of a wider group, cut off at the widest spacing between 0.15 and 0.35 eV from the edge, has none of these effects among its own levels, real or not, though it keeps those with deeper ones, and may take in other bands that move differently. Its difference from the edge's own shift is counted as an error. In the main supercell the wide groups have 4 and 1 of the valence and conduction levels, whose means lie 2.9369 eV apart at rest. In the small supercell the wide groups have 4 and 1 of the valence and conduction levels, whose means lie 2.9420 eV apart at rest.

| Supercell | T (K) | Pattern | Separation, forward (eV) | Reversed (eV) | Their mean less that at rest (meV) |
| --- | --- | --- | --- | --- | --- |
| Main | 0 | 1 | 2.8416 | 2.9591 | −36.5 |
| Main | 0 | 2 | 2.8845 | 2.9031 | −43.0 |
| Main | 0 | 3 | 2.8972 | 2.9087 | −33.9 |
| Main | 300 | 1 | 2.8085 | 2.9688 | −48.2 |
| Main | 300 | 2 | 2.8514 | 2.8751 | −73.6 |
| Main | 300 | 3 | 2.8763 | 2.8993 | −49.1 |
| Main | 600 | 1 | 2.7358 | 2.9516 | −93.2 |
| Main | 600 | 2 | 2.7908 | 2.8275 | −127.7 |
| Main | 600 | 3 | 2.8420 | 2.8485 | −91.6 |
| Small | 300 | 1 | 2.8689 | 3.0455 | +15.2 |
| Small | 300 | 2 | 2.9538 | 2.8841 | −23.0 |

### The amplitudes against DFT's forces

The displaced supercells also test the amplitudes. DFT's forces F do the work W = −F·u against the displacements u, which for harmonic motion is twice the energy E above rest. So 2E − W/2 is the quadratic part of DFT's energy, which should equal the potential's harmonic energy, and W/2 − E is the quartic part.

| T (K) | Pattern | Potential's harmonic energy (eV) | E, mean of the pair (eV) | W, mean of the pair (eV) | Quadratic part (eV) | Quartic part (eV) |
| --- | --- | --- | --- | --- | --- | --- |
| 0 | 1 | 2.482 | 2.551 | 5.168 | 2.519 | 0.033 |
| 0 | 2 | 2.482 | 2.658 | 5.571 | 2.530 | 0.128 |
| 0 | 3 | 2.482 | 2.658 | 5.593 | 2.521 | 0.138 |
| 300 | 1 | 3.681 | 3.903 | 8.099 | 3.757 | 0.146 |
| 300 | 2 | 3.681 | 3.961 | 8.301 | 3.772 | 0.189 |
| 300 | 3 | 3.681 | 3.912 | 8.164 | 3.742 | 0.170 |
| 600 | 1 | 5.662 | 6.411 | 13.846 | 5.899 | 0.512 |
| 600 | 2 | 5.662 | 6.320 | 13.438 | 5.921 | 0.399 |
| 600 | 3 | 5.662 | 6.325 | 13.501 | 5.900 | 0.425 |

The mean work over twice the potential's mean harmonic energy is r = 1.097 at 0 K, r = 1.112 at 300 K and r = 1.201 at 600 K. A ratio above 1, from either part, means that DFT's own amplitudes would be smaller. Their squares, and with them the shift, go as 1/√r at 0 K and nearer to 1/r when warm.

### Polar waves longer than the supercell

A periodic supercell holds no wave longer than itself, and so misses the long-range field of those longitudinal optical phonons, which binds a free electron and a free hole. That part is added by Fröhlich's model, to lowest order, over a sphere of wave vectors with the volume of the supercell's zone. Its radius is q = (6π²/1157)^(1/3) = 0.3713 Å⁻¹. A phonon of energy ħω and strength s moves an edge of mass m into the gap by s (e²k/π) [(n + 1) arctan(q/k) + (n/2) ln|(q − k)/(q + k)|], where k = √(2mω/ħ), n is its Bose occupation and e² = 14.400 eV Å. The second term, for absorption, works against the first, so this part need not grow on warming. Its singularity at q = k is rounded off over a tenth of k.

The phonons and strengths are the poles of the inverse of the direction-averaged permittivity, from this structure's Born charges, modes at Γ and electronic permittivity, ε∞ = 4.281. Those three are taken from the calculation of the permittivity and Born charges, by perturbation theory and finite displacements. The strengths add up to 0.1473, which is 1/ε∞ less the inverse of the static permittivity. The bands' curvatures are second differences of VASP's r²SCAN levels in the relaxed structure, at each edge and 0.05 Å⁻¹ to either side of it:

| Inverse mass (1/mₑ) | Along x | Along y | Along z |
| --- | --- | --- | --- |
| Holes | 2.950 | 0.703 | 0.241 |
| Electrons | 3.013 | 2.940 | 0.787 |

The masses are the inverses of these. The formula is averaged over 400 directions d, along each of which the inverse mass is the sum of d²/m over x, y and z.

| Phonon (meV) | Strength s | Hole at 0 K (meV) | Electron at 0 K (meV) | Hole at 300 K (meV) | Electron at 300 K (meV) | Hole at 600 K (meV) | Electron at 600 K (meV) |
| --- | --- | --- | --- | --- | --- | --- | --- |
| 8.80 | 0.0003 | 0.1 | 0.1 | 0.3 | 0.2 | 0.5 | 0.4 |
| 12.44 | 0.0006 | 0.2 | 0.2 | 0.6 | 0.4 | 1.0 | 0.7 |
| 23.35 | 0.0006 | 0.3 | 0.2 | 0.4 | 0.3 | 0.7 | 0.5 |
| 26.73 | 0.0031 | 1.6 | 1.2 | 2.3 | 1.8 | 3.5 | 2.7 |
| 27.46 | 0.0007 | 0.4 | 0.3 | 0.5 | 0.4 | 0.8 | 0.6 |
| 28.97 | 0.0068 | 3.6 | 2.6 | 5.0 | 3.8 | 7.4 | 5.7 |
| 33.67 | 0.0116 | 6.6 | 4.8 | 8.5 | 6.4 | 12.1 | 9.4 |
| 38.42 | 0.0057 | 3.4 | 2.5 | 4.2 | 3.2 | 5.8 | 4.5 |
| 44.12 | 0.0002 | 0.1 | 0.1 | 0.1 | 0.1 | 0.2 | 0.1 |
| 46.72 | 0.1088 | 70.0 | 52.3 | 79.8 | 60.9 | 104.1 | 82.1 |
| 71.67 | 0.0061 | 4.6 | 3.5 | 4.8 | 3.7 | 5.5 | 4.4 |
| 77.71 | 0.0002 | 0.1 | 0.1 | 0.1 | 0.1 | 0.2 | 0.1 |
| 79.37 | 0.0026 | 2.1 | 1.6 | 2.1 | 1.6 | 2.4 | 1.9 |
| Sum | 0.1473 | 93.0 | 69.5 | 108.8 | 82.9 | 144.2 | 113.4 |

Both edges move into the gap, so its shift is minus their sum. A band isn't parabolic over the whole sphere, so the sum is repeated with every mass halved and doubled, and the larger change is its error bar.

| T (K) | Shift of the gap (meV) | With the masses halved | Doubled | Error bar |
| --- | --- | --- | --- | --- |
| 0 | −162.5 | −121.7 | −211.9 | 49.4 |
| 300 | −191.6 | −145.5 | −243.8 | 52.2 |
| 600 | −257.6 | −199.5 | −315.2 | 58.0 |

Fröhlich's coupling constant, the sum of s e²k/2ħω averaged over directions, is 2.64 for holes and 1.81 for electrons with these masses. The carriers' calculation uses its own bands' thermally averaged masses and one effective phonon, so its constants differ.

### Thermal expansion

The supercells keep the static lattice. In the calculation of compression and biaxial strain, VASP's relaxations under pressure changed this polymorph's gap by dE/d ln V = 1.63 eV. The calculation of thermal expansion and heat capacity works to first order in the phonons' Grüneisen tensors, in the structure search's learned potential, which isn't PET-MAD. It gave the volume's expansion coefficient, in 10⁻⁶/K, as 21.2 at 100 K, 33.3 at 200 K, 37.9 at 300 K, 40.1 at 400 K and 41.9 at 600 K. That is joined by straight lines from zero at 0 K and integrated. This leaves out the expansion by zero-point motion, and takes the cell to swell in the shape in which it shrinks under pressure.

| T (K) | ΔV/V | Shift of the gap (meV) |
| --- | --- | --- |
| 300 | 0.00734 | 1.63 eV × 0.00734 = +12.0 |
| 600 | 0.01945 | 1.63 eV × 0.01945 = +31.7 |

### Error bars and the sum

The sampling error is the standard error over the patterns. The error from the choice of levels is the difference from the wide groups' mean shifts, of −37.8 meV at 0 K, −57.0 meV at 300 K and −104.2 meV at 600 K. The error from the size is the difference between the two supercells' wide groups at 300 K, |−57.0 − (−3.9)| = 53.1 meV, or that difference's standard error of 20.8 meV if it is more. It includes the smaller supercell's sampling noise and its coarser sum over the electrons' wave vectors, and tests no direction in which the two are equally long. At another temperature it is multiplied by the ratio of the wide groups' shifts, capped at 2. The error from the amplitudes is the shift times |1/√r − 1| at 0 K, and times |1/r − 1| above.

| T (K) | Sampling (meV) | Choice of levels (meV) | Supercell's size, by the wider groups (meV) | Amplitudes (meV) | In quadrature (meV) | DFT's restoring work over the harmonic one |
| --- | --- | --- | --- | --- | --- | --- |
| 0 | 3.7 | 2.4 | 35.2 | 1.8 | 35.5 | 1.10 |
| 300 | 6.4 | 4.7 | 53.1 | 6.2 | 54.0 | 1.11 |
| 600 | 9.7 | 8.6 | 97.0 | 18.8 | 99.7 | 1.20 |

The parts add up as follows, and their bars in quadrature.

| T (K) | In the supercell (meV) | By longer polar waves (meV) | By expansion (meV) | In all (meV) |
| --- | --- | --- | --- | --- |
| 0 | −40 ± 36 | −162 ± 49 | 0 | −202 ± 61 |
| 300 | −62 ± 54 | −192 ± 52 | +12 | −242 ± 75 |
| 600 | −113 ± 100 | −258 ± 58 | +32 | −339 ± 115 |

Between 300 and 600 K the slope is (−339 − (−242))/300 = −0.323 meV/K. The patterns' own slopes in the supercell are −0.163, −0.192 and −0.155 meV/K, with a standard error of 0.011. The errors from the levels, the size and the amplitudes change between those temperatures by 0.013, 0.147 and 0.042 meV/K, and all four in quadrature give ±0.153 meV/K.

If one phonon of energy E did it all, the supercell's shift would be A coth(E/2kT). A least-squares fit to the three temperatures gives A = −39.7 meV and E = 38.3 meV, and misses by at most 1.4 meV. Fitted one at a time, the patterns give 44.0, 35.3 and 35.8 meV, a standard error of 2.8. Fitted in the same way, the wider groups of levels give 39.0. The supercell's mean phonon has 56.1 meV.

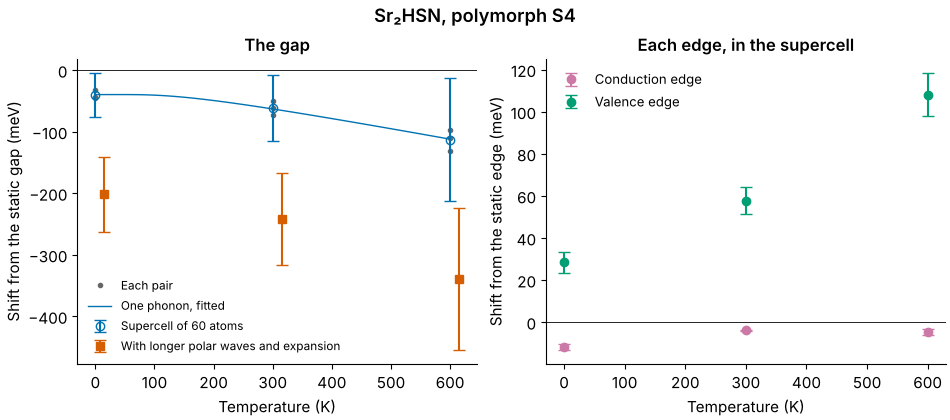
The gap's shift from its value with the atoms at rest, with its error bars (left), and each edge's shift in the main supercell, with its standard error (right). Points of one temperature are set a little apart.

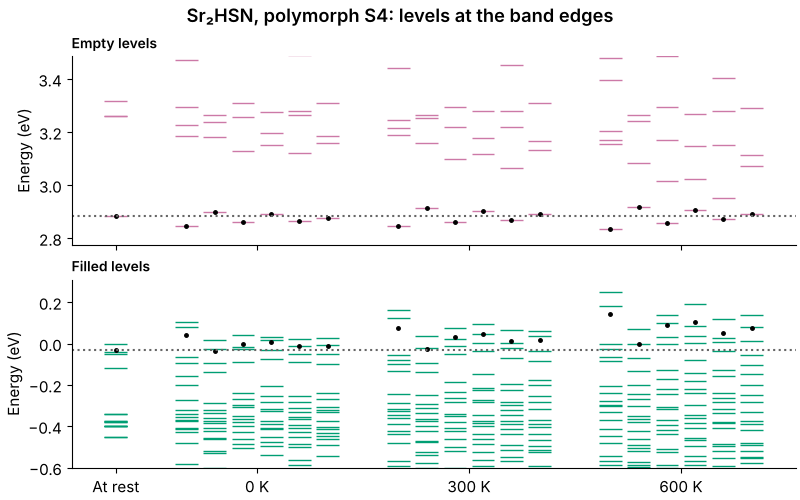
The levels at each band edge's wave vector in the main supercell, at rest and in each displaced arrangement that is used, measured from the highest filled level at rest. Black dots are the means that stand for the edges, and the dotted lines are those at rest.

### Limits

No bar covers the functional's error in the coupling, or the error of the expansion's part. Self-trapping and spin–orbit coupling are left out. Each edge is followed at one wave vector, and another may pass it.

The longer polar waves' part is for a free electron and a free hole, and would be smaller for a bound pair. Its bar is from halving and doubling the masses.

The expansion by zero-point motion is left out.

### Wall time and hardware

Phonons by finite displacements in PET-MAD, supercells of 60 and 20 atoms: 40 s of wall time on 16 virtual x86-64 CPUs, loading included
VASP, r²SCAN+rVV10, self-consistent supercell of 60 atoms: a median of 3 min of wall time each (2 to 15 over 19 runs, to the nearest minute), on 60 virtual x86-64 CPUs of shared hosts
VASP, r²SCAN+rVV10, self-consistent supercell of 20 atoms: a median of 1 min of wall time each (1 to 3 over 5 runs, to the nearest minute), on 16 virtual x86-64 CPUs of shared hosts

## Molecular dynamics of Sr2HSN, polymorph S4

Classical molecular dynamics in a learned interatomic potential, by velocity Verlet with stochastic rescaling of the velocities and of the cell, which sample the constant-temperature, constant-pressure ensemble. It asks whether the structure survives heat, where it melts, and how its atoms move. The nuclei are classical, which overstates the heat capacity and the expansion of light or stiffly bound atoms near room temperature, and understates their motion. The potential has no explicit electrons. The runs last tens of picoseconds in small boxes, so surviving them shows that nothing happens quickly, and says nothing of slow decomposition.

### The box

Relaxed again in the learned potential, the cell has 10 atoms, with a = 4.003, b = 5.967 and c = 7.988 Å, α = 90.0°, β = 90.0° and γ = 90.0°. Its volume is 19.080 Å³ per atom, 1.0% less than in r²SCAN+rVV10. This is the smallest cell with its shortest edges, and all directions below refer to it.

| Atom | Element | x | y | z |
| --- | --- | --- | --- | --- |
| 1 | H | 0.5000 | 0.1500 | 0.8143 |
| 2 | H | 0.0000 | 0.6500 | 0.1857 |
| 3 | N | 0.5000 | 0.9931 | 0.8694 |
| 4 | N | 0.0000 | 0.4931 | 0.1306 |
| 5 | S | 0.0000 | 0.4860 | 0.6440 |
| 6 | S | 0.5000 | 0.9860 | 0.3560 |
| 7 | Sr | 0.5000 | 0.4884 | 0.3673 |
| 8 | Sr | 0.0000 | 0.9884 | 0.6327 |
| 9 | Sr | 0.5000 | 0.5854 | 0.9102 |
| 10 | Sr | 0.0000 | 0.0854 | 0.0898 |

It was repeated 4×3×2 times, which gives 240 atoms and a box 16.0 Å wide at its narrowest. The time step was 0.8 fs, set by the lightest atom.

### Heating until it flows

Three independent runs began at 100 K and were heated at 20 K/ps at zero pressure, with the cell free to change size and shape. The first run's table has every element. Each row is a mean over 2 ps. An element's order is the projection of its 20 strongest Bragg amplitudes on those of the crystal at rest, Re Σ F(hkl) F₀(hkl)* / Σ |F₀(hkl)|². Vibration lowers it gently, and melting takes it to 0. Its move is the mean squared shift, in Å², of its atoms' mean positions since two rows before. The order counts as lost from where its mean over the atoms stays under 0.25, which sliding layers or turning groups can bring about too. The box flows from where every element's move stays over 1.5 Å².

| T (K) | Enthalpy (meV/atom) | V (Å³/atom) | H order | N order | S order | Sr order | Mean order | H move | N move | S move | Sr move |
| --- | --- | --- | --- | --- | --- | --- | --- | --- | --- | --- | --- |
| 120 | 0.0 | 19.180 | 0.98 | 0.99 | 0.99 | 0.99 | 0.99 | 0.00 | 0.00 | 0.00 | 0.00 |
| 159 | 8.5 | 19.206 | 0.97 | 0.99 | 0.99 | 0.99 | 0.99 | 0.00 | 0.00 | 0.00 | 0.00 |
| 199 | 21.8 | 19.254 | 0.96 | 0.98 | 0.99 | 0.99 | 0.98 | 0.00 | 0.00 | 0.00 | 0.00 |
| 239 | 29.2 | 19.236 | 0.95 | 0.98 | 0.98 | 0.99 | 0.98 | 0.00 | 0.00 | 0.00 | 0.00 |
| 278 | 41.8 | 19.321 | 0.94 | 0.98 | 0.98 | 0.99 | 0.97 | 0.00 | 0.00 | 0.00 | 0.00 |
| 318 | 54.0 | 19.392 | 0.93 | 0.97 | 0.98 | 0.98 | 0.97 | 0.00 | 0.00 | 0.00 | 0.00 |
| 358 | 65.3 | 19.334 | 0.92 | 0.97 | 0.97 | 0.97 | 0.96 | 0.00 | 0.00 | 0.00 | 0.00 |
| 397 | 74.3 | 19.422 | 0.91 | 0.97 | 0.97 | 0.97 | 0.96 | 0.00 | 0.00 | 0.00 | 0.00 |
| 437 | 90.8 | 19.518 | 0.88 | 0.96 | 0.97 | 0.98 | 0.95 | 0.01 | 0.00 | 0.00 | 0.00 |
| 477 | 97.6 | 19.568 | 0.88 | 0.96 | 0.96 | 0.98 | 0.95 | 0.01 | 0.00 | 0.00 | 0.00 |
| 516 | 106.5 | 19.548 | 0.88 | 0.95 | 0.96 | 0.97 | 0.94 | 0.01 | 0.00 | 0.00 | 0.00 |
| 556 | 115.9 | 19.618 | 0.86 | 0.95 | 0.96 | 0.97 | 0.94 | 0.01 | 0.00 | 0.00 | 0.00 |
| 596 | 129.8 | 19.591 | 0.85 | 0.95 | 0.95 | 0.96 | 0.93 | 0.01 | 0.00 | 0.00 | 0.00 |
| 636 | 142.7 | 19.703 | 0.82 | 0.94 | 0.95 | 0.96 | 0.93 | 0.02 | 0.00 | 0.00 | 0.00 |
| 675 | 153.9 | 19.721 | 0.81 | 0.94 | 0.94 | 0.96 | 0.92 | 0.03 | 0.00 | 0.00 | 0.00 |
| 715 | 170.0 | 19.740 | 0.73 | 0.92 | 0.94 | 0.97 | 0.90 | 0.08 | 0.00 | 0.00 | 0.01 |
| 755 | 181.8 | 19.787 | 0.62 | 0.91 | 0.93 | 0.95 | 0.87 | 0.30 | 0.01 | 0.00 | 0.03 |
| 794 | 186.2 | 19.843 | 0.54 | 0.90 | 0.92 | 0.93 | 0.85 | 0.41 | 0.01 | 0.00 | 0.05 |
| 834 | 204.5 | 19.785 | 0.35 | 0.90 | 0.91 | 0.92 | 0.80 | 0.61 | 0.01 | 0.00 | 0.07 |
| 874 | 231.8 | 19.973 | 0.29 | 0.88 | 0.90 | 0.93 | 0.78 | 0.53 | 0.01 | 0.01 | 0.06 |
| 913 | 229.4 | 20.090 | 0.10 | 0.86 | 0.89 | 0.90 | 0.73 | 0.56 | 0.01 | 0.00 | 0.06 |
| 953 | 239.1 | 20.108 | 0.34 | 0.88 | 0.89 | 0.91 | 0.79 | 0.27 | 0.01 | 0.00 | 0.02 |
| 993 | 248.2 | 20.113 | 0.25 | 0.87 | 0.89 | 0.92 | 0.77 | 0.46 | 0.02 | 0.00 | 0.05 |
| 1032 | 266.2 | 20.132 | 0.29 | 0.86 | 0.89 | 0.93 | 0.78 | 0.33 | 0.01 | 0.00 | 0.03 |
| 1072 | 268.1 | 20.027 | 0.21 | 0.85 | 0.88 | 0.92 | 0.76 | 0.34 | 0.01 | 0.00 | 0.03 |
| 1112 | 285.3 | 20.299 | 0.27 | 0.85 | 0.88 | 0.89 | 0.76 | 0.29 | 0.01 | 0.00 | 0.02 |
| 1151 | 294.6 | 20.263 | 0.22 | 0.85 | 0.88 | 0.90 | 0.75 | 0.25 | 0.01 | 0.00 | 0.02 |
| 1191 | 306.0 | 20.279 | 0.28 | 0.84 | 0.87 | 0.90 | 0.76 | 0.19 | 0.01 | 0.00 | 0.02 |
| 1231 | 316.0 | 20.386 | 0.25 | 0.83 | 0.86 | 0.89 | 0.74 | 0.24 | 0.01 | 0.00 | 0.02 |
| 1270 | 318.4 | 20.415 | 0.30 | 0.83 | 0.87 | 0.90 | 0.76 | 0.15 | 0.01 | 0.00 | 0.02 |
| 1310 | 339.7 | 20.472 | 0.21 | 0.84 | 0.86 | 0.88 | 0.73 | 0.16 | 0.01 | 0.00 | 0.02 |
| 1350 | 360.4 | 20.484 | 0.26 | 0.82 | 0.86 | 0.87 | 0.73 | 0.17 | 0.01 | 0.00 | 0.02 |
| 1389 | 351.6 | 20.371 | 0.24 | 0.82 | 0.85 | 0.87 | 0.73 | 0.20 | 0.01 | 0.01 | 0.02 |
| 1429 | 361.5 | 20.410 | 0.23 | 0.82 | 0.86 | 0.88 | 0.73 | 0.15 | 0.01 | 0.00 | 0.02 |
| 1469 | 386.2 | 20.541 | 0.26 | 0.82 | 0.84 | 0.86 | 0.73 | 0.19 | 0.01 | 0.00 | 0.02 |
| 1508 | 375.6 | 20.600 | 0.25 | 0.82 | 0.84 | 0.86 | 0.72 | 0.17 | 0.01 | 0.00 | 0.02 |
| 1548 | 391.0 | 20.513 | 0.24 | 0.81 | 0.84 | 0.86 | 0.72 | 0.10 | 0.01 | 0.00 | 0.01 |
| 1588 | 405.4 | 20.608 | 0.23 | 0.80 | 0.84 | 0.86 | 0.71 | 0.16 | 0.01 | 0.00 | 0.02 |
| 1628 | 431.1 | 20.739 | 0.28 | 0.79 | 0.82 | 0.85 | 0.72 | 0.11 | 0.01 | 0.00 | 0.01 |
| 1667 | 422.3 | 20.662 | 0.21 | 0.80 | 0.84 | 0.84 | 0.71 | 0.13 | 0.01 | 0.00 | 0.02 |
| 1707 | 476.2 | 21.186 | 0.22 | 0.78 | 0.81 | 0.81 | 0.69 | 0.13 | 0.01 | 0.01 | 0.02 |
| 1747 | 465.8 | 20.738 | 0.23 | 0.78 | 0.82 | 0.84 | 0.70 | 0.09 | 0.01 | 0.01 | 0.01 |
| 1786 | 489.0 | 21.167 | 0.23 | 0.76 | 0.81 | 0.83 | 0.69 | 0.11 | 0.01 | 0.01 | 0.02 |
| 1826 | 487.4 | 21.076 | 0.29 | 0.78 | 0.81 | 0.82 | 0.70 | 0.14 | 0.01 | 0.00 | 0.02 |
| 1866 | 508.9 | 21.405 | 0.23 | 0.76 | 0.79 | 0.79 | 0.67 | 0.13 | 0.01 | 0.01 | 0.02 |
| 1905 | 494.6 | 21.203 | 0.23 | 0.76 | 0.81 | 0.80 | 0.68 | 0.14 | 0.01 | 0.01 | 0.02 |
| 1945 | 522.2 | 21.518 | 0.21 | 0.75 | 0.80 | 0.78 | 0.67 | 0.11 | 0.01 | 0.01 | 0.02 |
| 1985 | 510.9 | 21.379 | 0.25 | 0.76 | 0.81 | 0.80 | 0.68 | 0.10 | 0.02 | 0.01 | 0.02 |
| 2024 | 542.5 | 21.196 | 0.19 | 0.76 | 0.80 | 0.79 | 0.66 | 0.12 | 0.01 | 0.01 | 0.02 |
| 2064 | 537.5 | 21.094 | 0.20 | 0.75 | 0.80 | 0.78 | 0.66 | 0.13 | 0.02 | 0.01 | 0.02 |
| 2104 | 567.1 | 21.433 | 0.22 | 0.72 | 0.77 | 0.77 | 0.65 | 0.12 | 0.01 | 0.01 | 0.02 |
| 2143 | 554.3 | 21.271 | 0.20 | 0.75 | 0.78 | 0.76 | 0.65 | 0.11 | 0.02 | 0.01 | 0.02 |
| 2183 | 588.3 | 21.733 | 0.21 | 0.73 | 0.78 | 0.78 | 0.66 | 0.09 | 0.02 | 0.01 | 0.02 |
| 2223 | 591.3 | 21.676 | 0.22 | 0.72 | 0.75 | 0.75 | 0.64 | 0.12 | 0.02 | 0.01 | 0.02 |
| 2262 | 598.0 | 21.823 | 0.21 | 0.73 | 0.76 | 0.75 | 0.64 | 0.11 | 0.02 | 0.01 | 0.02 |
| 2302 | 617.6 | 21.695 | 0.22 | 0.71 | 0.74 | 0.72 | 0.62 | 0.14 | 0.02 | 0.01 | 0.02 |
| 2342 | 623.5 | 21.735 | 0.21 | 0.73 | 0.75 | 0.73 | 0.63 | 0.10 | 0.02 | 0.01 | 0.03 |
| 2381 | 659.3 | 21.739 | 0.21 | 0.70 | 0.75 | 0.72 | 0.62 | 0.12 | 0.02 | 0.02 | 0.03 |
| 2421 | 643.0 | 21.757 | 0.22 | 0.72 | 0.75 | 0.74 | 0.64 | 0.10 | 0.02 | 0.01 | 0.02 |
| 2461 | 665.0 | 21.994 | 0.18 | 0.70 | 0.73 | 0.73 | 0.62 | 0.08 | 0.02 | 0.01 | 0.02 |
| 2500 | 685.4 | 21.703 | 0.21 | 0.69 | 0.73 | 0.72 | 0.62 | 0.12 | 0.02 | 0.01 | 0.03 |
| 2540 | 715.1 | 22.376 | 0.19 | 0.69 | 0.72 | 0.69 | 0.60 | 0.08 | 0.02 | 0.01 | 0.03 |
| 2580 | 699.6 | 22.060 | 0.20 | 0.68 | 0.73 | 0.68 | 0.59 | 0.11 | 0.03 | 0.01 | 0.03 |
| 2620 | 693.5 | 22.026 | 0.22 | 0.68 | 0.72 | 0.70 | 0.61 | 0.10 | 0.02 | 0.01 | 0.03 |
| 2659 | 714.7 | 22.130 | 0.16 | 0.66 | 0.71 | 0.68 | 0.58 | 0.12 | 0.03 | 0.01 | 0.03 |
| 2699 | 726.0 | 22.331 | 0.21 | 0.65 | 0.72 | 0.69 | 0.59 | 0.11 | 0.03 | 0.02 | 0.04 |
| 2739 | 743.8 | 22.479 | 0.19 | 0.67 | 0.70 | 0.68 | 0.58 | 0.13 | 0.03 | 0.02 | 0.04 |
| 2778 | 766.1 | 22.452 | 0.19 | 0.64 | 0.69 | 0.63 | 0.56 | 0.12 | 0.04 | 0.03 | 0.05 |
| 2818 | 779.3 | 22.614 | 0.19 | 0.64 | 0.68 | 0.62 | 0.55 | 0.12 | 0.03 | 0.02 | 0.04 |
| 2858 | 806.1 | 22.708 | 0.19 | 0.64 | 0.66 | 0.61 | 0.54 | 0.17 | 0.05 | 0.03 | 0.06 |
| 2897 | 859.2 | 23.182 | 0.15 | 0.55 | 0.59 | 0.54 | 0.47 | 0.72 | 0.26 | 0.21 | 0.09 |
| 2937 | 850.9 | 23.350 | 0.17 | 0.56 | 0.62 | 0.56 | 0.49 | 0.93 | 0.76 | 0.44 | 0.08 |
| 2977 | 841.0 | 23.004 | 0.19 | 0.61 | 0.63 | 0.59 | 0.52 | 0.74 | 0.35 | 0.12 | 0.10 |
| 3016 | 875.8 | 23.500 | 0.16 | 0.56 | 0.61 | 0.54 | 0.48 | 1.04 | 0.41 | 0.08 | 0.10 |
| 3056 | 955.0 | 23.902 | 0.13 | 0.46 | 0.49 | 0.41 | 0.38 | 2.58 | 0.76 | 0.64 | 0.48 |
| 3096 | 1062.1 | 25.459 | 0.06 | 0.16 | 0.15 | 0.12 | 0.12 | 9.68 | 6.07 | 5.46 | 4.85 |
| 3135 | 1140.4 | 26.160 | 0.00 | 0.02 | 0.01 | 0.00 | 0.01 | 20.15 | 17.84 | 19.21 | 14.21 |
| 3175 | 1144.9 | 26.537 | 0.01 | 0.00 | -0.01 | 0.00 | 0.00 | 32.06 | 27.12 | 28.61 | 21.32 |
| 3215 | 1146.9 | 26.672 | 0.02 | 0.01 | -0.01 | 0.01 | 0.01 | 37.97 | 30.53 | 26.39 | 25.95 |
| 3254 | 1177.9 | 27.829 | -0.01 | -0.01 | -0.02 | 0.00 | -0.01 | 27.34 | 30.92 | 23.85 | 29.60 |

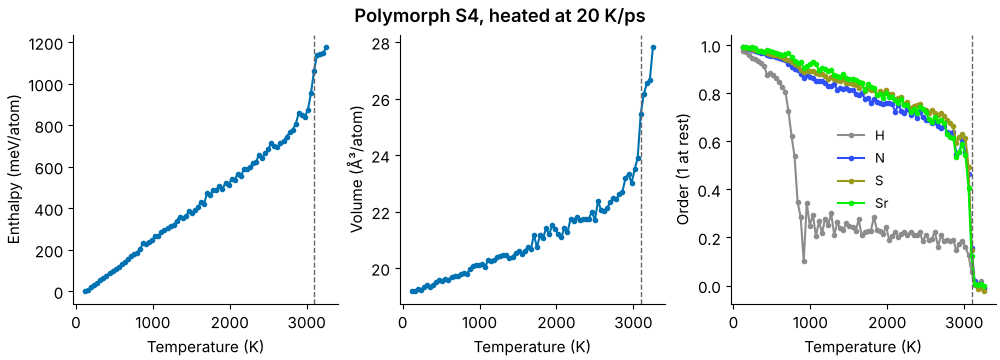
The enthalpy (from the first point), volume and each element's order as polymorph S4 is heated at 20 K/ps in the learned potential. The dashed line, at 3096 K, is where the order's mean over the atoms falls under 0.25 for good.

Heated at 20 K/ps, the crystal lost its order at about 3096 K and flowed from there. A perfect crystal with no surface superheats at this rate, so it would melt below where it flowed.

Another run, with the order's mean over the atoms, and the least move among the elements:

| T (K) | Enthalpy (meV/atom) | V (Å³/atom) | Mean order | Move |
| --- | --- | --- | --- | --- |
| 120 | 0.0 | 19.212 | 0.99 | 0.00 |
| 159 | 10.8 | 19.219 | 0.99 | 0.00 |
| 199 | 19.7 | 19.204 | 0.98 | 0.00 |
| 239 | 31.0 | 19.251 | 0.98 | 0.00 |
| 278 | 41.3 | 19.308 | 0.97 | 0.00 |
| 318 | 53.1 | 19.372 | 0.97 | 0.00 |
| 358 | 63.2 | 19.346 | 0.97 | 0.00 |
| 397 | 74.0 | 19.396 | 0.96 | 0.00 |
| 437 | 86.8 | 19.483 | 0.95 | 0.00 |
| 477 | 99.6 | 19.486 | 0.95 | 0.00 |
| 516 | 100.2 | 19.538 | 0.95 | 0.00 |
| 556 | 113.9 | 19.525 | 0.95 | 0.00 |
| 596 | 122.1 | 19.578 | 0.94 | 0.00 |
| 636 | 139.6 | 19.617 | 0.93 | 0.00 |
| 675 | 158.1 | 19.697 | 0.91 | 0.00 |
| 715 | 170.0 | 19.600 | 0.88 | 0.00 |
| 755 | 174.9 | 19.753 | 0.83 | 0.00 |
| 794 | 195.1 | 19.928 | 0.83 | 0.01 |
| 834 | 211.7 | 19.866 | 0.80 | 0.01 |
| 874 | 211.8 | 19.884 | 0.80 | 0.01 |
| 913 | 230.7 | 19.838 | 0.80 | 0.00 |
| 953 | 249.5 | 20.147 | 0.78 | 0.02 |
| 993 | 256.4 | 20.084 | 0.79 | 0.00 |
| 1032 | 265.6 | 20.288 | 0.77 | 0.00 |
| 1072 | 282.4 | 20.361 | 0.76 | 0.00 |
| 1112 | 286.0 | 20.391 | 0.76 | 0.00 |
| 1151 | 308.4 | 20.284 | 0.75 | 0.00 |
| 1191 | 310.3 | 20.438 | 0.74 | 0.00 |
| 1231 | 319.5 | 20.496 | 0.75 | 0.00 |
| 1270 | 332.9 | 20.377 | 0.73 | 0.00 |
| 1310 | 342.5 | 20.546 | 0.74 | 0.00 |
| 1350 | 343.6 | 20.443 | 0.74 | 0.00 |
| 1389 | 358.9 | 20.494 | 0.73 | 0.00 |
| 1429 | 368.5 | 20.592 | 0.73 | 0.00 |
| 1469 | 387.0 | 20.477 | 0.72 | 0.00 |
| 1508 | 388.7 | 20.576 | 0.72 | 0.00 |
| 1548 | 391.8 | 20.724 | 0.71 | 0.00 |
| 1588 | 401.5 | 20.655 | 0.70 | 0.00 |
| 1628 | 416.1 | 20.781 | 0.70 | 0.00 |
| 1667 | 430.7 | 20.956 | 0.71 | 0.00 |
| 1707 | 453.4 | 20.786 | 0.70 | 0.01 |
| 1747 | 451.1 | 20.930 | 0.69 | 0.00 |
| 1786 | 486.4 | 20.992 | 0.67 | 0.01 |
| 1826 | 470.4 | 21.021 | 0.69 | 0.01 |
| 1866 | 500.1 | 21.080 | 0.68 | 0.01 |
| 1905 | 502.5 | 21.240 | 0.68 | 0.01 |
| 1945 | 510.5 | 21.162 | 0.67 | 0.01 |
| 1985 | 542.8 | 21.363 | 0.66 | 0.01 |
| 2024 | 537.1 | 21.327 | 0.66 | 0.01 |
| 2064 | 549.1 | 21.371 | 0.66 | 0.01 |
| 2104 | 543.3 | 21.262 | 0.67 | 0.01 |
| 2143 | 560.3 | 21.239 | 0.66 | 0.01 |
| 2183 | 570.4 | 21.449 | 0.66 | 0.01 |
| 2223 | 591.1 | 21.361 | 0.66 | 0.01 |
| 2262 | 591.0 | 21.653 | 0.65 | 0.01 |
| 2302 | 636.6 | 21.816 | 0.64 | 0.01 |
| 2342 | 631.7 | 21.756 | 0.61 | 0.02 |
| 2381 | 676.5 | 22.213 | 0.61 | 0.01 |
| 2421 | 666.5 | 21.866 | 0.62 | 0.01 |
| 2461 | 646.6 | 21.887 | 0.62 | 0.01 |
| 2500 | 677.4 | 22.206 | 0.60 | 0.01 |
| 2540 | 722.6 | 21.769 | 0.60 | 0.01 |
| 2580 | 743.5 | 22.702 | 0.57 | 0.02 |
| 2620 | 710.2 | 22.194 | 0.57 | 0.02 |
| 2659 | 720.0 | 21.935 | 0.59 | 0.02 |
| 2699 | 741.5 | 22.332 | 0.58 | 0.02 |
| 2739 | 765.0 | 22.209 | 0.57 | 0.02 |
| 2778 | 749.6 | 22.076 | 0.58 | 0.03 |
| 2818 | 750.5 | 22.252 | 0.58 | 0.02 |
| 2858 | 781.9 | 22.322 | 0.55 | 0.02 |
| 2897 | 807.1 | 23.069 | 0.52 | 0.03 |
| 2937 | 864.6 | 23.172 | 0.48 | 0.05 |
| 2977 | 920.9 | 23.994 | 0.37 | 0.45 |
| 3016 | 991.0 | 24.885 | 0.19 | 3.42 |
| 3056 | 1068.0 | 25.991 | 0.00 | 13.61 |
| 3096 | 1111.9 | 27.831 | -0.01 | 27.16 |
| 3135 | 1163.5 | 29.651 | 0.01 | 27.09 |
| 3175 | 1172.0 | 29.634 | 0.01 | 28.13 |
| 3215 | 1216.6 | 30.424 | 0.00 | 36.05 |

Another run, with the order's mean over the atoms, and the least move among the elements:

| T (K) | Enthalpy (meV/atom) | V (Å³/atom) | Mean order | Move |
| --- | --- | --- | --- | --- |
| 120 | 0.0 | 19.201 | 0.99 | 0.00 |
| 159 | 9.1 | 19.217 | 0.98 | 0.00 |
| 199 | 21.0 | 19.329 | 0.98 | 0.00 |
| 239 | 32.1 | 19.336 | 0.97 | 0.00 |
| 278 | 38.5 | 19.348 | 0.97 | 0.00 |
| 318 | 47.4 | 19.314 | 0.97 | 0.00 |
| 358 | 59.7 | 19.379 | 0.97 | 0.00 |
| 397 | 70.5 | 19.397 | 0.96 | 0.00 |
| 437 | 82.4 | 19.450 | 0.96 | 0.00 |
| 477 | 92.8 | 19.521 | 0.95 | 0.00 |
| 516 | 99.6 | 19.542 | 0.95 | 0.00 |
| 556 | 113.7 | 19.615 | 0.94 | 0.00 |
| 596 | 125.8 | 19.613 | 0.94 | 0.00 |
| 636 | 140.5 | 19.749 | 0.93 | 0.00 |
| 675 | 144.8 | 19.547 | 0.92 | 0.00 |
| 715 | 158.0 | 19.755 | 0.92 | 0.00 |
| 755 | 178.9 | 19.908 | 0.90 | 0.00 |
| 794 | 195.8 | 19.886 | 0.82 | 0.01 |
| 834 | 209.6 | 19.796 | 0.77 | 0.01 |
| 874 | 234.3 | 20.132 | 0.77 | 0.01 |
| 913 | 230.0 | 20.065 | 0.78 | 0.01 |
| 953 | 235.1 | 20.066 | 0.78 | 0.00 |
| 993 | 244.5 | 20.026 | 0.79 | 0.01 |
| 1032 | 255.1 | 20.139 | 0.78 | 0.00 |
| 1072 | 273.7 | 20.209 | 0.76 | 0.00 |
| 1112 | 278.0 | 20.371 | 0.78 | 0.00 |
| 1151 | 285.8 | 20.245 | 0.76 | 0.00 |
| 1191 | 303.5 | 20.499 | 0.76 | 0.00 |
| 1231 | 313.8 | 20.376 | 0.74 | 0.00 |
| 1270 | 325.8 | 20.524 | 0.75 | 0.00 |
| 1310 | 337.2 | 20.526 | 0.72 | 0.00 |
| 1350 | 357.7 | 20.645 | 0.73 | 0.00 |
| 1389 | 368.2 | 20.676 | 0.72 | 0.01 |
| 1429 | 375.7 | 20.642 | 0.73 | 0.00 |
| 1469 | 381.6 | 20.684 | 0.73 | 0.00 |
| 1508 | 395.7 | 20.525 | 0.71 | 0.00 |
| 1548 | 396.3 | 20.660 | 0.71 | 0.01 |
| 1588 | 418.6 | 20.726 | 0.70 | 0.01 |
| 1628 | 426.0 | 20.855 | 0.71 | 0.01 |
| 1667 | 444.1 | 21.098 | 0.71 | 0.00 |
| 1707 | 441.5 | 20.918 | 0.72 | 0.01 |
| 1747 | 445.0 | 20.700 | 0.71 | 0.00 |
| 1786 | 463.6 | 21.000 | 0.70 | 0.00 |
| 1826 | 459.3 | 21.030 | 0.71 | 0.01 |
| 1866 | 496.9 | 21.145 | 0.69 | 0.00 |
| 1905 | 491.8 | 21.236 | 0.67 | 0.01 |
| 1945 | 503.5 | 21.015 | 0.67 | 0.00 |
| 1985 | 525.1 | 21.124 | 0.67 | 0.01 |
| 2024 | 527.0 | 21.053 | 0.68 | 0.01 |
| 2064 | 563.8 | 21.168 | 0.67 | 0.01 |
| 2104 | 568.7 | 21.437 | 0.66 | 0.01 |
| 2143 | 577.1 | 21.284 | 0.66 | 0.01 |
| 2183 | 571.4 | 21.406 | 0.65 | 0.01 |
| 2223 | 578.9 | 21.214 | 0.64 | 0.01 |
| 2262 | 627.9 | 21.742 | 0.63 | 0.01 |
| 2302 | 614.4 | 21.741 | 0.62 | 0.01 |
| 2342 | 624.4 | 21.764 | 0.63 | 0.01 |
| 2381 | 650.0 | 21.930 | 0.61 | 0.01 |
| 2421 | 646.3 | 21.776 | 0.61 | 0.01 |
| 2461 | 672.6 | 22.343 | 0.59 | 0.02 |
| 2500 | 680.3 | 22.167 | 0.59 | 0.01 |
| 2540 | 682.6 | 22.062 | 0.61 | 0.02 |
| 2580 | 711.0 | 22.646 | 0.59 | 0.02 |
| 2620 | 755.7 | 22.828 | 0.57 | 0.02 |
| 2659 | 777.3 | 23.002 | 0.53 | 0.03 |
| 2699 | 759.7 | 22.626 | 0.56 | 0.02 |
| 2739 | 745.3 | 22.235 | 0.59 | 0.03 |
| 2778 | 772.6 | 22.665 | 0.56 | 0.03 |
| 2818 | 794.3 | 22.624 | 0.55 | 0.03 |
| 2858 | 798.3 | 22.598 | 0.55 | 0.03 |
| 2897 | 788.1 | 22.695 | 0.57 | 0.03 |
| 2937 | 810.2 | 22.893 | 0.54 | 0.03 |
| 2977 | 805.1 | 22.587 | 0.54 | 0.03 |
| 3016 | 815.5 | 22.589 | 0.52 | 0.03 |
| 3056 | 854.8 | 23.179 | 0.47 | 0.07 |
| 3096 | 929.6 | 24.149 | 0.42 | 0.56 |
| 3135 | 940.9 | 23.917 | 0.36 | 0.59 |
| 3175 | 1064.8 | 25.909 | 0.09 | 5.56 |
| 3215 | 1172.9 | 28.008 | 0.00 | 17.99 |
| 3254 | 1185.2 | 28.308 | 0.00 | 26.36 |
| 3294 | 1228.8 | 29.720 | 0.00 | 35.04 |
| 3334 | 1266.3 | 29.517 | -0.01 | 40.22 |

Read in the same way, the runs give:

| Run | Order lost (K) | Flows (K) |
| --- | --- | --- |
| 1 | 3096 | 3096 |
| 2 | 3016 | 3016 |
| 3 | 3175 | 3175 |

Over 3 independent heating runs the order was lost at 3096 ± 46 K. That error is the runs' scatter, and leaves out the potential's own. It is the standard error of the mean, or half the step between rows if that is larger.

### The crystal beside its own melt

A second copy of the box was melted, and cooled to 2180 K. That melt and the crystal were each followed there for 4 ps at zero pressure. The enthalpy is from the crystal at rest. Errors are from five blocks, and are doubled, since blocks so short are correlated.

|  | Enthalpy (meV/atom) | V (Å³/atom) |
| --- | --- | --- |
| Crystal | 618.3 ± 18.5 | 21.736 ± 0.099 |
| Melt | 902.0 ± 11.2 | 25.789 ± 0.271 |

So the heat of melting at that temperature is 902.0 − 618.3 = 284 ± 22 meV per atom, and the volume changes by 25.789/21.736 − 1 = 19%. A melt that is thick at that temperature may not have had time to settle, which those errors leave out.

A surface takes away the barrier to melting, so such a melt was stacked on a slab of the crystal 33.3 Å thick, cut across the c axis where that leaves the least dipole. That gave 720 atoms, 54.1 Å long, with two interfaces of 313 Å². Copies settled for 2 ps at each temperature and then ran for 20 ps at zero pressure. Melting takes up heat and freezing gives it out, so the enthalpy shows which side grows. The table has it in meV per atom, from the mean of each run's first three values.

| Time (ps) | 1730 K | 1950 K | 2170 K | 2380 K | 2600 K | 2820 K |
| --- | --- | --- | --- | --- | --- | --- |
| 0.5 | 13.2 | 11.5 | 4.1 | 1.7 | -24.9 | -19.4 |
| 1.5 | 5.2 | -4.2 | -0.7 | 7.5 | 11.2 | 0.5 |
| 2.5 | -18.4 | -7.4 | -3.5 | -9.2 | 13.8 | 18.9 |
| 3.5 | -15.7 | -4.9 | -9.2 | -29.0 | 30.9 | 38.3 |
| 4.5 | -19.5 | -7.9 | 3.4 | -30.7 | 39.2 | 38.1 |
| 5.5 | -21.9 | -12.3 | -3.5 | -19.9 | 52.4 | 53.0 |
| 6.5 | -30.3 | -25.7 | 1.9 | -13.2 | 15.0 | 68.8 |
| 7.5 | -53.4 | -33.0 | 1.7 | -15.7 | 12.8 | 68.2 |
| 8.5 | -55.9 | -31.6 | 3.0 | -12.4 | 39.7 | 76.6 |
| 9.5 | -43.3 | -38.7 | -3.9 | 15.7 | 52.9 | 79.1 |
| 10.5 | -48.8 | -45.5 | 6.6 | 1.2 | 62.9 | 81.8 |
| 11.5 | -68.5 | -50.2 | 12.0 | -10.8 | 67.7 | 73.7 |
| 12.5 | -77.8 | -56.9 | 5.0 | -9.3 | 67.8 | 89.8 |
| 13.5 | -56.5 | -88.5 | -4.1 | -8.0 | 67.8 | 106.3 |
| 14.5 | -59.4 | -87.4 | -13.6 | 2.5 | 63.5 | 119.5 |
| 15.5 | -73.4 | -75.7 | -16.3 | 5.4 | 57.5 | 112.0 |
| 16.5 | -74.4 | -70.3 | 2.5 | 0.3 | 56.4 | 102.3 |
| 17.5 | -80.9 | -86.1 | -18.8 | 13.5 | 54.7 | 125.0 |
| 18.5 | -63.0 | -80.5 | -21.2 | -0.5 | 50.6 | 108.2 |
| 19.5 | -67.6 | -80.9 | -4.4 | -12.1 | 48.9 | 125.0 |

The mean of the last three values, over the heat of melting of 284 meV per atom, is the run's rise, which is about the share of the box that melted between those times. It misses what melted sooner, so it can be small in a hot run whose slab has gone. Its error is from the scatter between successive values, taken 1.6 times since they are correlated. The table also gives the share of each element's atoms in the slab that ended within 1.5 Å of where they began, and the share of the melt's atoms within 0.7 Å of the crystal's lattice, carried on beyond its faces, at the start and at the end. A run melts if its rise is over 6% and over twice its error. If instead no element kept 30% of its places, its slab counts as gone, by melting while it settled, provided that a colder run melted. Otherwise it has only left its places, as sliding would do too. It grows if half the melt ends on the lattice, or if the enthalpy fell by 6% and the share on the lattice rose by 10 points, since a cold melt also gives out heat by relaxing.

| T (K) | Rise (%) | H kept (%) | N kept (%) | S kept (%) | Sr kept (%) | Melt on the lattice (%) | Verdict |
| --- | --- | --- | --- | --- | --- | --- | --- |
| 1730 | -25 ± 4 | 100 | 100 | 100 | 99 | 12 to 56 | grows |
| 1950 | -29 ± 3 | 96 | 98 | 94 | 95 | 8 to 39 | grows |
| 2170 | -5 ± 3 | 86 | 92 | 80 | 88 | 5 to 10 | steady |
| 2380 | 0 ± 4 | 67 | 74 | 76 | 81 | 2 to 2 | steady |
| 2600 | 18 ± 5 | 34 | 38 | 38 | 42 | 2 to 2 | melts |
| 2820 | 42 ± 4 | 2 | 0 | 0 | 1 | 2 to 1 | melts |

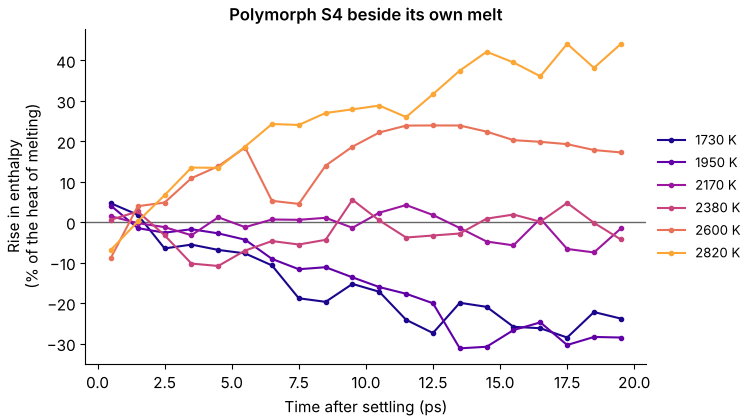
The enthalpy of a box of polymorph S4 and its melt against time, at 6 temperatures, from each run's start and as a share of the heat of melting. A rising line is melting, and a falling one is growth or a relaxing melt. A level line is a slab that neither melts nor grows, or one that has already gone.

Beside its own melt it grew at 1950 K and melted from 2600 K, so the potential's melting point lies between the two. A complex crystal grows far more slowly than it melts, and a slab this thin can melt a little below the bulk. This is melting to a liquid of the same composition, and a real sample may first split into other compounds, which takes longer than any of these runs.

### Runs at fixed temperatures

Independent runs began from the crystal at rest. Each settled for 5 ps and was measured for 10 ps at zero pressure, and then ran for 10 ps in its mean cell with a weak thermostat, so that the vibrations are undisturbed. The temperatures were chosen from the runs above. The enthalpy is measured from the crystal at rest, and errors are from five blocks, taken 1.5 times since blocks so short are correlated.

| T set (K) | T found (K) | Enthalpy (meV/atom) | V (Å³/atom) | a (Å) | b (Å) | c (Å) | α (°) | β (°) | γ (°) |
| --- | --- | --- | --- | --- | --- | --- | --- | --- | --- |
| 300 | 297 | 78.1 ± 0.5 | 19.343 ± 0.019 | 4.022 ± 0.005 | 5.975 ± 0.005 | 8.050 ± 0.008 | 89.88 ± 0.17 | 89.83 ± 0.06 | 90.20 ± 0.19 |
| 825 | 852 | 243.2 ± 6.9 | 19.956 ± 0.068 | 4.089 ± 0.004 | 5.962 ± 0.014 | 8.187 ± 0.014 | 89.40 ± 0.22 | 90.11 ± 0.23 | 90.20 ± 0.28 |
| 1350 | 1360 | 384.8 ± 2.7 | 20.470 ± 0.037 | 4.149 ± 0.016 | 5.937 ± 0.019 | 8.312 ± 0.024 | 90.44 ± 0.44 | 89.82 ± 0.41 | 89.66 ± 0.34 |
| 1875 | 1867 | 525.5 ± 6.7 | 21.128 ± 0.080 | 4.213 ± 0.011 | 6.000 ± 0.017 | 8.363 ± 0.029 | 90.75 ± 0.23 | 90.36 ± 0.27 | 89.77 ± 0.79 |
| 2400 | 2414 | 688.1 ± 3.2 | 22.008 ± 0.199 | 4.265 ± 0.013 | 6.140 ± 0.065 | 8.407 ± 0.030 | 89.63 ± 0.36 | 90.48 ± 0.50 | 90.29 ± 0.39 |

A run that is still changing shows a drift. These are successive tenths of each measured stretch, as the enthalpy in meV per atom and V in Å³ per atom.

| Tenth | 300 K | 825 K | 1350 K | 1875 K | 2400 K |
| --- | --- | --- | --- | --- | --- |
| 1 | 77.8, 19.339 | 238.7, 19.896 | 394.6, 20.422 | 519.9, 21.026 | 693.8, 22.139 |
| 2 | 77.5, 19.373 | 237.6, 20.009 | 373.3, 20.355 | 524.8, 21.133 | 676.7, 22.610 |
| 3 | 78.6, 19.315 | 252.6, 20.041 | 372.4, 20.463 | 520.3, 21.168 | 689.4, 22.446 |
| 4 | 79.6, 19.347 | 248.1, 19.883 | 387.4, 20.464 | 509.9, 20.771 | 687.6, 22.032 |
| 5 | 78.0, 19.269 | 246.6, 19.921 | 393.9, 20.392 | 544.9, 21.064 | 698.8, 21.830 |
| 6 | 78.8, 19.334 | 247.4, 20.016 | 386.6, 20.570 | 539.0, 21.384 | 664.7, 21.614 |
| 7 | 77.8, 19.333 | 255.7, 20.126 | 390.5, 20.515 | 529.8, 21.300 | 690.3, 21.535 |
| 8 | 78.5, 19.412 | 249.4, 20.054 | 384.0, 20.575 | 521.0, 21.239 | 696.7, 21.910 |
| 9 | 76.5, 19.380 | 225.2, 19.843 | 384.3, 20.436 | 528.1, 21.001 | 684.3, 21.985 |
| 10 | 77.6, 19.329 | 230.1, 19.767 | 381.0, 20.502 | 517.5, 21.196 | 698.9, 21.984 |

Straight lines were put through the runs at 300 and 825 K. They take the two coldest runs, and further ones for as long as the framework stands, no element diffuses and the relaxed frame stays within 3 meV per atom of the coldest's (below). A line's slope is Σ (T − T̄) y / Σ (T − T̄)², where T is the temperature found and Σ (T − T̄)² = 154012 K². With y = ln V, the volume's expansion is 8.655/154012 = 56 ± 6 × 10⁻⁶/K. The same for a, b and c gives 30 ± 3, -4 ± 5 and 30 ± 4 × 10⁻⁶/K. With y the enthalpy in meV, the heat capacity is 45810/154012 = 0.2974 meV/K per atom, or 3.45 ± 0.14 k. The errors are from the blocks' errors, or from the points' scatter about the line where that is larger. These are means over that range with classical nuclei, and a classical harmonic crystal has exactly 3 k. Here H's order falls from 0.93 to 0.36 and the frame from 825 K relaxes to 6.8 meV per atom above that from 300 K, so the slopes need not be those of the undisturbed crystal at 300 K.

### Whether it survives

The last frame of each run was relaxed at 0 K, cell and all. A crystal that only vibrated returns to its starting energy, one that gathered defects ends above it, and an end below it is a lower structure or distortion that this box can hold. The framework counts as standing if the order's mean over the atoms is over 0.2 and some element's is over 0.3.

| T (K) | H order | N order | S order | Sr order | Mean order | Relaxed energy (meV/atom) | Relaxed V (Å³/atom) | Atoms off their sites |
| --- | --- | --- | --- | --- | --- | --- | --- | --- |
| 300 | 0.93 | 0.97 | 0.98 | 0.98 | 0.97 | 0.0 | 19.081 | 0 |
| 825 | 0.36 | 0.89 | 0.91 | 0.94 | 0.81 | 6.8 | 19.158 | 22 H, 18 Sr |
| 1350 | 0.24 | 0.83 | 0.86 | 0.88 | 0.73 | 12.0 | 19.281 | 21 H, 5 Sr |
| 1875 | 0.20 | 0.76 | 0.80 | 0.79 | 0.67 | 11.7 | 19.189 | 15 H, 10 Sr |
| 2400 | 0.21 | 0.70 | 0.74 | 0.73 | 0.62 | 14.5 | 19.159 | 25 H, 13 Sr |

The framework stood for 25 ps at 300, 825, 1350, 1875 and 2400 K. Relaxed at 0 K, the last frame from 300 K returned to the starting structure. That from 2400 K ended 14.5 meV per atom above the starting structure, with 38 atoms more than 0.7 Å from any starting site of their element, and 825, 1350 and 1875 K gave a higher state too. Most H atoms were at some time over 1 Å from their first site at 825, 1350, 1875 and 2400 K, though no D was resolved. Wide swings, groups that turn or tilt, and a few hops can each do that. No element's own diffusion was resolved while the framework stood.

### Thermal motion

The atoms' paths were followed over the last 20 ps of each run.

The mean squared displacement of H, in Å²:

| Time (ps) | 300 K | 825 K | 1350 K | 1875 K | 2400 K |
| --- | --- | --- | --- | --- | --- |
| 0.05 | 0.103 | 0.617 | 1.039 | 1.389 | 1.632 |
| 0.10 | 0.151 | 0.770 | 1.282 | 1.690 | 2.016 |
| 0.15 | 0.210 | 0.927 | 1.536 | 1.913 | 2.249 |
| 0.20 | 0.197 | 1.040 | 1.742 | 2.100 | 2.399 |
| 0.30 | 0.145 | 1.133 | 1.899 | 2.199 | 2.467 |
| 0.50 | 0.150 | 1.198 | 1.901 | 2.097 | 2.361 |
| 0.79 | 0.154 | 1.314 | 1.905 | 2.090 | 2.338 |
| 1.24 | 0.152 | 1.444 | 1.946 | 2.135 | 2.387 |
| 1.98 | 0.150 | 1.536 | 1.959 | 2.130 | 2.331 |
| 3.03 | 0.155 | 1.579 | 1.859 | 2.109 | 2.379 |
| 4.02 | 0.146 | 1.622 | 1.897 | 2.118 | 2.336 |
| 5.01 | 0.152 | 1.691 | 1.913 | 2.071 | 2.322 |
| 6.00 | 0.152 | 1.649 | 1.866 | 2.065 | 2.405 |
| 6.99 | 0.157 | 1.661 | 1.900 | 2.139 | 2.360 |
| 8.04 | 0.155 | 1.728 | 1.845 | 2.050 | 2.425 |

The mean squared displacement of N, in Å²:

| Time (ps) | 300 K | 825 K | 1350 K | 1875 K | 2400 K |
| --- | --- | --- | --- | --- | --- |
| 0.05 | 0.067 | 0.196 | 0.323 | 0.481 | 0.615 |
| 0.10 | 0.045 | 0.202 | 0.371 | 0.588 | 0.807 |
| 0.15 | 0.058 | 0.191 | 0.338 | 0.530 | 0.775 |
| 0.20 | 0.069 | 0.224 | 0.369 | 0.571 | 0.818 |
| 0.30 | 0.057 | 0.214 | 0.378 | 0.594 | 0.860 |
| 0.50 | 0.050 | 0.204 | 0.354 | 0.561 | 0.824 |
| 0.79 | 0.054 | 0.212 | 0.352 | 0.541 | 0.784 |
| 1.24 | 0.056 | 0.221 | 0.366 | 0.570 | 0.808 |
| 1.98 | 0.051 | 0.228 | 0.369 | 0.564 | 0.794 |
| 3.03 | 0.054 | 0.222 | 0.361 | 0.558 | 0.792 |
| 4.02 | 0.050 | 0.223 | 0.350 | 0.564 | 0.812 |
| 5.01 | 0.055 | 0.224 | 0.347 | 0.550 | 0.765 |
| 6.00 | 0.054 | 0.223 | 0.358 | 0.545 | 0.806 |
| 6.99 | 0.054 | 0.236 | 0.374 | 0.563 | 0.801 |
| 8.04 | 0.055 | 0.222 | 0.353 | 0.574 | 0.801 |

The mean squared displacement of S, in Å²:

| Time (ps) | 300 K | 825 K | 1350 K | 1875 K | 2400 K |
| --- | --- | --- | --- | --- | --- |
| 0.05 | 0.042 | 0.111 | 0.183 | 0.262 | 0.336 |
| 0.10 | 0.059 | 0.167 | 0.293 | 0.452 | 0.628 |
| 0.15 | 0.035 | 0.120 | 0.231 | 0.393 | 0.600 |
| 0.20 | 0.055 | 0.161 | 0.271 | 0.421 | 0.605 |
| 0.30 | 0.037 | 0.146 | 0.282 | 0.460 | 0.695 |
| 0.50 | 0.036 | 0.129 | 0.247 | 0.399 | 0.601 |
| 0.79 | 0.047 | 0.140 | 0.242 | 0.372 | 0.561 |
| 1.24 | 0.047 | 0.148 | 0.263 | 0.400 | 0.585 |
| 1.98 | 0.042 | 0.149 | 0.254 | 0.405 | 0.595 |
| 3.03 | 0.044 | 0.150 | 0.253 | 0.395 | 0.588 |
| 4.02 | 0.042 | 0.146 | 0.248 | 0.394 | 0.602 |
| 5.01 | 0.042 | 0.144 | 0.245 | 0.397 | 0.582 |
| 6.00 | 0.046 | 0.149 | 0.241 | 0.400 | 0.576 |
| 6.99 | 0.045 | 0.138 | 0.271 | 0.376 | 0.607 |
| 8.04 | 0.043 | 0.155 | 0.273 | 0.384 | 0.595 |

The mean squared displacement of Sr, in Å²:

| Time (ps) | 300 K | 825 K | 1350 K | 1875 K | 2400 K |
| --- | --- | --- | --- | --- | --- |
| 0.05 | 0.018 | 0.052 | 0.084 | 0.121 | 0.155 |
| 0.10 | 0.050 | 0.150 | 0.248 | 0.364 | 0.474 |
| 0.15 | 0.067 | 0.220 | 0.377 | 0.564 | 0.758 |
| 0.20 | 0.064 | 0.237 | 0.428 | 0.651 | 0.905 |
| 0.30 | 0.042 | 0.203 | 0.389 | 0.592 | 0.878 |
| 0.50 | 0.040 | 0.190 | 0.320 | 0.469 | 0.694 |
| 0.79 | 0.046 | 0.202 | 0.326 | 0.465 | 0.676 |
| 1.24 | 0.046 | 0.217 | 0.346 | 0.501 | 0.712 |
| 1.98 | 0.041 | 0.227 | 0.342 | 0.497 | 0.715 |
| 3.03 | 0.046 | 0.229 | 0.334 | 0.488 | 0.723 |
| 4.02 | 0.039 | 0.237 | 0.326 | 0.494 | 0.719 |
| 5.01 | 0.043 | 0.232 | 0.325 | 0.497 | 0.691 |
| 6.00 | 0.044 | 0.234 | 0.327 | 0.495 | 0.719 |
| 6.99 | 0.045 | 0.239 | 0.341 | 0.478 | 0.743 |
| 8.04 | 0.043 | 0.245 | 0.339 | 0.474 | 0.749 |

U is the variance of an atom's position along one direction, for the atoms that kept to one site, with their mean position over each picosecond within 1 Å of it, and B = 8π²U is the thermal factor that diffraction would measure. Their errors are from the scatter among copies of one site, and from how far the run was off its temperature, and are doubled, since the copies don't move independently. The counts and the furthest move compare an atom's mean position in the last picosecond with that in the first, so they leave out vibration and fast turning. D is a sixth of the slope of the mean squared displacement, between a tenth and four tenths of the run. It is resolved if it's over three times its error, from resampling the atoms, and ten atoms went beyond 2 Å, or if it's over twice its error and five went beyond 6 Å. The element then diffuses if two went beyond 6 Å, and otherwise D is an upper limit. Short of that, it changes place if any atom went beyond 2 Å, and strays if over a quarter of its atoms didn't keep to one site. Otherwise it vibrates, off its site if half its atoms ended over 0.5 Å from any.

| T (K) | Element | Atoms | Kept one site | Median from a site (Å) | U (Å²) | B (Å²) | Over 2 Å | Over 6 Å | Furthest (Å) | D (cm²/s) | Verdict |
| --- | --- | --- | --- | --- | --- | --- | --- | --- | --- | --- | --- |
| 300 | H | 48 | 48 | 0.06 | 0.0253 ± 0.0009 | 2.00 ± 0.07 | 0 | 0 | 0.2 | not resolved | vibrates |
| 300 | N | 48 | 48 | 0.02 | 0.0089 ± 0.0003 | 0.70 ± 0.02 | 0 | 0 | 0.0 | not resolved | vibrates |
| 300 | S | 48 | 48 | 0.02 | 0.0074 ± 0.0002 | 0.58 ± 0.02 | 0 | 0 | 0.0 | not resolved | vibrates |
| 300 | Sr | 96 | 96 | 0.03 | 0.0072 ± 0.0002 | 0.57 ± 0.02 | 0 | 0 | 0.1 | not resolved | vibrates |
| 825 | H | 48 | 0 | 0.59 | none | none | 0 | 0 | 1.5 | not resolved | strays |
| 825 | N | 48 | 48 | 0.13 | 0.0368 ± 0.0025 | 2.91 ± 0.20 | 0 | 0 | 0.2 | not resolved | vibrates |
| 825 | S | 48 | 48 | 0.16 | 0.0244 ± 0.0017 | 1.92 ± 0.13 | 0 | 0 | 0.1 | not resolved | vibrates |
| 825 | Sr | 96 | 96 | 0.19 | 0.0382 ± 0.0027 | 3.02 ± 0.21 | 0 | 0 | 0.7 | not resolved | vibrates |
| 1350 | H | 48 | 0 | 0.94 | none | none | 0 | 0 | 1.0 | not resolved | strays |
| 1350 | N | 48 | 48 | 0.18 | 0.0597 ± 0.0012 | 4.71 ± 0.09 | 0 | 0 | 0.2 | not resolved | vibrates |
| 1350 | S | 48 | 48 | 0.20 | 0.0420 ± 0.0010 | 3.32 ± 0.08 | 0 | 0 | 0.2 | not resolved | vibrates |
| 1350 | Sr | 96 | 96 | 0.26 | 0.0554 ± 0.0012 | 4.38 ± 0.10 | 0 | 0 | 0.4 | not resolved | vibrates |
| 1875 | H | 48 | 0 | 0.93 | none | none | 0 | 0 | 0.9 | not resolved | strays |
| 1875 | N | 48 | 48 | 0.20 | 0.0928 ± 0.0016 | 7.32 ± 0.13 | 0 | 0 | 0.3 | not resolved | vibrates |
| 1875 | S | 48 | 48 | 0.23 | 0.0662 ± 0.0013 | 5.22 ± 0.10 | 0 | 0 | 0.2 | not resolved | vibrates |
| 1875 | Sr | 96 | 96 | 0.27 | 0.0815 ± 0.0015 | 6.44 ± 0.12 | 0 | 0 | 0.5 | not resolved | vibrates |
| 2400 | H | 48 | 0 | 0.93 | none | none | 0 | 0 | 0.8 | not resolved | strays |
| 2400 | N | 48 | 48 | 0.21 | 0.1332 ± 0.0033 | 10.52 ± 0.26 | 0 | 0 | 0.4 | not resolved | vibrates |
| 2400 | S | 48 | 48 | 0.25 | 0.0974 ± 0.0026 | 7.69 ± 0.21 | 0 | 0 | 0.3 | not resolved | vibrates |
| 2400 | Sr | 96 | 96 | 0.32 | 0.1177 ± 0.0024 | 9.29 ± 0.19 | 0 | 0 | 0.6 | not resolved | vibrates |

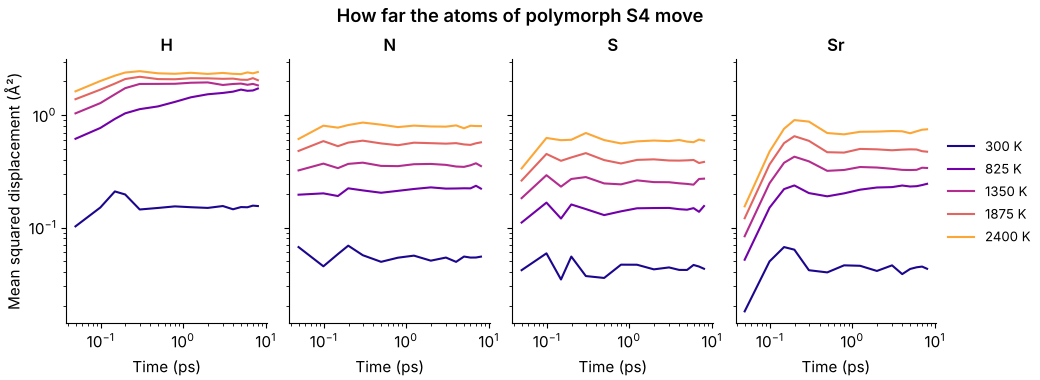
Each element's mean squared displacement against time in polymorph S4, with no defects put in. A level line is bounded motion, such as vibration or a group's turning, and one that keeps rising is hopping, diffusion or the sliding of layers or chains.

### Radial distributions

g(r) is the density of one element's atoms at a distance r from another's, over their mean density. It was gathered in the mean cell in steps of 0.05 Å, and is printed in steps of 0.1 Å from the first that isn't empty.

At 300 K:

| r (Å) | H–H | H–N | H–S | H–Sr | N–N | N–S | N–Sr | S–S | S–Sr | Sr–Sr |
| --- | --- | --- | --- | --- | --- | --- | --- | --- | --- | --- |
| 0.95 | 0 | 6.81 | 0 | 0 | 0 | 0 | 0 | 0 | 0 | 0 |
| 1.05 | 0 | 64.35 | 0 | 0 | 0 | 0 | 0 | 0 | 0 | 0 |
| 1.15 | 0 | 0.78 | 0 | 0 | 0 | 0 | 0 | 0 | 0 | 0 |
| 1.25 | 0 | 0 | 0 | 0 | 0 | 0 | 0 | 0 | 0 | 0 |
| 1.35 | 0 | 0 | 0 | 0 | 0 | 0 | 0 | 0 | 0 | 0 |
| 1.45 | 0 | 0 | 0 | 0 | 0 | 0 | 0 | 0 | 0 | 0 |
| 1.55 | 0 | 0 | 0 | 0 | 0 | 0 | 0 | 0 | 0 | 0 |
| 1.65 | 0 | 0 | 0 | 0 | 0 | 0 | 0 | 0 | 0 | 0 |
| 1.75 | 0 | 0 | 0 | 0 | 0 | 0 | 0 | 0 | 0 | 0 |
| 1.85 | 0 | 0 | 0 | 0 | 0 | 0 | 0 | 0 | 0 | 0 |
| 1.95 | 0 | 0 | 0 | 0 | 0 | 0 | 0 | 0 | 0 | 0 |
| 2.05 | 0 | 0 | 0 | 0 | 0 | 0 | 0 | 0 | 0 | 0 |
| 2.15 | 0 | 0 | 0 | 0 | 0 | 0 | 0 | 0 | 0 | 0 |
| 2.25 | 0 | 0 | 0 | 0.04 | 0 | 0 | 0.07 | 0 | 0 | 0 |
| 2.35 | 0 | 0 | 0 | 0.35 | 0 | 0 | 1.08 | 0 | 0 | 0 |
| 2.45 | 0 | 0 | 0 | 1.56 | 0 | 0 | 2.97 | 0 | 0 | 0 |
| 2.55 | 0 | 0 | 0 | 3.26 | 0 | 0 | 3.43 | 0 | 0 | 0 |
| 2.65 | 0 | 0 | 0.01 | 4.69 | 0 | 0 | 5.51 | 0 | 0 | 0 |
| 2.75 | 0 | 0 | 0.10 | 4.29 | 0 | 0 | 7.17 | 0 | 0.35 | 0 |
| 2.85 | 0 | 0 | 0.44 | 3.37 | 0 | 0 | 4.34 | 0 | 3.94 | 0 |
| 2.95 | 0 | 0 | 1.38 | 2.60 | 0 | 0 | 1.58 | 0 | 10.21 | 0 |
| 3.05 | 0 | 0 | 2.63 | 2.13 | 0 | 0 | 0.38 | 0 | 8.21 | 0 |
| 3.15 | 0 | 0.02 | 3.35 | 1.39 | 0 | 0 | 0.11 | 0 | 2.65 | 0 |
| 3.25 | 0.03 | 0.10 | 3.12 | 0.80 | 0 | 0 | 0.18 | 0 | 0.41 | 0 |
| 3.35 | 0.05 | 0.20 | 2.18 | 1.00 | 0 | 0 | 0.39 | 0 | 0.04 | 0 |
| 3.45 | 0.12 | 0.57 | 1.37 | 1.51 | 0 | 0 | 0.71 | 0 | 0 | 0.03 |
| 3.55 | 0.43 | 0.96 | 0.88 | 0.73 | 0 | 0 | 0.81 | 0.01 | 0 | 0.21 |
| 3.65 | 0.50 | 1.68 | 0.86 | 0.17 | 0.03 | 0.15 | 0.58 | 0.04 | 0 | 1.30 |
| 3.75 | 0.89 | 2.24 | 1.02 | 0.03 | 0.21 | 1.11 | 0.32 | 0.17 | 0 | 3.11 |
| 3.85 | 1.31 | 2.69 | 1.07 | 0.09 | 1.56 | 3.47 | 0.04 | 1.15 | 0 | 4.81 |
| 3.95 | 1.51 | 2.83 | 0.81 | 0.23 | 4.58 | 6.62 | 0.01 | 2.92 | 0.01 | 4.59 |
| 4.05 | 1.54 | 2.54 | 0.70 | 0.38 | 7.04 | 7.76 | 0 | 4.09 | 0.06 | 3.32 |
| 4.15 | 1.68 | 2.34 | 0.60 | 0.49 | 7.03 | 6.14 | 0 | 5.54 | 0.21 | 2.62 |
| 4.25 | 1.56 | 1.67 | 0.73 | 0.45 | 4.79 | 2.42 | 0 | 5.98 | 0.44 | 1.91 |
| 4.35 | 2.07 | 1.02 | 1.10 | 0.35 | 1.73 | 0.60 | 0.01 | 4.48 | 0.57 | 1.27 |
| 4.45 | 2.17 | 0.57 | 1.77 | 0.30 | 0.36 | 0.07 | 0.09 | 1.78 | 0.46 | 1.18 |
| 4.55 | 2.55 | 0.20 | 2.15 | 0.42 | 0.05 | 0 | 0.44 | 0.26 | 0.22 | 1.17 |
| 4.65 | 2.61 | 0.14 | 2.40 | 0.65 | 0 | 0 | 1.02 | 0.02 | 0.12 | 1.25 |
| 4.75 | 2.16 | 0.33 | 1.59 | 0.90 | 0 | 0 | 1.32 | 0.01 | 0.26 | 0.69 |
| 4.85 | 1.50 | 0.93 | 0.78 | 1.05 | 0 | 0 | 1.56 | 0 | 1.04 | 0.23 |
| 4.95 | 0.94 | 1.82 | 0.22 | 0.97 | 0 | 0 | 1.85 | 0 | 2.46 | 0.04 |
| 5.05 | 0.34 | 2.49 | 0.07 | 0.83 | 0 | 0 | 1.91 | 0 | 2.85 | 0.01 |
| 5.15 | 0.06 | 2.01 | 0.10 | 0.92 | 0 | 0 | 1.31 | 0 | 1.79 | 0.02 |
| 5.25 | 0.03 | 1.01 | 0.33 | 0.97 | 0 | 0.01 | 0.98 | 0 | 0.58 | 0.12 |
| 5.35 | 0 | 0.29 | 0.68 | 1.04 | 0 | 0.18 | 0.87 | 0 | 0.09 | 0.47 |
| 5.45 | 0 | 0.06 | 0.97 | 1.10 | 0.01 | 0.81 | 0.61 | 0 | 0.11 | 0.83 |
| 5.55 | 0.02 | 0.01 | 1.14 | 1.18 | 0.03 | 1.64 | 0.23 | 0 | 0.25 | 0.76 |
| 5.65 | 0.09 | 0 | 1.06 | 1.30 | 0.08 | 2.47 | 0.06 | 0.02 | 0.40 | 0.33 |
| 5.75 | 0.41 | 0.01 | 1.01 | 1.23 | 0.41 | 2.34 | 0.04 | 0.19 | 0.56 | 0.34 |
| 5.85 | 0.95 | 0.07 | 0.93 | 1.10 | 0.80 | 1.42 | 0.17 | 0.87 | 0.77 | 0.91 |
| 5.95 | 1.89 | 0.22 | 1.05 | 1.09 | 1.09 | 0.53 | 0.44 | 1.52 | 1.02 | 1.47 |

At 825 K:

| r (Å) | H–H | H–N | H–S | H–Sr | N–N | N–S | N–Sr | S–S | S–Sr | Sr–Sr |
| --- | --- | --- | --- | --- | --- | --- | --- | --- | --- | --- |
| 0.95 | 0 | 15.60 | 0 | 0 | 0 | 0 | 0 | 0 | 0 | 0 |
| 1.05 | 0 | 49.99 | 0 | 0 | 0 | 0 | 0 | 0 | 0 | 0 |
| 1.15 | 0 | 7.95 | 0 | 0 | 0 | 0 | 0 | 0 | 0 | 0 |
| 1.25 | 0 | 0.13 | 0 | 0 | 0 | 0 | 0 | 0 | 0 | 0 |
| 1.35 | 0 | 0 | 0 | 0 | 0 | 0 | 0 | 0 | 0 | 0 |
| 1.45 | 0 | 0 | 0 | 0 | 0 | 0 | 0 | 0 | 0 | 0 |
| 1.55 | 0 | 0 | 0 | 0 | 0 | 0 | 0 | 0 | 0 | 0 |
| 1.65 | 0 | 0 | 0 | 0 | 0 | 0 | 0 | 0 | 0 | 0 |
| 1.75 | 0 | 0 | 0 | 0 | 0 | 0 | 0 | 0 | 0 | 0 |
| 1.85 | 0 | 0 | 0 | 0 | 0 | 0 | 0 | 0 | 0 | 0 |
| 1.95 | 0.03 | 0 | 0 | 0 | 0 | 0 | 0 | 0 | 0 | 0 |
| 2.05 | 0.06 | 0 | 0 | 0.05 | 0 | 0 | 0 | 0 | 0 | 0 |
| 2.15 | 0.14 | 0 | 0 | 0.37 | 0 | 0 | 0.01 | 0 | 0 | 0 |
| 2.25 | 0.05 | 0 | 0 | 0.95 | 0 | 0 | 0.22 | 0 | 0 | 0 |
| 2.35 | 0.16 | 0 | 0 | 1.81 | 0 | 0 | 0.99 | 0 | 0 | 0 |
| 2.45 | 0.21 | 0 | 0 | 2.52 | 0 | 0 | 2.34 | 0 | 0.01 | 0 |
| 2.55 | 0.24 | 0 | 0 | 3.07 | 0 | 0 | 3.89 | 0 | 0.01 | 0 |
| 2.65 | 0.24 | 0.01 | 0.03 | 3.09 | 0 | 0 | 4.67 | 0 | 0.48 | 0 |
| 2.75 | 0.40 | 0.03 | 0.10 | 2.73 | 0 | 0 | 4.68 | 0 | 2.09 | 0 |
| 2.85 | 0.28 | 0.10 | 0.44 | 2.23 | 0 | 0 | 3.73 | 0 | 5.22 | 0 |
| 2.95 | 0.48 | 0.18 | 0.58 | 1.99 | 0 | 0 | 2.79 | 0 | 6.75 | 0 |
| 3.05 | 0.49 | 0.31 | 0.92 | 1.62 | 0 | 0 | 1.98 | 0 | 5.51 | 0 |
| 3.15 | 0.53 | 0.48 | 1.29 | 1.39 | 0.01 | 0 | 1.23 | 0 | 3.60 | 0.01 |
| 3.25 | 0.64 | 0.72 | 1.61 | 1.50 | 0.01 | 0 | 0.92 | 0 | 1.82 | 0.01 |
| 3.35 | 0.51 | 0.84 | 1.81 | 1.62 | 0.02 | 0.01 | 0.67 | 0 | 0.73 | 0.07 |
| 3.45 | 0.81 | 1.07 | 1.77 | 1.47 | 0.12 | 0.03 | 0.55 | 0 | 0.19 | 0.23 |
| 3.55 | 0.93 | 1.19 | 1.66 | 1.04 | 0.41 | 0.16 | 0.42 | 0.02 | 0.06 | 0.61 |
| 3.65 | 1.10 | 1.45 | 1.73 | 0.59 | 0.83 | 0.54 | 0.33 | 0.19 | 0.01 | 1.30 |
| 3.75 | 1.33 | 1.49 | 1.47 | 0.33 | 1.75 | 1.33 | 0.20 | 0.66 | 0.01 | 2.01 |
| 3.85 | 1.15 | 1.73 | 1.43 | 0.23 | 3.18 | 2.61 | 0.11 | 1.55 | 0.01 | 2.81 |
| 3.95 | 1.35 | 1.82 | 1.47 | 0.27 | 4.20 | 3.86 | 0.04 | 3.22 | 0 | 3.46 |
| 4.05 | 1.58 | 2.02 | 1.24 | 0.28 | 4.34 | 4.86 | 0.02 | 4.58 | 0.01 | 3.48 |
| 4.15 | 1.48 | 1.87 | 1.22 | 0.36 | 4.23 | 4.92 | 0.02 | 5.50 | 0.03 | 3.26 |
| 4.25 | 1.57 | 1.89 | 1.31 | 0.48 | 3.41 | 4.11 | 0.04 | 4.93 | 0.05 | 3.16 |
| 4.35 | 1.63 | 1.72 | 1.42 | 0.52 | 2.53 | 2.88 | 0.08 | 3.53 | 0.09 | 2.75 |
| 4.45 | 1.47 | 1.67 | 1.40 | 0.60 | 1.58 | 1.53 | 0.18 | 1.95 | 0.20 | 2.07 |
| 4.55 | 1.34 | 1.45 | 1.50 | 0.64 | 0.74 | 0.79 | 0.44 | 0.76 | 0.40 | 1.36 |
| 4.65 | 1.24 | 1.27 | 1.40 | 0.72 | 0.45 | 0.28 | 0.70 | 0.38 | 0.62 | 0.79 |
| 4.75 | 1.08 | 1.19 | 1.27 | 0.72 | 0.28 | 0.11 | 1.05 | 0.09 | 0.92 | 0.41 |
| 4.85 | 0.98 | 1.14 | 1.07 | 0.81 | 0.12 | 0.04 | 1.39 | 0.02 | 1.37 | 0.17 |
| 4.95 | 0.87 | 1.07 | 0.89 | 0.76 | 0.07 | 0.01 | 1.64 | 0 | 1.77 | 0.07 |
| 5.05 | 0.70 | 1.01 | 0.77 | 0.78 | 0.01 | 0.01 | 1.62 | 0 | 1.80 | 0.02 |
| 5.15 | 0.70 | 0.77 | 0.66 | 0.79 | 0.01 | 0.03 | 1.60 | 0 | 1.69 | 0.06 |
| 5.25 | 0.63 | 0.62 | 0.69 | 0.78 | 0.02 | 0.10 | 1.22 | 0 | 1.31 | 0.16 |
| 5.35 | 0.61 | 0.43 | 0.72 | 0.87 | 0.07 | 0.27 | 1.05 | 0 | 0.93 | 0.27 |
| 5.45 | 0.55 | 0.30 | 0.82 | 0.98 | 0.15 | 0.57 | 0.67 | 0 | 0.56 | 0.46 |
| 5.55 | 0.62 | 0.19 | 0.77 | 1.08 | 0.24 | 1.13 | 0.42 | 0.08 | 0.35 | 0.60 |
| 5.65 | 0.64 | 0.14 | 0.77 | 1.32 | 0.36 | 1.40 | 0.20 | 0.23 | 0.21 | 0.71 |
| 5.75 | 0.67 | 0.13 | 0.74 | 1.32 | 0.50 | 1.66 | 0.18 | 0.56 | 0.16 | 0.80 |
| 5.85 | 0.85 | 0.14 | 0.70 | 1.45 | 0.58 | 1.62 | 0.21 | 0.87 | 0.20 | 0.92 |
| 5.95 | 1.06 | 0.22 | 0.78 | 1.47 | 0.60 | 1.14 | 0.39 | 0.86 | 0.43 | 0.92 |

At 1350 K:

| r (Å) | H–H | H–N | H–S | H–Sr | N–N | N–S | N–Sr | S–S | S–Sr | Sr–Sr |
| --- | --- | --- | --- | --- | --- | --- | --- | --- | --- | --- |
| 0.85 | 0 | 0.09 | 0 | 0 | 0 | 0 | 0 | 0 | 0 | 0 |
| 0.95 | 0 | 19.51 | 0 | 0 | 0 | 0 | 0 | 0 | 0 | 0 |
| 1.05 | 0 | 44.02 | 0 | 0 | 0 | 0 | 0 | 0 | 0 | 0 |
| 1.15 | 0 | 10.83 | 0 | 0 | 0 | 0 | 0 | 0 | 0 | 0 |
| 1.25 | 0 | 0.78 | 0 | 0 | 0 | 0 | 0 | 0 | 0 | 0 |
| 1.35 | 0 | 0 | 0 | 0 | 0 | 0 | 0 | 0 | 0 | 0 |
| 1.45 | 0 | 0 | 0 | 0 | 0 | 0 | 0 | 0 | 0 | 0 |
| 1.55 | 0 | 0 | 0 | 0 | 0 | 0 | 0 | 0 | 0 | 0 |
| 1.65 | 0 | 0 | 0 | 0 | 0 | 0 | 0 | 0 | 0 | 0 |
| 1.75 | 0 | 0 | 0 | 0 | 0 | 0 | 0 | 0 | 0 | 0 |
| 1.85 | 0 | 0 | 0 | 0 | 0 | 0 | 0 | 0 | 0 | 0 |
| 1.95 | 0 | 0 | 0 | 0.07 | 0 | 0 | 0 | 0 | 0 | 0 |
| 2.05 | 0.09 | 0 | 0 | 0.19 | 0 | 0 | 0 | 0 | 0 | 0 |
| 2.15 | 0.11 | 0 | 0 | 0.84 | 0 | 0 | 0.06 | 0 | 0 | 0 |
| 2.25 | 0.21 | 0 | 0.01 | 1.52 | 0 | 0 | 0.32 | 0 | 0 | 0 |
| 2.35 | 0.33 | 0 | 0.01 | 1.95 | 0 | 0 | 1.21 | 0 | 0 | 0 |
| 2.45 | 0.30 | 0.01 | 0.03 | 2.44 | 0 | 0 | 2.35 | 0 | 0.02 | 0 |
| 2.55 | 0.32 | 0.02 | 0.07 | 2.72 | 0 | 0 | 3.67 | 0 | 0.22 | 0 |
| 2.65 | 0.51 | 0.10 | 0.09 | 2.62 | 0 | 0 | 4.11 | 0 | 1.03 | 0 |
| 2.75 | 0.31 | 0.10 | 0.24 | 2.13 | 0 | 0 | 3.99 | 0 | 2.81 | 0 |
| 2.85 | 0.42 | 0.27 | 0.38 | 2.12 | 0 | 0 | 3.57 | 0 | 4.51 | 0 |
| 2.95 | 0.52 | 0.29 | 0.49 | 1.85 | 0 | 0 | 2.75 | 0 | 5.52 | 0 |
| 3.05 | 0.67 | 0.51 | 0.74 | 1.63 | 0 | 0 | 2.22 | 0 | 4.62 | 0 |
| 3.15 | 0.63 | 0.61 | 1.00 | 1.59 | 0.01 | 0 | 1.59 | 0 | 3.36 | 0.01 |
| 3.25 | 0.59 | 0.80 | 1.32 | 1.53 | 0.01 | 0 | 1.23 | 0 | 2.10 | 0.02 |
| 3.35 | 0.77 | 1.11 | 1.39 | 1.43 | 0.09 | 0.09 | 0.92 | 0 | 1.30 | 0.17 |
| 3.45 | 0.94 | 1.06 | 1.52 | 1.29 | 0.30 | 0.13 | 0.71 | 0.07 | 0.69 | 0.33 |
| 3.55 | 1.14 | 1.37 | 1.47 | 1.11 | 0.83 | 0.37 | 0.50 | 0.14 | 0.38 | 0.65 |
| 3.65 | 1.30 | 1.39 | 1.47 | 0.94 | 1.20 | 0.88 | 0.33 | 0.58 | 0.14 | 1.16 |
| 3.75 | 1.09 | 1.52 | 1.51 | 0.54 | 1.91 | 1.42 | 0.25 | 1.01 | 0.07 | 1.76 |
| 3.85 | 1.24 | 1.55 | 1.40 | 0.39 | 2.92 | 2.43 | 0.11 | 1.72 | 0.03 | 2.57 |
| 3.95 | 1.32 | 1.54 | 1.62 | 0.46 | 3.50 | 3.18 | 0.06 | 2.74 | 0.03 | 2.97 |
| 4.05 | 1.30 | 1.80 | 1.48 | 0.38 | 3.75 | 3.70 | 0.04 | 3.73 | 0.02 | 3.22 |
| 4.15 | 1.27 | 1.70 | 1.44 | 0.43 | 3.59 | 4.15 | 0.04 | 4.29 | 0.03 | 3.35 |
| 4.25 | 1.52 | 1.75 | 1.48 | 0.42 | 3.08 | 3.54 | 0.07 | 4.28 | 0.08 | 3.14 |
| 4.35 | 1.37 | 1.75 | 1.47 | 0.47 | 2.54 | 2.79 | 0.11 | 3.23 | 0.13 | 2.75 |
| 4.45 | 1.49 | 1.75 | 1.42 | 0.59 | 2.04 | 2.23 | 0.22 | 2.63 | 0.26 | 2.20 |
| 4.55 | 1.32 | 1.55 | 1.44 | 0.56 | 1.23 | 1.51 | 0.43 | 1.70 | 0.37 | 1.63 |
| 4.65 | 1.18 | 1.38 | 1.34 | 0.65 | 0.77 | 0.92 | 0.68 | 0.92 | 0.62 | 1.10 |
| 4.75 | 1.17 | 1.23 | 1.19 | 0.72 | 0.44 | 0.49 | 0.98 | 0.45 | 0.95 | 0.63 |
| 4.85 | 1.03 | 1.19 | 1.14 | 0.73 | 0.34 | 0.21 | 1.17 | 0.12 | 1.18 | 0.35 |
| 4.95 | 0.96 | 1.07 | 1.03 | 0.74 | 0.14 | 0.10 | 1.41 | 0.07 | 1.41 | 0.17 |
| 5.05 | 1.06 | 0.85 | 0.90 | 0.74 | 0.06 | 0.08 | 1.48 | 0.02 | 1.53 | 0.15 |
| 5.15 | 0.92 | 0.68 | 0.91 | 0.82 | 0.05 | 0.08 | 1.46 | 0 | 1.52 | 0.13 |
| 5.25 | 0.68 | 0.51 | 0.80 | 0.83 | 0.12 | 0.17 | 1.31 | 0 | 1.31 | 0.19 |
| 5.35 | 0.60 | 0.46 | 0.80 | 0.89 | 0.21 | 0.33 | 1.01 | 0.03 | 1.06 | 0.24 |
| 5.45 | 0.72 | 0.37 | 0.81 | 1.02 | 0.21 | 0.56 | 0.88 | 0.10 | 0.77 | 0.37 |
| 5.55 | 0.58 | 0.35 | 0.71 | 1.03 | 0.32 | 0.74 | 0.56 | 0.23 | 0.60 | 0.52 |
| 5.65 | 0.69 | 0.28 | 0.72 | 1.18 | 0.45 | 1.06 | 0.44 | 0.37 | 0.39 | 0.62 |
| 5.75 | 0.62 | 0.25 | 0.64 | 1.32 | 0.44 | 1.24 | 0.34 | 0.56 | 0.28 | 0.77 |
| 5.85 | 0.76 | 0.27 | 0.62 | 1.36 | 0.52 | 1.19 | 0.37 | 0.87 | 0.32 | 0.87 |
| 5.95 | 0.73 | 0.30 | 0.70 | 1.41 | 0.42 | 1.08 | 0.57 | 0.75 | 0.43 | 0.79 |

At 1875 K:

| r (Å) | H–H | H–N | H–S | H–Sr | N–N | N–S | N–Sr | S–S | S–Sr | Sr–Sr |
| --- | --- | --- | --- | --- | --- | --- | --- | --- | --- | --- |
| 0.85 | 0 | 0.79 | 0 | 0 | 0 | 0 | 0 | 0 | 0 | 0 |
| 0.95 | 0 | 20.36 | 0 | 0 | 0 | 0 | 0 | 0 | 0 | 0 |
| 1.05 | 0 | 41.05 | 0 | 0 | 0 | 0 | 0 | 0 | 0 | 0 |
| 1.15 | 0 | 12.76 | 0 | 0 | 0 | 0 | 0 | 0 | 0 | 0 |
| 1.25 | 0 | 1.56 | 0 | 0 | 0 | 0 | 0 | 0 | 0 | 0 |
| 1.35 | 0 | 0.23 | 0 | 0 | 0 | 0 | 0 | 0 | 0 | 0 |
| 1.45 | 0 | 0.07 | 0 | 0 | 0 | 0 | 0 | 0 | 0 | 0 |
| 1.55 | 0 | 0 | 0 | 0 | 0 | 0 | 0 | 0 | 0 | 0 |
| 1.65 | 0.05 | 0 | 0 | 0 | 0 | 0 | 0 | 0 | 0 | 0 |
| 1.75 | 0.04 | 0 | 0 | 0.01 | 0 | 0 | 0 | 0 | 0 | 0 |
| 1.85 | 0.08 | 0 | 0 | 0.04 | 0 | 0 | 0 | 0 | 0 | 0 |
| 1.95 | 0 | 0 | 0.02 | 0.25 | 0 | 0 | 0 | 0 | 0 | 0 |
| 2.05 | 0 | 0 | 0 | 0.49 | 0 | 0 | 0.01 | 0 | 0 | 0 |
| 2.15 | 0.12 | 0 | 0 | 0.88 | 0 | 0 | 0.15 | 0 | 0 | 0 |
| 2.25 | 0.13 | 0.03 | 0.03 | 1.63 | 0 | 0 | 0.70 | 0 | 0 | 0 |
| 2.35 | 0.25 | 0.02 | 0.02 | 1.81 | 0 | 0 | 1.63 | 0 | 0 | 0 |
| 2.45 | 0.31 | 0.06 | 0.07 | 2.29 | 0 | 0 | 2.60 | 0 | 0.09 | 0 |
| 2.55 | 0.48 | 0.16 | 0.13 | 2.28 | 0 | 0 | 3.52 | 0 | 0.55 | 0 |
| 2.65 | 0.38 | 0.18 | 0.21 | 2.26 | 0.02 | 0 | 3.41 | 0 | 1.61 | 0 |
| 2.75 | 0.52 | 0.12 | 0.31 | 2.13 | 0 | 0 | 3.43 | 0 | 3.05 | 0 |
| 2.85 | 0.45 | 0.30 | 0.51 | 2.07 | 0 | 0 | 2.87 | 0 | 4.09 | 0 |
| 2.95 | 0.68 | 0.47 | 0.49 | 2.00 | 0 | 0 | 2.55 | 0 | 4.44 | 0 |
| 3.05 | 0.56 | 0.46 | 0.68 | 1.68 | 0.07 | 0.02 | 2.01 | 0 | 4.00 | 0.01 |
| 3.15 | 0.74 | 0.73 | 0.73 | 1.54 | 0.05 | 0.04 | 1.73 | 0.03 | 3.11 | 0.03 |
| 3.25 | 0.87 | 0.90 | 0.90 | 1.55 | 0.14 | 0.06 | 1.36 | 0.01 | 2.19 | 0.13 |
| 3.35 | 0.95 | 0.97 | 1.04 | 1.43 | 0.44 | 0.24 | 1.14 | 0.06 | 1.46 | 0.20 |
| 3.45 | 1.05 | 1.13 | 1.36 | 1.32 | 0.72 | 0.36 | 0.90 | 0.25 | 1.09 | 0.43 |
| 3.55 | 1.09 | 1.34 | 1.47 | 1.12 | 0.96 | 0.68 | 0.75 | 0.37 | 0.65 | 0.74 |
| 3.65 | 1.13 | 1.26 | 1.49 | 0.85 | 1.31 | 1.02 | 0.49 | 0.73 | 0.39 | 1.11 |
| 3.75 | 1.28 | 1.41 | 1.51 | 0.64 | 1.71 | 1.56 | 0.33 | 0.99 | 0.24 | 1.76 |
| 3.85 | 1.17 | 1.44 | 1.62 | 0.62 | 2.33 | 2.25 | 0.25 | 1.73 | 0.14 | 2.07 |
| 3.95 | 1.39 | 1.58 | 1.45 | 0.51 | 2.83 | 2.60 | 0.20 | 2.29 | 0.12 | 2.64 |
| 4.05 | 1.31 | 1.60 | 1.32 | 0.50 | 2.81 | 3.02 | 0.17 | 3.17 | 0.09 | 2.88 |
| 4.15 | 1.49 | 1.56 | 1.47 | 0.46 | 2.97 | 3.21 | 0.14 | 3.44 | 0.11 | 3.06 |
| 4.25 | 1.23 | 1.75 | 1.51 | 0.48 | 2.90 | 3.04 | 0.15 | 3.53 | 0.13 | 2.93 |
| 4.35 | 1.32 | 1.71 | 1.43 | 0.54 | 2.35 | 2.63 | 0.24 | 3.12 | 0.21 | 2.63 |
| 4.45 | 1.21 | 1.74 | 1.47 | 0.55 | 1.92 | 2.35 | 0.30 | 2.68 | 0.27 | 2.26 |
| 4.55 | 1.27 | 1.52 | 1.45 | 0.61 | 1.78 | 1.99 | 0.46 | 2.11 | 0.41 | 1.81 |
| 4.65 | 1.24 | 1.34 | 1.30 | 0.62 | 1.12 | 1.23 | 0.67 | 1.48 | 0.66 | 1.39 |
| 4.75 | 1.10 | 1.17 | 1.29 | 0.70 | 0.93 | 0.97 | 0.79 | 0.87 | 0.79 | 0.95 |
| 4.85 | 1.08 | 1.09 | 1.23 | 0.70 | 0.61 | 0.60 | 0.98 | 0.50 | 0.86 | 0.65 |
| 4.95 | 1.11 | 1.05 | 1.13 | 0.64 | 0.41 | 0.35 | 1.14 | 0.32 | 1.18 | 0.43 |
| 5.05 | 1.03 | 0.90 | 1.04 | 0.74 | 0.37 | 0.28 | 1.20 | 0.19 | 1.31 | 0.31 |
| 5.15 | 0.89 | 0.77 | 0.89 | 0.82 | 0.29 | 0.24 | 1.26 | 0.08 | 1.33 | 0.26 |
| 5.25 | 0.68 | 0.66 | 0.84 | 0.90 | 0.18 | 0.26 | 1.20 | 0.05 | 1.23 | 0.24 |
| 5.35 | 0.64 | 0.51 | 0.92 | 0.88 | 0.22 | 0.44 | 1.10 | 0.08 | 1.04 | 0.28 |
| 5.45 | 0.78 | 0.53 | 0.82 | 0.95 | 0.30 | 0.59 | 0.90 | 0.12 | 1.01 | 0.34 |
| 5.55 | 0.63 | 0.40 | 0.77 | 1.05 | 0.36 | 0.70 | 0.77 | 0.16 | 0.75 | 0.46 |
| 5.65 | 0.72 | 0.39 | 0.78 | 1.11 | 0.30 | 0.82 | 0.70 | 0.39 | 0.58 | 0.57 |
| 5.75 | 0.57 | 0.37 | 0.69 | 1.20 | 0.35 | 0.92 | 0.62 | 0.54 | 0.55 | 0.63 |
| 5.85 | 0.63 | 0.36 | 0.69 | 1.27 | 0.41 | 0.99 | 0.66 | 0.59 | 0.57 | 0.74 |
| 5.95 | 0.70 | 0.43 | 0.67 | 1.36 | 0.42 | 0.95 | 0.75 | 0.60 | 0.61 | 0.79 |

At 2400 K:

| r (Å) | H–H | H–N | H–S | H–Sr | N–N | N–S | N–Sr | S–S | S–Sr | Sr–Sr |
| --- | --- | --- | --- | --- | --- | --- | --- | --- | --- | --- |
| 0.85 | 0 | 0.92 | 0 | 0 | 0 | 0 | 0 | 0 | 0 | 0 |
| 0.95 | 0 | 18.97 | 0 | 0 | 0 | 0 | 0 | 0 | 0 | 0 |
| 1.05 | 0 | 40.28 | 0 | 0 | 0 | 0 | 0 | 0 | 0 | 0 |
| 1.15 | 0 | 14.17 | 0 | 0 | 0 | 0 | 0 | 0 | 0 | 0 |
| 1.25 | 0 | 3.66 | 0 | 0 | 0 | 0 | 0 | 0 | 0 | 0 |
| 1.35 | 0 | 0.39 | 0 | 0 | 0 | 0 | 0 | 0 | 0 | 0 |
| 1.45 | 0 | 0.17 | 0 | 0 | 0 | 0 | 0 | 0 | 0 | 0 |
| 1.55 | 0.06 | 0 | 0 | 0 | 0 | 0 | 0 | 0 | 0 | 0 |
| 1.65 | 0 | 0 | 0 | 0 | 0 | 0 | 0 | 0 | 0 | 0 |
| 1.75 | 0.09 | 0 | 0 | 0 | 0 | 0 | 0 | 0 | 0 | 0 |
| 1.85 | 0.08 | 0 | 0 | 0.09 | 0 | 0 | 0 | 0 | 0 | 0 |
| 1.95 | 0.15 | 0 | 0 | 0.21 | 0 | 0 | 0.01 | 0 | 0 | 0 |
| 2.05 | 0.10 | 0.02 | 0 | 0.55 | 0 | 0 | 0.03 | 0 | 0 | 0 |
| 2.15 | 0.21 | 0.01 | 0.05 | 1.04 | 0 | 0 | 0.39 | 0 | 0 | 0 |
| 2.25 | 0.27 | 0.04 | 0.03 | 1.57 | 0 | 0 | 1.00 | 0 | 0 | 0 |
| 2.35 | 0.21 | 0.15 | 0.05 | 1.67 | 0 | 0 | 1.86 | 0 | 0.03 | 0 |
| 2.45 | 0.30 | 0.11 | 0.09 | 2.08 | 0 | 0 | 2.90 | 0 | 0.21 | 0 |
| 2.55 | 0.35 | 0.10 | 0.16 | 2.23 | 0 | 0 | 3.03 | 0 | 0.70 | 0 |
| 2.65 | 0.54 | 0.14 | 0.23 | 2.14 | 0 | 0 | 3.18 | 0 | 1.77 | 0 |
| 2.75 | 0.45 | 0.28 | 0.32 | 2.17 | 0 | 0 | 3.03 | 0 | 2.87 | 0 |
| 2.85 | 0.43 | 0.27 | 0.41 | 1.95 | 0 | 0 | 2.84 | 0 | 3.56 | 0.01 |
| 2.95 | 0.58 | 0.48 | 0.47 | 1.87 | 0.05 | 0 | 2.32 | 0.02 | 3.88 | 0.02 |
| 3.05 | 0.71 | 0.51 | 0.74 | 1.76 | 0.11 | 0.02 | 2.06 | 0 | 3.28 | 0.02 |
| 3.15 | 0.81 | 0.61 | 0.86 | 1.67 | 0.11 | 0.11 | 1.60 | 0.01 | 3.03 | 0.08 |
| 3.25 | 0.92 | 0.79 | 0.87 | 1.63 | 0.35 | 0.20 | 1.42 | 0.04 | 2.44 | 0.15 |
| 3.35 | 0.88 | 0.94 | 1.08 | 1.48 | 0.50 | 0.33 | 1.03 | 0.20 | 1.87 | 0.32 |
| 3.45 | 0.81 | 1.05 | 1.10 | 1.42 | 0.66 | 0.55 | 0.96 | 0.16 | 1.32 | 0.54 |
| 3.55 | 1.00 | 0.99 | 1.35 | 1.03 | 0.66 | 0.77 | 0.76 | 0.42 | 0.79 | 0.83 |
| 3.65 | 1.18 | 1.27 | 1.43 | 0.90 | 1.28 | 1.05 | 0.62 | 0.80 | 0.63 | 1.08 |
| 3.75 | 1.03 | 1.34 | 1.34 | 0.78 | 1.68 | 1.57 | 0.53 | 1.14 | 0.46 | 1.61 |
| 3.85 | 1.09 | 1.44 | 1.52 | 0.66 | 1.83 | 2.01 | 0.41 | 1.41 | 0.28 | 2.08 |
| 3.95 | 1.28 | 1.50 | 1.48 | 0.61 | 2.26 | 2.60 | 0.33 | 1.92 | 0.28 | 2.13 |
| 4.05 | 1.45 | 1.42 | 1.63 | 0.52 | 2.41 | 2.78 | 0.30 | 2.39 | 0.19 | 2.48 |
| 4.15 | 1.20 | 1.76 | 1.42 | 0.52 | 2.58 | 2.64 | 0.24 | 2.67 | 0.18 | 2.66 |
| 4.25 | 1.33 | 1.73 | 1.40 | 0.53 | 2.76 | 2.76 | 0.22 | 2.80 | 0.19 | 2.63 |
| 4.35 | 1.30 | 1.59 | 1.55 | 0.54 | 2.48 | 2.66 | 0.32 | 2.72 | 0.26 | 2.45 |
| 4.45 | 1.29 | 1.52 | 1.46 | 0.52 | 2.09 | 2.30 | 0.35 | 2.88 | 0.33 | 2.14 |
| 4.55 | 1.25 | 1.44 | 1.42 | 0.58 | 1.83 | 1.84 | 0.46 | 2.39 | 0.47 | 1.94 |
| 4.65 | 1.13 | 1.35 | 1.35 | 0.62 | 1.47 | 1.46 | 0.62 | 1.68 | 0.61 | 1.61 |
| 4.75 | 1.24 | 1.25 | 1.30 | 0.66 | 1.11 | 1.10 | 0.76 | 1.53 | 0.69 | 1.28 |
| 4.85 | 1.12 | 1.20 | 1.25 | 0.69 | 0.88 | 0.91 | 0.86 | 1.02 | 0.83 | 0.94 |
| 4.95 | 0.95 | 1.08 | 1.13 | 0.76 | 0.70 | 0.61 | 0.90 | 0.68 | 0.94 | 0.78 |
| 5.05 | 0.94 | 1.03 | 1.13 | 0.75 | 0.52 | 0.53 | 1.02 | 0.48 | 1.03 | 0.57 |
| 5.15 | 0.97 | 0.80 | 1.04 | 0.81 | 0.40 | 0.42 | 1.05 | 0.35 | 1.13 | 0.45 |
| 5.25 | 0.73 | 0.77 | 0.95 | 0.82 | 0.39 | 0.44 | 1.13 | 0.17 | 1.05 | 0.39 |
| 5.35 | 1.00 | 0.63 | 0.91 | 0.90 | 0.33 | 0.43 | 1.06 | 0.17 | 0.96 | 0.39 |
| 5.45 | 0.69 | 0.55 | 0.88 | 0.89 | 0.28 | 0.58 | 1.03 | 0.18 | 1.02 | 0.37 |
| 5.55 | 0.71 | 0.51 | 0.78 | 0.97 | 0.32 | 0.70 | 0.88 | 0.22 | 0.88 | 0.47 |
| 5.65 | 0.62 | 0.49 | 0.79 | 1.12 | 0.31 | 0.84 | 0.77 | 0.29 | 0.85 | 0.51 |
| 5.75 | 0.72 | 0.40 | 0.84 | 1.18 | 0.35 | 0.88 | 0.78 | 0.36 | 0.77 | 0.54 |
| 5.85 | 0.79 | 0.45 | 0.75 | 1.17 | 0.39 | 0.88 | 0.83 | 0.39 | 0.72 | 0.64 |
| 5.95 | 0.67 | 0.46 | 0.69 | 1.19 | 0.33 | 0.84 | 0.87 | 0.47 | 0.80 | 0.61 |

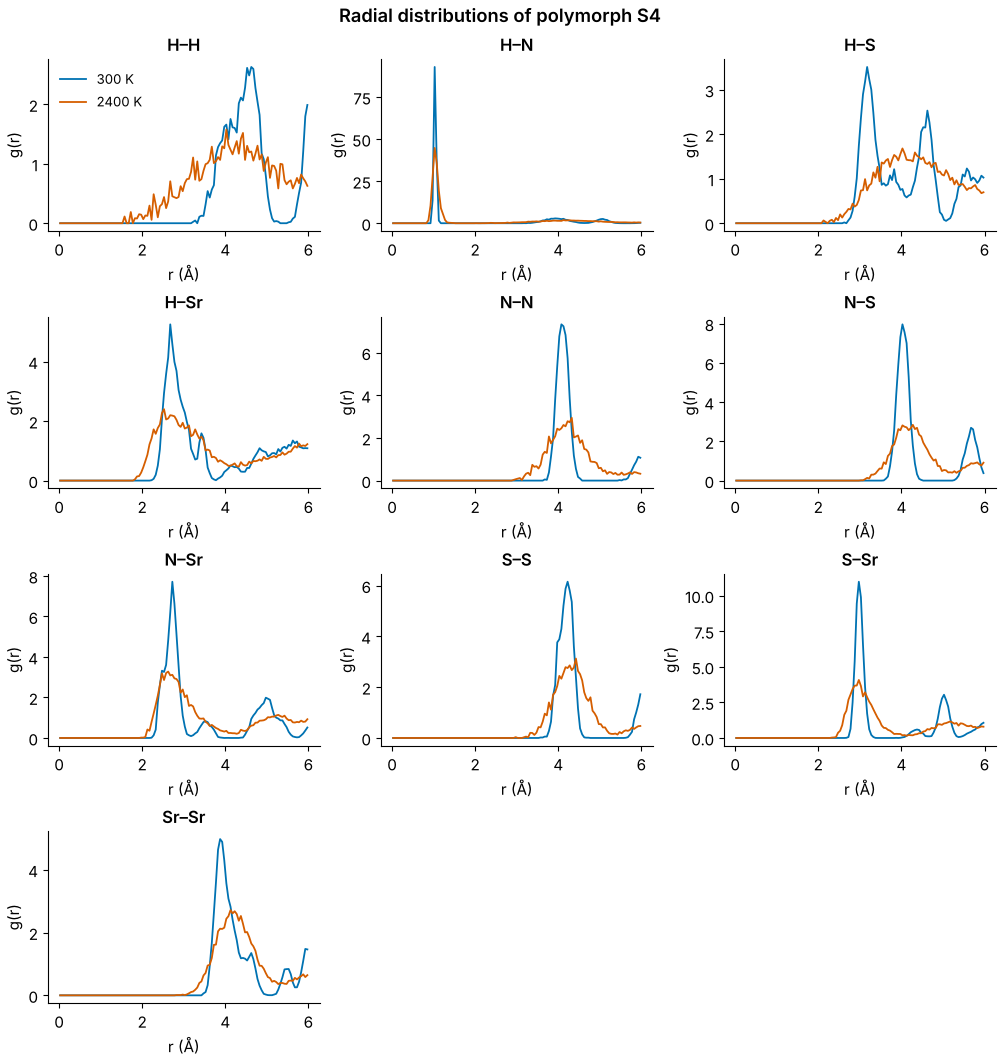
The radial distribution of each pair of elements in polymorph S4, at 300 and 2400 K.

The number of neighbours is the integral of 4πr²ρ g(r) out to the minimum after the first peak, on the finer steps. A peak under 0.8 doesn't count, and a pair is left out unless g(r), smoothed, then falls to under 1 and under 0.6 of the peak within the range gathered.

| T (K) | Pair | Peak (Å) | Height | Minimum (Å) | Of the second round the first | Of the first round the second |
| --- | --- | --- | --- | --- | --- | --- |
| 300 | H–H | 4.62 | 2.6 | 5.45 | 6.00 | 6.00 |
| 825 | H–H | 4.33 | 1.8 | 5.45 | 5.96 | 5.96 |
| 1350 | H–H | 4.42 | 1.7 | 5.60 | 6.46 | 6.46 |
| 1875 | H–H | 4.17 | 1.6 | 5.80 | 6.84 | 6.84 |
| 2400 | H–H | 4.03 | 1.6 | 5.65 | 6.21 | 6.21 |
| 300 | H–N | 1.03 | 92.8 | 1.30 | 1.00 | 1.00 |
| 825 | H–N | 1.03 | 65.6 | 1.40 | 1.00 | 1.00 |
| 1350 | H–N | 1.03 | 52.7 | 1.45 | 1.00 | 1.00 |
| 1875 | H–N | 1.03 | 45.4 | 1.60 | 1.00 | 1.00 |
| 2400 | H–N | 1.03 | 44.7 | 1.65 | 1.00 | 1.00 |
| 300 | H–S | 3.18 | 3.5 | 4.15 | 2.98 | 2.98 |
| 825 | H–S | 3.38 | 1.8 | 5.20 | 6.19 | 6.19 |
| 1350 | H–S | 3.48 | 1.6 | 5.85 | 7.90 | 7.90 |
| 300 | H–Sr | 2.68 | 5.2 | 3.30 | 4.94 | 2.47 |
| 825 | H–Sr | 2.62 | 3.1 | 3.90 | 6.02 | 3.01 |
| 1350 | H–Sr | 2.58 | 2.8 | 4.10 | 6.27 | 3.13 |
| 1875 | H–Sr | 2.58 | 2.4 | 4.15 | 6.24 | 3.12 |
| 2400 | H–Sr | 2.53 | 2.4 | 4.15 | 6.11 | 3.06 |
| 300 | N–N | 4.08 | 7.3 | 4.70 | 6.00 | 6.00 |
| 825 | N–N | 3.98 | 4.5 | 5.15 | 6.00 | 6.00 |
| 1350 | N–N | 4.03 | 3.8 | 5.15 | 6.00 | 6.00 |
| 1875 | N–N | 4.23 | 3.0 | 5.30 | 6.06 | 6.06 |
| 2400 | N–N | 4.33 | 2.9 | 5.60 | 6.25 | 6.25 |
| 300 | N–S | 4.03 | 8.0 | 4.65 | 6.00 | 6.00 |
| 825 | N–S | 4.12 | 5.1 | 5.05 | 6.00 | 6.00 |
| 1350 | N–S | 4.12 | 4.2 | 5.10 | 6.01 | 6.01 |
| 1875 | N–S | 4.17 | 3.3 | 5.20 | 6.04 | 6.04 |
| 2400 | N–S | 4.03 | 2.8 | 5.25 | 6.03 | 6.03 |
| 300 | N–Sr | 2.73 | 7.7 | 4.25 | 6.00 | 3.00 |
| 825 | N–Sr | 2.73 | 4.8 | 4.10 | 6.00 | 3.00 |
| 1350 | N–Sr | 2.68 | 4.2 | 4.10 | 5.99 | 3.00 |
| 1875 | N–Sr | 2.68 | 3.5 | 4.20 | 6.04 | 3.02 |
| 2400 | N–Sr | 2.62 | 3.3 | 4.25 | 6.02 | 3.01 |
| 300 | S–S | 4.23 | 6.1 | 4.90 | 6.00 | 6.00 |
| 825 | S–S | 4.17 | 5.6 | 5.30 | 6.00 | 6.00 |
| 1350 | S–S | 4.28 | 4.4 | 5.20 | 6.00 | 6.00 |
| 1875 | S–S | 4.23 | 3.6 | 5.25 | 5.99 | 5.99 |
| 2400 | S–S | 4.42 | 3.1 | 5.35 | 5.96 | 5.96 |
| 300 | S–Sr | 2.98 | 11.0 | 3.55 | 6.00 | 3.00 |
| 825 | S–Sr | 2.98 | 6.8 | 4.00 | 6.00 | 3.00 |
| 1350 | S–Sr | 2.98 | 5.6 | 3.95 | 5.99 | 3.00 |
| 1875 | S–Sr | 2.93 | 4.5 | 4.10 | 6.02 | 3.01 |
| 2400 | S–Sr | 2.98 | 4.1 | 4.15 | 6.02 | 3.01 |
| 300 | Sr–Sr | 3.88 | 5.0 | 5.10 | 12.00 | 12.00 |
| 825 | Sr–Sr | 3.98 | 3.6 | 5.10 | 12.01 | 12.01 |
| 1350 | Sr–Sr | 4.17 | 3.4 | 5.15 | 12.04 | 12.04 |
| 1875 | Sr–Sr | 4.17 | 3.1 | 5.25 | 12.14 | 12.14 |
| 2400 | Sr–Sr | 4.12 | 2.7 | 5.40 | 12.34 | 12.34 |

### Vibrational spectra

Each element's spectrum is the power of the Fourier transform of its velocities, in overlapping windows of 4 ps, with the frequencies corrected for the time step. For comparison the 720 harmonic modes of the same box were found at 0 K by finite displacements, up to 98.2 THz, and none is imaginary beyond 0.3i THz. The difference between the two is from expansion and anharmonic motion.

The spectrum of H in 1/THz, smoothed by a Gaussian of σ = 1.20 THz, up to 111.0 THz and without the empty rows:

| THz | Harmonic | 300 K | 825 K | 1350 K | 1875 K | 2400 K |
| --- | --- | --- | --- | --- | --- | --- |
| 1.00 | 0.001 | 0.001 | 0.003 | 0.003 | 0.002 | 0.002 |
| 3.00 | 0.002 | 0.002 | 0.006 | 0.007 | 0.006 | 0.006 |
| 5.00 | 0.002 | 0.002 | 0.007 | 0.009 | 0.009 | 0.010 |
| 7.00 | 0.004 | 0.005 | 0.012 | 0.015 | 0.015 | 0.015 |
| 9.00 | 0.012 | 0.012 | 0.020 | 0.023 | 0.022 | 0.020 |
| 11.00 | 0.010 | 0.011 | 0.031 | 0.031 | 0.028 | 0.027 |
| 13.00 | 0.002 | 0.011 | 0.045 | 0.043 | 0.037 | 0.035 |
| 15.00 | 0.013 | 0.046 | 0.056 | 0.049 | 0.044 | 0.041 |
| 17.00 | 0.116 | 0.128 | 0.049 | 0.045 | 0.044 | 0.043 |
| 19.00 | 0.153 | 0.082 | 0.033 | 0.033 | 0.039 | 0.040 |
| 21.00 | 0.029 | 0.022 | 0.020 | 0.022 | 0.030 | 0.031 |
| 23.00 | 0.000 | 0.007 | 0.013 | 0.016 | 0.021 | 0.022 |
| 25.00 | 0.000 | 0.003 | 0.009 | 0.012 | 0.015 | 0.015 |
| 27.00 | 0.000 | 0.002 | 0.007 | 0.008 | 0.011 | 0.011 |
| 29.00 | 0.000 | 0.002 | 0.005 | 0.006 | 0.008 | 0.008 |
| 31.00 | 0.000 | 0.002 | 0.004 | 0.005 | 0.006 | 0.006 |
| 33.00 | 0.000 | 0.003 | 0.003 | 0.004 | 0.005 | 0.005 |
| 35.00 | 0.000 | 0.002 | 0.002 | 0.003 | 0.004 | 0.004 |
| 37.00 | 0.000 | 0.001 | 0.002 | 0.002 | 0.003 | 0.003 |
| 39.00 | 0.000 | 0.001 | 0.001 | 0.002 | 0.002 | 0.002 |
| 41.00 | 0.000 | 0.000 | 0.001 | 0.001 | 0.002 | 0.002 |
| 43.00 | 0.000 | 0.000 | 0.001 | 0.001 | 0.001 | 0.002 |
| 45.00 | 0.000 | 0.000 | 0.000 | 0.001 | 0.001 | 0.001 |
| 47.00 | 0.000 | 0.000 | 0.000 | 0.001 | 0.001 | 0.001 |
| 49.00 | 0.000 | 0.000 | 0.000 | 0.001 | 0.001 | 0.001 |
| 51.00 | 0.000 | 0.000 | 0.000 | 0.000 | 0.001 | 0.001 |
| 53.00 | 0.000 | 0.000 | 0.000 | 0.000 | 0.001 | 0.001 |
| 55.00 | 0.000 | 0.000 | 0.000 | 0.000 | 0.001 | 0.001 |
| 57.00 | 0.000 | 0.000 | 0.000 | 0.000 | 0.001 | 0.001 |
| 59.00 | 0.000 | 0.000 | 0.000 | 0.000 | 0.001 | 0.001 |
| 61.00 | 0.000 | 0.000 | 0.000 | 0.000 | 0.001 | 0.001 |
| 63.00 | 0.000 | 0.000 | 0.000 | 0.000 | 0.001 | 0.001 |
| 65.00 | 0.000 | 0.000 | 0.000 | 0.000 | 0.001 | 0.001 |
| 67.00 | 0.000 | 0.000 | 0.000 | 0.001 | 0.001 | 0.002 |
| 69.00 | 0.000 | 0.000 | 0.000 | 0.001 | 0.001 | 0.002 |
| 71.00 | 0.000 | 0.000 | 0.000 | 0.001 | 0.002 | 0.003 |
| 73.00 | 0.000 | 0.000 | 0.001 | 0.001 | 0.002 | 0.003 |
| 75.00 | 0.000 | 0.000 | 0.001 | 0.002 | 0.003 | 0.004 |
| 77.00 | 0.000 | 0.000 | 0.001 | 0.002 | 0.004 | 0.004 |
| 79.00 | 0.000 | 0.001 | 0.002 | 0.003 | 0.004 | 0.005 |
| 81.00 | 0.000 | 0.002 | 0.003 | 0.003 | 0.005 | 0.006 |
| 83.00 | 0.000 | 0.001 | 0.003 | 0.004 | 0.005 | 0.006 |
| 85.00 | 0.000 | 0.000 | 0.003 | 0.004 | 0.005 | 0.007 |
| 87.00 | 0.000 | 0.000 | 0.003 | 0.004 | 0.007 | 0.009 |
| 89.00 | 0.000 | 0.000 | 0.003 | 0.006 | 0.009 | 0.011 |
| 91.00 | 0.000 | 0.000 | 0.006 | 0.011 | 0.011 | 0.012 |
| 93.00 | 0.000 | 0.002 | 0.016 | 0.019 | 0.014 | 0.013 |
| 95.00 | 0.003 | 0.017 | 0.034 | 0.026 | 0.016 | 0.013 |
| 97.00 | 0.063 | 0.076 | 0.044 | 0.025 | 0.014 | 0.010 |
| 99.00 | 0.083 | 0.045 | 0.025 | 0.015 | 0.009 | 0.006 |
| 101.00 | 0.007 | 0.005 | 0.008 | 0.007 | 0.005 | 0.004 |
| 103.00 | 0.000 | 0.001 | 0.003 | 0.004 | 0.004 | 0.004 |
| 105.00 | 0.000 | 0.000 | 0.002 | 0.003 | 0.003 | 0.003 |
| 107.00 | 0.000 | 0.000 | 0.002 | 0.003 | 0.003 | 0.002 |
| 109.00 | 0.000 | 0.000 | 0.002 | 0.002 | 0.002 | 0.002 |
| 111.00 | 0.000 | 0.000 | 0.002 | 0.002 | 0.002 | 0.001 |

The spectrum of N in 1/THz, smoothed by a Gaussian of σ = 1.20 THz, up to 111.0 THz and without the empty rows:

| THz | Harmonic | 300 K | 825 K | 1350 K | 1875 K | 2400 K |
| --- | --- | --- | --- | --- | --- | --- |
| 1.00 | 0.005 | 0.005 | 0.007 | 0.008 | 0.009 | 0.012 |
| 3.00 | 0.012 | 0.013 | 0.024 | 0.032 | 0.035 | 0.043 |
| 5.00 | 0.022 | 0.033 | 0.070 | 0.086 | 0.091 | 0.093 |
| 7.00 | 0.111 | 0.126 | 0.139 | 0.135 | 0.135 | 0.125 |
| 9.00 | 0.184 | 0.171 | 0.135 | 0.125 | 0.118 | 0.112 |
| 11.00 | 0.112 | 0.099 | 0.074 | 0.065 | 0.060 | 0.059 |
| 13.00 | 0.023 | 0.022 | 0.022 | 0.021 | 0.022 | 0.022 |
| 15.00 | 0.001 | 0.006 | 0.007 | 0.007 | 0.009 | 0.009 |
| 17.00 | 0.007 | 0.008 | 0.003 | 0.003 | 0.004 | 0.005 |
| 19.00 | 0.009 | 0.004 | 0.002 | 0.002 | 0.002 | 0.003 |
| 21.00 | 0.002 | 0.001 | 0.001 | 0.001 | 0.002 | 0.002 |
| 23.00 | 0.000 | 0.000 | 0.001 | 0.001 | 0.001 | 0.001 |
| 25.00 | 0.000 | 0.000 | 0.000 | 0.000 | 0.001 | 0.001 |
| 27.00 | 0.000 | 0.000 | 0.000 | 0.000 | 0.001 | 0.001 |
| 87.00 | 0.000 | 0.000 | 0.000 | 0.000 | 0.000 | 0.001 |
| 89.00 | 0.000 | 0.000 | 0.000 | 0.000 | 0.001 | 0.001 |
| 91.00 | 0.000 | 0.000 | 0.000 | 0.001 | 0.001 | 0.001 |
| 93.00 | 0.000 | 0.000 | 0.001 | 0.001 | 0.001 | 0.001 |
| 95.00 | 0.000 | 0.001 | 0.003 | 0.002 | 0.001 | 0.001 |
| 97.00 | 0.004 | 0.005 | 0.003 | 0.002 | 0.001 | 0.001 |
| 99.00 | 0.006 | 0.003 | 0.002 | 0.001 | 0.001 | 0.000 |
| 101.00 | 0.000 | 0.000 | 0.001 | 0.001 | 0.000 | 0.000 |

The spectrum of S in 1/THz, smoothed by a Gaussian of σ = 1.20 THz, up to 111.0 THz and without the empty rows:

| THz | Harmonic | 300 K | 825 K | 1350 K | 1875 K | 2400 K |
| --- | --- | --- | --- | --- | --- | --- |
| 1.00 | 0.013 | 0.012 | 0.015 | 0.017 | 0.021 | 0.025 |
| 3.00 | 0.036 | 0.038 | 0.045 | 0.057 | 0.069 | 0.084 |
| 5.00 | 0.143 | 0.153 | 0.153 | 0.158 | 0.162 | 0.168 |
| 7.00 | 0.238 | 0.222 | 0.198 | 0.172 | 0.155 | 0.134 |
| 9.00 | 0.057 | 0.058 | 0.065 | 0.067 | 0.063 | 0.058 |
| 11.00 | 0.010 | 0.013 | 0.018 | 0.020 | 0.020 | 0.019 |
| 13.00 | 0.001 | 0.002 | 0.003 | 0.004 | 0.005 | 0.006 |
| 15.00 | 0.000 | 0.000 | 0.001 | 0.001 | 0.002 | 0.002 |
| 17.00 | 0.000 | 0.000 | 0.000 | 0.000 | 0.001 | 0.001 |

The spectrum of Sr in 1/THz, smoothed by a Gaussian of σ = 1.20 THz, up to 111.0 THz and without the empty rows:

| THz | Harmonic | 300 K | 825 K | 1350 K | 1875 K | 2400 K |
| --- | --- | --- | --- | --- | --- | --- |
| 1.00 | 0.065 | 0.070 | 0.092 | 0.108 | 0.115 | 0.127 |
| 3.00 | 0.222 | 0.224 | 0.223 | 0.221 | 0.224 | 0.223 |
| 5.00 | 0.157 | 0.150 | 0.126 | 0.112 | 0.104 | 0.095 |
| 7.00 | 0.036 | 0.035 | 0.032 | 0.030 | 0.028 | 0.025 |
| 9.00 | 0.008 | 0.009 | 0.010 | 0.010 | 0.010 | 0.010 |
| 11.00 | 0.005 | 0.005 | 0.005 | 0.005 | 0.005 | 0.005 |
| 13.00 | 0.001 | 0.001 | 0.002 | 0.002 | 0.002 | 0.002 |
| 15.00 | 0.000 | 0.001 | 0.001 | 0.001 | 0.001 | 0.001 |
| 17.00 | 0.000 | 0.001 | 0.001 | 0.001 | 0.001 | 0.001 |
| 19.00 | 0.001 | 0.000 | 0.000 | 0.000 | 0.000 | 0.000 |

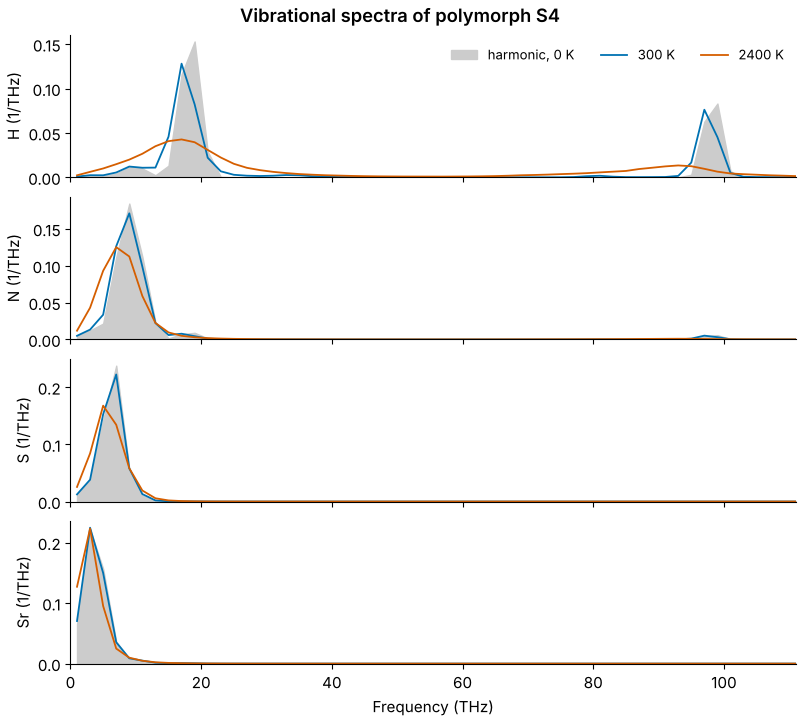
Each element's vibrational spectrum in polymorph S4, from its velocities at 300 and 2400 K, over the harmonic spectrum of the same box at 0 K (grey). Each curve has an area of 1.

Each element's mean frequency is the first moment of its spectrum before smoothing, from 0.2 THz to a quarter above the highest harmonic mode. Broad tails count in it, so it can rise while the peaks fall. The table has it in THz, with the error from the scatter between parts of the run, as a root mean square over the temperatures, and its change from the harmonic one.

| Element | Harmonic | 300 K | 825 K | 1350 K | 1875 K | 2400 K |
| --- | --- | --- | --- | --- | --- | --- |
| H | 42.56 | 41.97 ± 1.86 (−1.4%) | 43.08 ± 1.86 (+1.2%) | 40.61 ± 1.86 (−4.6%) | 38.03 ± 1.86 (−10.7%) | 38.27 ± 1.86 (−10.1%) |
| N | 11.07 | 10.73 ± 0.20 (−3.1%) | 10.37 ± 0.20 (−6.3%) | 9.86 ± 0.20 (−10.9%) | 9.50 ± 0.20 (−14.1%) | 9.39 ± 0.20 (−15.2%) |
| S | 6.30 | 6.30 ± 0.02 (−0.1%) | 6.29 ± 0.02 (−0.3%) | 6.20 ± 0.02 (−1.6%) | 6.05 ± 0.02 (−4.0%) | 5.84 ± 0.02 (−7.4%) |
| Sr | 3.86 | 3.84 ± 0.03 (−0.4%) | 3.63 ± 0.03 (−5.8%) | 3.51 ± 0.03 (−9.0%) | 3.44 ± 0.03 (−11.0%) | 3.30 ± 0.03 (−14.4%) |

## NMR shieldings of Sr2HSN, polymorph S4

A magnetic field drives currents in the electrons, whose own field at a nucleus is −σB. The shielding tensor σ has principal values σ₁₁ ≤ σ₂₂ ≤ σ₃₃. Their mean is the isotropic shielding, which places a line under fast spinning. The span σ₃₃ − σ₁₁ and the skew, 3(mean − σ₂₂)/span, give the shape of a powder's line at rest. A spectrum shows shifts and not shieldings, δ = σ(reference) − σ, so each reference here is calculated too.

VASP finds the currents by linear response with gauge-including projectors (GIPAW), at a cutoff of 600 eV and with scalar relativity. It has that response neither for hybrids nor with the kinetic-energy density, so the functional is r²SCAN-L, the form of r²SCAN that takes the density's Laplacian in its place, on the structures as r²SCAN+rVV10 relaxed them. Its gaps are too narrow, which tends to stretch the differences between sites. The k-meshes are moved off Γ, which makes them converge faster, and each crystal is run on two. Their difference is the error bar, which leaves out the functional's error, vibrations and spin–orbit coupling.

VASP lists each atom's tensor without and with the field of the sample's own magnetisation. The first is used here, and that field is added for a sphere from the valence electrons' susceptibility, since spherical cores add nothing to another nucleus's isotropic shielding. VASP has two approximations to that susceptibility, and this is the one called vGv, whereas its own second column takes pGv. The tensors are then averaged over the crystal's symmetry, of which VASP may use only a part.

Polymorph S4 has the space group Pmn21 and 10 atoms in its cell. Sr has a softer PAW file than is usual for shieldings, and ± leaves out any error from that.

For reference, SrHN and SrS are relaxed in the same way and put through the same calculation. They made up the lowest mixture of competing phases at 0 K in the learned potential of the structure search. DFT may favour another mixture, so a sample that split could hold other phases, with other spectra.

### Sr2HSN, polymorph S4

Within 0.02 Å its space group is Pmn21, and its cell of 10 atoms has these vectors in Å, which fix x, y and z: a₁ = (4.0146, 0.0000, 0.0000); a₂ = (0.0000, 0.0000, 6.0138); a₃ = (0.0000, -7.9858, 0.0000). Each atom's number in VASP's tables for this cell (a supercell has its own), its site and its fractional coordinates are:

```
  1 H1    0.00000 0.85051 0.81504
  2 H1    0.50000 0.35051 0.18496
  3 N1    0.00000 0.00809 0.86734
  4 N1    0.50000 0.50809 0.13266
  5 S1    0.50000 0.51534 0.64646
  6 S1    0.00000 0.01534 0.35354
  7 Sr1   0.00000 0.51228 0.36850
  8 Sr1   0.50000 0.01228 0.63150
  9 Sr2   0.00000 0.41083 0.91257
 10 Sr2   0.50000 0.91083 0.08743
```

| Site | Atoms in the cell | Neighbours (within 1.2 times either atom's nearest, as they are or scaled by covalent radii, with no atom but hydrogen between; a cation among anions lists only those) |
| --- | --- | --- |
| H1 | 2 | 1 N at 1.04 Å; 2 S at 3.15 Å |
| N1 | 2 | 1 H at 1.04 Å; 5 Sr at 2.45–2.75 Å |
| S1 | 2 | 6 Sr at 2.99–3.03 Å; 2 H at 3.15 Å |
| Sr1 | 2 | 2 N at 2.75 Å; 4 S at 2.99–3.03 Å |
| Sr2 | 2 | 3 N at 2.45–2.73 Å; 2 S at 2.99 Å |

The main mesh makes the crystal repeat after at least 36.1 Å, with 270 k-points. On it r²SCAN-L's least direct gap is 2.93 eV. VASP's susceptibility, in 10⁻⁶ cm³ per mole of cells, and its tensors, in ppm, are:

```
Approximate magnetic susceptibility, vGv (10^-6 cm^3/mole)
     1       -100.171871          0.000000          0.000000
     2          0.000000        -98.509195          0.000000
     3          0.000000          0.000000        -91.515587

CSA tensor (J. Mason, Solid State Nucl. Magn. Reson. 2, 285 (1993))
  for chemical shielding  (including the isotropic core contribution)
  BDIR labels direction of applied magnetic field (i.e. B0)
  For BDIR==1, B0 along x-axis, etc.
  Induced field listed along cartesian directions for each BDIR
 ------------------------------------------------------------------------------------------
                 EXCLUDING G=0 CONTRIBUTION              INCLUDING G=0 CONTRIBUTION
 ------------------------------------------------------------------------------------------
  ion  BDIR            X           Y           Z                X           Y           Z
          (   iso_shield        span        skew ) (   iso_shield        span        skew )
 ------------------------------------------------------------------------------------------
    1     1      22.8443      0.0000      0.0000          33.1918      0.0000      0.0000
          2       0.0000     22.0984      0.7288           0.0000     32.3490      0.7288
          3       0.0000     -0.3153     22.0443           0.0000     -0.3153     31.7535
          (      22.3290      0.9814      0.1502 ) (      32.4314      1.5031      0.0354 )
    2     1      22.8443      0.0000      0.0000          33.1918      0.0000      0.0000
          2       0.0000     22.0984     -0.7288           0.0000     32.3490     -0.7288
          3       0.0000      0.3153     22.0443           0.0000      0.3153     31.7535
          (      22.3290      0.9814      0.1502 ) (      32.4314      1.5031      0.0354 )
    3     1      53.6326      0.0000      0.0000          63.9801      0.0000      0.0000
          2       0.0000     -8.1346     65.9593           0.0000      2.1159     65.9593
          3       0.0000     58.3771   -101.8932           0.0000     58.3771    -92.1840
          (     -18.7984    186.5089     -0.6699 ) (      -8.6960    187.0399     -0.6686 )
    4     1      53.6326      0.0000      0.0000          63.9801      0.0000      0.0000
          2       0.0000     -8.1346    -65.9593           0.0000      2.1159    -65.9593
          3       0.0000    -58.3771   -101.8932           0.0000    -58.3771    -92.1840
          (     -18.7984    186.5089     -0.6699 ) (      -8.6960    187.0399     -0.6686 )
    5     1     383.7914      0.0000      0.0000         394.1389      0.0000      0.0000
          2       0.0000    401.6003     14.2783           0.0000    411.8509     14.2783
          3       0.0000      8.7587    468.7627           0.0000      8.7587    478.4719
          (     418.0515     86.8918      0.6343 ) (     428.1539     86.2682      0.6342 )
    6     1     383.7914      0.0000      0.0000         394.1389      0.0000      0.0000
          2       0.0000    401.6003    -14.2783           0.0000    411.8509    -14.2783
          3       0.0000     -8.7587    468.7627           0.0000     -8.7587    478.4719
          (     418.0515     86.8918      0.6343 ) (     428.1539     86.2682      0.6342 )
    7     1    2650.4597      0.0000      0.0000        2660.8073      0.0000      0.0000
          2       0.0000   2665.3671     -5.4255           0.0000   2675.6177     -5.4255
          3       0.0000     16.7414   2651.8534           0.0000     16.7414   2661.5626
          (    2655.8934     17.6258      0.9248 ) (    2665.9958     18.0442      0.8626 )
    8     1    2650.4597      0.0000      0.0000        2660.8073      0.0000      0.0000
          2       0.0000   2665.3671      5.4255           0.0000   2675.6177      5.4255
          3       0.0000    -16.7414   2651.8534           0.0000    -16.7414   2661.5626
          (    2655.8934     17.6258      0.9248 ) (    2665.9958     18.0442      0.8626 )
    9     1    2624.7901      0.0000      0.0000        2635.1376      0.0000      0.0000
          2       0.0000   2587.1299    -76.2429           0.0000   2597.3804    -76.2429
          3       0.0000    -70.7090   2661.8357           0.0000    -70.7090   2671.5449
          (    2624.5852    164.8509     -0.0037 ) (    2634.6876    164.6063     -0.0082 )
   10     1    2624.7901      0.0000      0.0000        2635.1376      0.0000      0.0000
          2       0.0000   2587.1299     76.2429           0.0000   2597.3804     76.2429
          3       0.0000     70.7090   2661.8357           0.0000     70.7090   2671.5449
          (    2624.5852    164.8509     -0.0037 ) (    2634.6876    164.6063     -0.0082 )
```

The susceptibility's mean is -96.7. For a cell of 192.8 Å³ that is -0.833×10⁻⁶ by volume, so the sample's own field adds −(8π/3) × (-0.833) = 6.98 ppm. Atom 1's tensor without that term has the diagonal 22.84, 22.10, 22.04, whose mean is 22.33. With the term, and averaged over like atoms, H1 has 29.31 ppm. Like atoms differ by at most 0.00 ppm before they are averaged.

| Site | σ₁₁ | σ₂₂ | σ₃₃ | Isotropic |
| --- | --- | --- | --- | --- |
| H1 | 28.6 | 29.3 | 30.1 | 29.3 |
| N1 | -126.2 | 29.9 | 60.9 | -11.8 |
| S1 | 391.0 | 406.8 | 477.3 | 425.0 |
| Sr1 | 2656.5 | 2657.7 | 2674.5 | 2662.9 |
| Sr2 | 2549.0 | 2632.0 | 2713.6 | 2631.6 |

The coarser mesh makes the crystal repeat after at least 24 Å, with 105 k-points. On it r²SCAN-L's least direct gap is 3.13 eV. VASP's susceptibility, in 10⁻⁶ cm³ per mole of cells, and its tensors, in ppm, are:

```
Approximate magnetic susceptibility, vGv (10^-6 cm^3/mole)
     1       -100.314610          0.000000          0.000000
     2          0.000000        -99.121328          0.000000
     3          0.000000          0.000000        -91.815065

CSA tensor (J. Mason, Solid State Nucl. Magn. Reson. 2, 285 (1993))
  for chemical shielding  (including the isotropic core contribution)
  BDIR labels direction of applied magnetic field (i.e. B0)
  For BDIR==1, B0 along x-axis, etc.
  Induced field listed along cartesian directions for each BDIR
 ------------------------------------------------------------------------------------------
                 EXCLUDING G=0 CONTRIBUTION              INCLUDING G=0 CONTRIBUTION
 ------------------------------------------------------------------------------------------
  ion  BDIR            X           Y           Z                X           Y           Z
          (   iso_shield        span        skew ) (   iso_shield        span        skew )
 ------------------------------------------------------------------------------------------
    1     1      22.8411      0.0000      0.0000          33.1800      0.0000      0.0000
          2       0.0000     22.0952      0.7273           0.0000     32.3945      0.7273
          3       0.0000     -0.3199     22.0755           0.0000     -0.3199     31.7892
          (      22.3373      0.9597      0.1500 ) (      32.4546      1.4530     -0.0044 )
    2     1      22.8411      0.0000      0.0000          33.1800      0.0000      0.0000
          2       0.0000     22.0952     -0.7273           0.0000     32.3945     -0.7273
          3       0.0000      0.3199     22.0755           0.0000      0.3199     31.7892
          (      22.3373      0.9597      0.1500 ) (      32.4546      1.4530     -0.0044 )
    3     1      53.9780      0.0000      0.0000          64.3169      0.0000      0.0000
          2       0.0000     -8.0087     66.0304           0.0000      2.2907     66.0304
          3       0.0000     57.9851   -100.8266           0.0000     57.9851    -91.1129
          (     -18.2857    185.8473     -0.6670 ) (      -8.1684    186.3555     -0.6662 )
    4     1      53.9780      0.0000      0.0000          64.3169      0.0000      0.0000
          2       0.0000     -8.0087    -66.0304           0.0000      2.2907    -66.0304
          3       0.0000    -57.9851   -100.8266           0.0000    -57.9851    -91.1129
          (     -18.2857    185.8473     -0.6670 ) (      -8.1684    186.3555     -0.6662 )
    5     1     384.6346      0.0000      0.0000         394.9735      0.0000      0.0000
          2       0.0000    401.9992     14.3020           0.0000    412.2986     14.3020
          3       0.0000      8.7858    469.0646           0.0000      8.7858    478.7783
          (     418.5661     86.3614      0.6426 ) (     428.6834     85.7522      0.6413 )
    6     1     384.6346      0.0000      0.0000         394.9735      0.0000      0.0000
          2       0.0000    401.9992    -14.3020           0.0000    412.2986    -14.3020
          3       0.0000     -8.7858    469.0646           0.0000     -8.7858    478.7783
          (     418.5661     86.3614      0.6426 ) (     428.6834     85.7522      0.6413 )
    7     1    2650.8721      0.0000      0.0000        2661.2111      0.0000      0.0000
          2       0.0000   2665.6681     -5.4809           0.0000   2675.9674     -5.4809
          3       0.0000     16.7346   2655.4883           0.0000     16.7346   2665.2020
          (    2657.3428     17.2935      0.7550 ) (    2667.4602     17.1605      0.8151 )
    8     1    2650.8721      0.0000      0.0000        2661.2111      0.0000      0.0000
          2       0.0000   2665.6681      5.4809           0.0000   2675.9674      5.4809
          3       0.0000    -16.7346   2655.4883           0.0000    -16.7346   2665.2020
          (    2657.3428     17.2935      0.7550 ) (    2667.4602     17.1605      0.8151 )
    9     1    2625.1318      0.0000      0.0000        2635.4707      0.0000      0.0000
          2       0.0000   2587.5511    -76.2694           0.0000   2597.8504    -76.2694
          3       0.0000    -71.2189   2665.5402           0.0000    -71.2189   2675.2539
          (    2626.0744    166.8385      0.0169 ) (    2636.1917    166.5656      0.0130 )
   10     1    2625.1318      0.0000      0.0000        2635.4707      0.0000      0.0000
          2       0.0000   2587.5511     76.2694           0.0000   2597.8504     76.2694
          3       0.0000     71.2189   2665.5402           0.0000     71.2189   2675.2539
          (    2626.0744    166.8385      0.0169 ) (    2636.1917    166.5656      0.0130 )
```

The susceptibility's mean is -97.1. For a cell of 192.8 Å³ that is -0.836×10⁻⁶ by volume, so the sample's own field adds −(8π/3) × (-0.836) = 7.00 ppm. Atom 1's tensor without that term has the diagonal 22.84, 22.10, 22.08, whose mean is 22.34. With the term, and averaged over like atoms, H1 has 29.34 ppm. Like atoms differ by at most 0.00 ppm before they are averaged.

| Site | σ₁₁ | σ₂₂ | σ₃₃ | Isotropic |
| --- | --- | --- | --- | --- |
| H1 | 28.6 | 29.3 | 30.1 | 29.3 |
| N1 | -125.1 | 30.1 | 61.2 | -11.3 |
| S1 | 391.9 | 407.2 | 477.6 | 425.6 |
| Sr1 | 2658.1 | 2659.7 | 2675.2 | 2664.3 |
| Sr2 | 2550.1 | 2632.4 | 2716.7 | 2633.1 |

| Site | Atoms | Isotropic shielding (ppm) | Span (ppm) | Skew |
| --- | --- | --- | --- | --- |
| H1 | 2 | 29.3 ± <0.1 | 1.5 ± <0.1 | +0.07 |
| N1 | 2 | -11.8 ± 0.5 | 187.0 ± 0.7 | -0.67 |
| S1 | 2 | 425.0 ± 0.5 | 86.3 ± 0.5 | +0.63 |
| Sr1 | 2 | 2662.9 ± 1.5 | 18.0 ± 0.9 | +0.86 |
| Sr2 | 2 | 2631.6 ± 1.5 | 164.6 ± 2.0 | -0.01 |

### SrHN, a competing phase

Within 0.02 Å its space group is Pnma, and its cell of 12 atoms has these vectors in Å, which fix x, y and z: a₁ = (0.0000, 3.9399, 0.0000); a₂ = (0.0000, 0.0000, 5.5372); a₃ = (7.4907, 0.0000, 0.0000). Each atom's number in VASP's tables for this cell (a supercell has its own), its site and its fractional coordinates are:

```
  1 H1    0.25000 0.60668 0.01348
  2 H1    0.25000 0.89332 0.51348
  3 H1    0.75000 0.10668 0.48652
  4 H1    0.75000 0.39332 0.98652
  5 N1    0.25000 0.73345 0.11431
  6 N1    0.25000 0.76655 0.61431
  7 N1    0.75000 0.23345 0.38569
  8 N1    0.75000 0.26655 0.88569
  9 Sr1   0.75000 0.69370 0.35223
 10 Sr1   0.75000 0.80630 0.85223
 11 Sr1   0.25000 0.19370 0.14777
 12 Sr1   0.25000 0.30630 0.64777
```

| Site | Atoms in the cell | Neighbours (within 1.2 times either atom's nearest, as they are or scaled by covalent radii, with no atom but hydrogen between; a cation among anions lists only those) |
| --- | --- | --- |
| H1 | 4 | 1 N at 1.03 Å |
| N1 | 4 | 1 H at 1.03 Å; 6 Sr at 2.56–3.00 Å |
| Sr1 | 4 | 6 N at 2.56–3.00 Å |

The main mesh makes the crystal repeat after at least 38.8 Å, with 420 k-points. On it r²SCAN-L's least direct gap is 2.34 eV. VASP's susceptibility, in 10⁻⁶ cm³ per mole of cells, and its tensors, in ppm, are:

```
Approximate magnetic susceptibility, vGv (10^-6 cm^3/mole)
     1        -71.653401          0.000000          0.000000
     2          0.000000        -76.394146         -0.000000
     3          0.000000          0.000000        -67.235307

CSA tensor (J. Mason, Solid State Nucl. Magn. Reson. 2, 285 (1993))
  for chemical shielding  (including the isotropic core contribution)
  BDIR labels direction of applied magnetic field (i.e. B0)
  For BDIR==1, B0 along x-axis, etc.
  Induced field listed along cartesian directions for each BDIR
 ------------------------------------------------------------------------------------------
                 EXCLUDING G=0 CONTRIBUTION              INCLUDING G=0 CONTRIBUTION
 ------------------------------------------------------------------------------------------
  ion  BDIR            X           Y           Z                X           Y           Z
          (   iso_shield        span        skew ) (   iso_shield        span        skew )
 ------------------------------------------------------------------------------------------
    1     1      21.7336      0.0000     -2.8442          30.7339      0.0000     -2.8442
          2       0.0000     27.4333     -0.0000           0.0000     36.7076     -0.0000
          3      -2.1602     -0.0000     25.1485          -2.1602     -0.0000     33.7250
          (      24.7718      7.0216     -0.7257 ) (      33.7222      7.3933     -0.5772 )
    2     1      21.7336     -0.0000      2.8442          30.7339     -0.0000      2.8442
          2       0.0000     27.4333     -0.0000           0.0000     36.7076     -0.0000
          3       2.1602     -0.0000     25.1485           2.1602     -0.0000     33.7250
          (      24.7718      7.0216     -0.7257 ) (      33.7222      7.3933     -0.5772 )
    3     1      21.7336     -0.0000      2.8442          30.7339     -0.0000      2.8442
          2       0.0000     27.4333     -0.0000           0.0000     36.7076     -0.0000
          3       2.1602     -0.0000     25.1485           2.1602     -0.0000     33.7250
          (      24.7718      7.0216     -0.7257 ) (      33.7222      7.3933     -0.5772 )
    4     1      21.7336      0.0000     -2.8442          30.7339      0.0000     -2.8442
          2       0.0000     27.4333     -0.0000           0.0000     36.7076     -0.0000
          3      -2.1602     -0.0000     25.1485          -2.1602     -0.0000     33.7250
          (      24.7718      7.0216     -0.7257 ) (      33.7222      7.3933     -0.5772 )
    5     1     -63.2093     -0.0000    -87.6895         -54.2090     -0.0000    -87.6895
          2       0.0000     36.9885      0.0000           0.0000     46.2627      0.0000
          3     -77.4047     -0.0000    -56.7272         -77.4047     -0.0000    -48.1508
          (     -27.6494    179.5675     -0.8402 ) (     -18.6990    180.0453     -0.8352 )
    6     1     -63.2093     -0.0000     87.6895         -54.2090     -0.0000     87.6895
          2       0.0000     36.9885     -0.0000           0.0000     46.2627     -0.0000
          3      77.4047      0.0000    -56.7272          77.4047     -0.0000    -48.1508
          (     -27.6494    179.5675     -0.8402 ) (     -18.6990    180.0453     -0.8352 )
    7     1     -63.2093     -0.0000     87.6895         -54.2090     -0.0000     87.6895
          2       0.0000     36.9885     -0.0000           0.0000     46.2627     -0.0000
          3      77.4047      0.0000    -56.7272          77.4047     -0.0000    -48.1508
          (     -27.6494    179.5675     -0.8402 ) (     -18.6990    180.0453     -0.8352 )
    8     1     -63.2093     -0.0000    -87.6895         -54.2090     -0.0000    -87.6895
          2       0.0000     36.9885      0.0000           0.0000     46.2627      0.0000
          3     -77.4047      0.0000    -56.7272         -77.4047      0.0000    -48.1508
          (     -27.6494    179.5675     -0.8402 ) (     -18.6990    180.0453     -0.8352 )
    9     1    2594.3182      0.0000    -49.8377        2603.3185      0.0000    -49.8377
          2       0.0000   2583.2783     -0.0000           0.0000   2592.5526     -0.0000
          3      -3.9852     -0.0000   2596.7998          -3.9852     -0.0000   2605.3762
          (    2591.4654     53.8801      0.4559 ) (    2600.4158     53.8622      0.4380 )
   10     1    2594.3182      0.0000     49.8377        2603.3185      0.0000     49.8377
          2      -0.0000   2583.2783     -0.0000          -0.0000   2592.5526     -0.0000
          3       3.9852     -0.0000   2596.7998           3.9852     -0.0000   2605.3762
          (    2591.4654     53.8801      0.4559 ) (    2600.4158     53.8622      0.4380 )
   11     1    2594.3182      0.0000     49.8377        2603.3185      0.0000     49.8377
          2       0.0000   2583.2783      0.0000           0.0000   2592.5526      0.0000
          3       3.9852      0.0000   2596.7998           3.9852      0.0000   2605.3762
          (    2591.4654     53.8801      0.4559 ) (    2600.4158     53.8622      0.4380 )
   12     1    2594.3182     -0.0000    -49.8377        2603.3185     -0.0000    -49.8377
          2       0.0000   2583.2783     -0.0000           0.0000   2592.5526     -0.0000
          3      -3.9852      0.0000   2596.7998          -3.9852     -0.0000   2605.3762
          (    2591.4654     53.8801      0.4559 ) (    2600.4158     53.8622      0.4380 )
```

The susceptibility's mean is -71.8. For a cell of 163.4 Å³ that is -0.729×10⁻⁶ by volume, so the sample's own field adds −(8π/3) × (-0.729) = 6.11 ppm. Atom 1's tensor without that term has the diagonal 21.73, 27.43, 25.15, whose mean is 24.77. With the term, and averaged over like atoms, H1 has 30.88 ppm. Like atoms differ by at most 0.00 ppm before they are averaged.

| Site | σ₁₁ | σ₂₂ | σ₃₃ | Isotropic |
| --- | --- | --- | --- | --- |
| H1 | 26.4 | 32.3 | 33.9 | 30.9 |
| N1 | -136.7 | 28.5 | 43.5 | -21.5 |
| Sr1 | 2574.5 | 2589.8 | 2628.4 | 2597.6 |

The coarser mesh makes the crystal repeat after at least 27.7 Å, with 160 k-points. On it r²SCAN-L's least direct gap is 2.48 eV. VASP's susceptibility, in 10⁻⁶ cm³ per mole of cells, and its tensors, in ppm, are:

```
Approximate magnetic susceptibility, vGv (10^-6 cm^3/mole)
     1        -71.450902          0.000000          0.000000
     2          0.000000        -76.233203          0.000000
     3          0.000000          0.000000        -66.897073

CSA tensor (J. Mason, Solid State Nucl. Magn. Reson. 2, 285 (1993))
  for chemical shielding  (including the isotropic core contribution)
  BDIR labels direction of applied magnetic field (i.e. B0)
  For BDIR==1, B0 along x-axis, etc.
  Induced field listed along cartesian directions for each BDIR
 ------------------------------------------------------------------------------------------
                 EXCLUDING G=0 CONTRIBUTION              INCLUDING G=0 CONTRIBUTION
 ------------------------------------------------------------------------------------------
  ion  BDIR            X           Y           Z                X           Y           Z
          (   iso_shield        span        skew ) (   iso_shield        span        skew )
 ------------------------------------------------------------------------------------------
    1     1      21.7435      0.0000     -2.8313          30.7180      0.0000     -2.8313
          2       0.0000     27.4303      0.0000           0.0000     36.6835     -0.0000
          3      -2.1554     -0.0000     25.1543          -2.1554     -0.0000     33.7006
          (      24.7760      7.0022     -0.7256 ) (      33.7007      7.3795     -0.5748 )
    2     1      21.7435     -0.0000      2.8313          30.7180     -0.0000      2.8313
          2       0.0000     27.4303      0.0000           0.0000     36.6835     -0.0000
          3       2.1554      0.0000     25.1543           2.1554      0.0000     33.7006
          (      24.7760      7.0022     -0.7256 ) (      33.7007      7.3795     -0.5748 )
    3     1      21.7435     -0.0000      2.8313          30.7180     -0.0000      2.8313
          2       0.0000     27.4303      0.0000           0.0000     36.6835     -0.0000
          3       2.1554     -0.0000     25.1543           2.1554     -0.0000     33.7006
          (      24.7760      7.0022     -0.7256 ) (      33.7007      7.3795     -0.5748 )
    4     1      21.7435      0.0000     -2.8313          30.7180      0.0000     -2.8313
          2       0.0000     27.4303      0.0000           0.0000     36.6835     -0.0000
          3      -2.1554     -0.0000     25.1543          -2.1554     -0.0000     33.7006
          (      24.7760      7.0022     -0.7256 ) (      33.7007      7.3795     -0.5748 )
    5     1     -62.7533      0.0000    -87.5629         -53.7787      0.0000    -87.5629
          2       0.0000     37.1346      0.0000           0.0000     46.3879     -0.0000
          3     -77.2588     -0.0000    -56.5662         -77.2588     -0.0000    -48.0199
          (     -27.3949    179.2633     -0.8402 ) (     -18.4703    179.7484     -0.8350 )
    6     1     -62.7533      0.0000     87.5629         -53.7787      0.0000     87.5629
          2       0.0000     37.1346     -0.0000           0.0000     46.3879     -0.0000
          3      77.2588      0.0000    -56.5662          77.2588      0.0000    -48.0199
          (     -27.3949    179.2633     -0.8402 ) (     -18.4703    179.7484     -0.8350 )
    7     1     -62.7533      0.0000     87.5629         -53.7787      0.0000     87.5629
          2       0.0000     37.1346     -0.0000           0.0000     46.3879     -0.0000
          3      77.2588     -0.0000    -56.5662          77.2588     -0.0000    -48.0199
          (     -27.3949    179.2633     -0.8402 ) (     -18.4703    179.7484     -0.8350 )
    8     1     -62.7533      0.0000    -87.5629         -53.7787      0.0000    -87.5629
          2       0.0000     37.1346      0.0000           0.0000     46.3879     -0.0000
          3     -77.2588      0.0000    -56.5662         -77.2588      0.0000    -48.0199
          (     -27.3949    179.2633     -0.8402 ) (     -18.4703    179.7484     -0.8350 )
    9     1    2594.5623     -0.0000    -49.7712        2603.5368     -0.0000    -49.7712
          2      -0.0000   2583.3489      0.0000          -0.0000   2592.6022      0.0000
          3      -4.1594      0.0000   2597.3624          -4.1594      0.0000   2605.9087
          (    2591.7579     54.0032      0.4671 ) (    2600.6826     53.9827      0.4491 )
   10     1    2594.5623     -0.0000     49.7712        2603.5368     -0.0000     49.7712
          2      -0.0000   2583.3489      0.0000          -0.0000   2592.6022      0.0000
          3       4.1594      0.0000   2597.3624           4.1594      0.0000   2605.9087
          (    2591.7579     54.0032      0.4671 ) (    2600.6826     53.9827      0.4491 )
   11     1    2594.5623      0.0000     49.7712        2603.5368      0.0000     49.7712
          2       0.0000   2583.3489      0.0000           0.0000   2592.6022     -0.0000
          3       4.1594      0.0000   2597.3624           4.1594      0.0000   2605.9087
          (    2591.7579     54.0032      0.4671 ) (    2600.6826     53.9827      0.4491 )
   12     1    2594.5623      0.0000    -49.7712        2603.5368      0.0000    -49.7712
          2      -0.0000   2583.3489      0.0000          -0.0000   2592.6022      0.0000
          3      -4.1594     -0.0000   2597.3624          -4.1594     -0.0000   2605.9087
          (    2591.7579     54.0032      0.4671 ) (    2600.6826     53.9827      0.4491 )
```

The susceptibility's mean is -71.5. For a cell of 163.4 Å³ that is -0.727×10⁻⁶ by volume, so the sample's own field adds −(8π/3) × (-0.727) = 6.09 ppm. Atom 1's tensor without that term has the diagonal 21.74, 27.43, 25.15, whose mean is 24.78. With the term, and averaged over like atoms, H1 has 30.87 ppm. Like atoms differ by at most 0.00 ppm before they are averaged.

| Site | σ₁₁ | σ₂₂ | σ₃₃ | Isotropic |
| --- | --- | --- | --- | --- |
| H1 | 26.4 | 32.3 | 33.9 | 30.9 |
| N1 | -136.2 | 28.7 | 43.6 | -21.3 |
| Sr1 | 2574.9 | 2589.8 | 2628.8 | 2597.8 |

| Site | Atoms | Isotropic shielding (ppm) | Span (ppm) | Skew |
| --- | --- | --- | --- | --- |
| H1 | 4 | 30.9 ± <0.1 | 7.5 ± <0.1 | -0.56 |
| N1 | 4 | -21.5 ± 0.2 | 180.2 ± 0.3 | -0.83 |
| Sr1 | 4 | 2597.6 ± 0.3 | 53.9 ± 0.1 | +0.43 |

### SrS, a competing phase

Within 0.02 Å its space group is Fm-3m, and its cell of 2 atoms has these vectors in Å, which fix x, y and z: a₁ = (0.0000, 3.0087, 3.0087); a₂ = (3.0087, 0.0000, 3.0087); a₃ = (3.0087, 3.0087, 0.0000). Each atom's number in VASP's tables for this cell (a supercell has its own), its site and its fractional coordinates are:

```
  1 S1    0.50000 0.50000 0.50000
  2 Sr1   0.00000 0.00000 0.00000
```

| Site | Atoms in the cell | Neighbours (within 1.2 times either atom's nearest, as they are or scaled by covalent radii, with no atom but hydrogen between; a cation among anions lists only those) |
| --- | --- | --- |
| S1 | 1 | 6 Sr at 3.01 Å |
| Sr1 | 1 | 6 S at 3.01 Å |

The main mesh makes the crystal repeat after at least 36.1 Å, with 864 k-points. On it r²SCAN-L's least direct gap is 3.46 eV. VASP's susceptibility, in 10⁻⁶ cm³ per mole of cells, and its tensors, in ppm, are:

```
Approximate magnetic susceptibility, vGv (10^-6 cm^3/mole)
     1        -29.449741         -0.000000         -0.000000
     2          0.000000        -29.449741         -0.000000
     3          0.000000          0.000000        -29.449741

CSA tensor (J. Mason, Solid State Nucl. Magn. Reson. 2, 285 (1993))
  for chemical shielding  (including the isotropic core contribution)
  BDIR labels direction of applied magnetic field (i.e. B0)
  For BDIR==1, B0 along x-axis, etc.
  Induced field listed along cartesian directions for each BDIR
 ------------------------------------------------------------------------------------------
                 EXCLUDING G=0 CONTRIBUTION              INCLUDING G=0 CONTRIBUTION
 ------------------------------------------------------------------------------------------
  ion  BDIR            X           Y           Z                X           Y           Z
          (   iso_shield        span        skew ) (   iso_shield        span        skew )
 ------------------------------------------------------------------------------------------
    1     1     410.5809     -0.0000      0.0000         421.3941     -0.0000      0.0000
          2      -0.0000    410.5809     -0.0000          -0.0000    421.3941     -0.0000
          3      -0.0000     -0.0000    410.5809          -0.0000     -0.0000    421.3941
          (     410.5809      0.0000      0.0000 ) (     421.3941      0.0000      0.0000 )
    2     1    2731.5587     -0.0000      0.0000        2742.3719     -0.0000      0.0000
          2      -0.0000   2731.5587     -0.0000          -0.0000   2742.3719     -0.0000
          3       0.0000     -0.0000   2731.5587           0.0000     -0.0000   2742.3719
          (    2731.5587      0.0000      0.0000 ) (    2742.3719      0.0000      0.0000 )
```

The susceptibility's mean is -29.4. For a cell of 54.5 Å³ that is -0.898×10⁻⁶ by volume, so the sample's own field adds −(8π/3) × (-0.898) = 7.52 ppm. Atom 1's tensor without that term has the diagonal 410.58, 410.58, 410.58, whose mean is 410.58. With the term, and averaged over like atoms, S1 has 418.10 ppm. Like atoms differ by at most 0.00 ppm before they are averaged.

| Site | σ₁₁ | σ₂₂ | σ₃₃ | Isotropic |
| --- | --- | --- | --- | --- |
| S1 | 418.1 | 418.1 | 418.1 | 418.1 |
| Sr1 | 2739.1 | 2739.1 | 2739.1 | 2739.1 |

The coarser mesh makes the crystal repeat after at least 24.1 Å, with 256 k-points. On it r²SCAN-L's least direct gap is 3.73 eV. VASP's susceptibility, in 10⁻⁶ cm³ per mole of cells, and its tensors, in ppm, are:

```
Approximate magnetic susceptibility, vGv (10^-6 cm^3/mole)
     1        -29.888318         -0.000000          0.000000
     2         -0.000000        -29.888318         -0.000000
     3          0.000000         -0.000000        -29.888318

CSA tensor (J. Mason, Solid State Nucl. Magn. Reson. 2, 285 (1993))
  for chemical shielding  (including the isotropic core contribution)
  BDIR labels direction of applied magnetic field (i.e. B0)
  For BDIR==1, B0 along x-axis, etc.
  Induced field listed along cartesian directions for each BDIR
 ------------------------------------------------------------------------------------------
                 EXCLUDING G=0 CONTRIBUTION              INCLUDING G=0 CONTRIBUTION
 ------------------------------------------------------------------------------------------
  ion  BDIR            X           Y           Z                X           Y           Z
          (   iso_shield        span        skew ) (   iso_shield        span        skew )
 ------------------------------------------------------------------------------------------
    1     1     410.7616     -0.0000      0.0000         421.7129     -0.0000      0.0000
          2      -0.0000    410.7616     -0.0000          -0.0000    421.7129     -0.0000
          3       0.0000     -0.0000    410.7616           0.0000     -0.0000    421.7129
          (     410.7616      0.0000      0.0000 ) (     421.7129      0.0000      0.0000 )
    2     1    2729.5296     -0.0000      0.0000        2740.4808     -0.0000     -0.0000
          2      -0.0000   2729.5296     -0.0000          -0.0000   2740.4808     -0.0000
          3       0.0000     -0.0000   2729.5296           0.0000     -0.0000   2740.4808
          (    2729.5296      0.0000      0.0000 ) (    2740.4808      0.0000      0.0000 )
```

The susceptibility's mean is -29.9. For a cell of 54.5 Å³ that is -0.911×10⁻⁶ by volume, so the sample's own field adds −(8π/3) × (-0.911) = 7.63 ppm. Atom 1's tensor without that term has the diagonal 410.76, 410.76, 410.76, whose mean is 410.76. With the term, and averaged over like atoms, S1 has 418.39 ppm. Like atoms differ by at most 0.00 ppm before they are averaged.

| Site | σ₁₁ | σ₂₂ | σ₃₃ | Isotropic |
| --- | --- | --- | --- | --- |
| S1 | 418.4 | 418.4 | 418.4 | 418.4 |
| Sr1 | 2737.2 | 2737.2 | 2737.2 | 2737.2 |

| Site | Atoms | Isotropic shielding (ppm) | Span (ppm) | Skew |
| --- | --- | --- | --- | --- |
| S1 | 1 | 418.1 ± 0.3 | 0.0 ± <0.1 | none |
| Sr1 | 1 | 2739.1 ± 1.9 | 0.0 ± <0.1 | none |

### Shifts

H's mean shielding in SrHN is 30.9 ppm, so H1 has a shift of 30.9 − (29.3) = +1.6 ppm. The others follow in the same way.

| Element | Reference | Its mean shielding (ppm) |
| --- | --- | --- |
| H | SrHN | 30.9 |
| N | SrHN | -21.5 |
| S | SrS | 418.1 |
| Sr | SrHN | 2597.6 |

| Phase | Site | Reference | Shift (ppm) |
| --- | --- | --- | --- |
| S4 | H1 | SrHN | +1.6 ± <0.1 |
| S4 | N1 | SrHN | -9.7 ± 0.3 |
| S4 | S1 | SrS | -6.9 ± 0.2 |
| S4 | Sr1 | SrHN | -65.3 ± 1.2 |
| S4 | Sr2 | SrHN | -34.0 ± 1.2 |
| SrS | Sr1 | SrHN | -141.5 ± 2.2 |

### Pictures

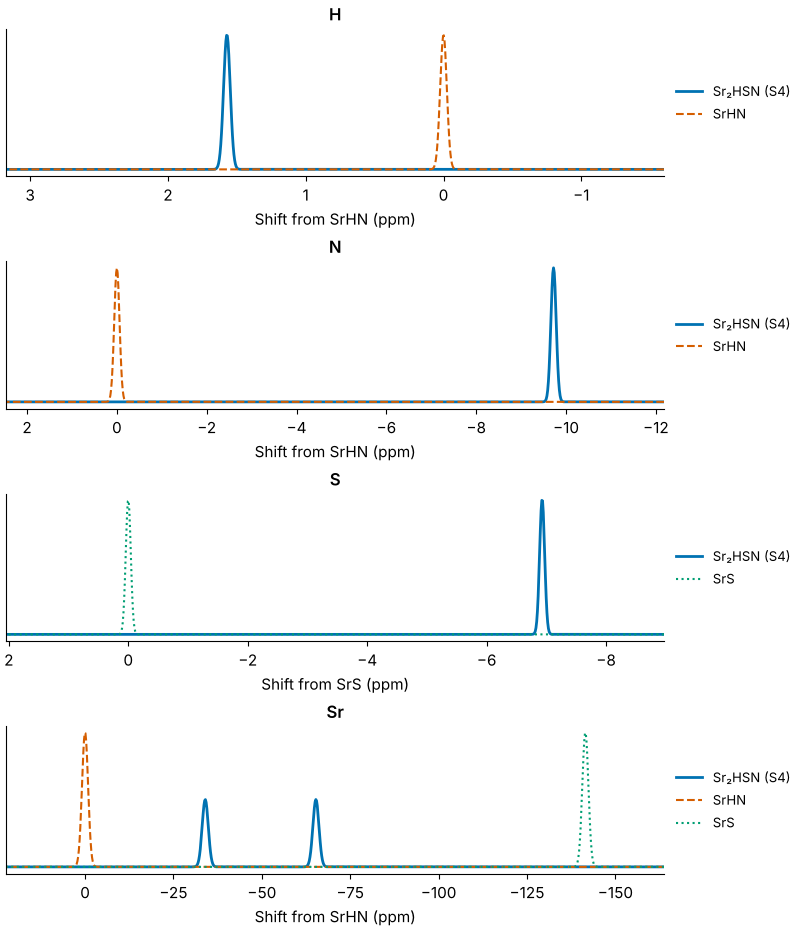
The isotropic NMR lines of Sr2HSN (S4) and of its competing phases, as fast spinning would leave them, in r²SCAN-L. Areas follow the numbers of atoms. The widths are only for drawing, and quadrupolar shifts and broadening are left out.

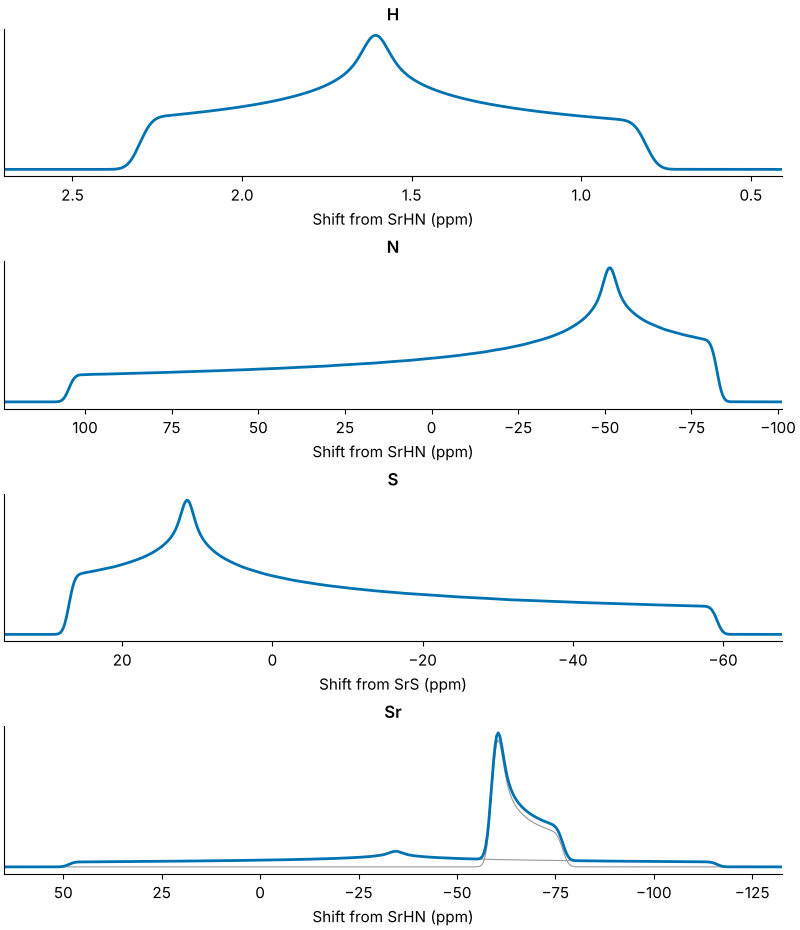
The lines of a powder of Sr2HSN (S4) at rest, from the shieldings' anisotropy alone. Thick lines are the sums, and thin ones single sites. Quadrupolar and dipolar broadening are left out.

### Wall times

Each is the whole time from the start to the converged result. Like runs can differ several times over from one machine to another.

```
VASP, r²SCAN-L, NMR shieldings, Sr2HSN (S4), 10 atoms, 600 eV, 270 k-points: 12.3 min on 60 virtual CPU cores (AMD EPYC)
VASP, r²SCAN-L, NMR shieldings, Sr2HSN (S4), 10 atoms, 600 eV, 105 k-points: 9.7 min on 16 virtual CPU cores (AMD EPYC)
VASP, r²SCAN-L, NMR shieldings, SrHN, 12 atoms, 600 eV, 420 k-points: 6.9 min on 60 virtual CPU cores (AMD EPYC)
VASP, r²SCAN-L, NMR shieldings, SrHN, 12 atoms, 600 eV, 160 k-points: 8.1 min on 16 virtual CPU cores (AMD EPYC)
VASP, r²SCAN-L, NMR shieldings, SrS, 2 atoms, 600 eV, 864 k-points: 1.0 min on 16 virtual CPU cores (AMD EPYC)
VASP, r²SCAN-L, NMR shieldings, SrS, 2 atoms, 600 eV, 256 k-points: 0.88 min on 16 virtual CPU cores (AMD EPYC)
```

## Valence photoemission of Sr2HSN, polymorph S4

An X-ray ejects a valence electron from close to a nucleus, where its orbital is much as in the free atom. So the spectrum is the density of filled states, with each element's s, p, d and f parts weighted by that atomic shell's cross-section: I(E) = Σ (σ/s) × D(E), with s the share that is explained below. The weights fall at different rates as the photons harden, so two photon energies tell the orbitals apart.

The states are from r²SCAN, at a cutoff of 500 eV, on the structure that r²SCAN+rVV10 relaxed, and are repeated in LAK, a meta-GGA of another design, for an error bar. Their energies are Kohn–Sham levels, which put localised bands at too small a binding energy. Spin–orbit splitting, satellites, lifetimes and the angle of emission are left out. Spectra are broadened to 0.6 eV at half height.

A cross-section is for a whole electron, while D(E) counts only the part of each state that lies inside the atoms' spheres. So each cross-section is divided by the share of the free atom's orbital that lies inside the same sphere. That is rough where the share is small, as for a cation's empty outer shells.

Nothing bound by more than 34 eV is shown. That limit cuts through these bands, whose peaks may be missing or too low: Sr s in SrS.

Polymorph S4 has the space group Pmn21 and 10 atoms in its cell.

For reference, SrHN and SrS are relaxed in the same way and put through the same calculation. They made up the lowest mixture of competing phases at 0 K in the learned potential of the structure search. DFT may favour another mixture, so a sample that split could hold other phases, with other spectra.

The cross-sections are calculated for free atoms in their ground configurations, in the Hartree–Fock–Slater model, without relativity. For each electron of a shell l they are σ = (4π²αω/3)[l R(l − 1)² + (l + 1) R(l + 1)²]/(2l + 1), with R the radial dipole integral to the continuum. Each orbital is given the cross-section of the element's outermost shell of that kind. Where the filled s or p shell beneath is in the valence too, states within 6 eV of that deep band's peak are given the deep shell's cross-section instead. A d or f part with no such shell in the valence is mostly the neighbours' tails, and gets no weight.

| Shell | Level in the free atom (eV) | Barns per electron at 1.5 keV | Barns per electron at 6 keV | Radius set for the sphere (Å) | Share inside it |
| --- | --- | --- | --- | --- | --- |
| H 1s | -13.6 | 2.94 | 0.0263 | 0.6 | 0.396 |
| H 2p | -3.4 | 0.000827 | 0.00000186 | 0.6 | 0.00616 |
| N 2s | -23.1 | 576 | 10.3 | 0.85 | 0.757 |
| N 2p | -11.5 | 28.1 | 0.124 | 0.85 | 0.681 |
| S 3s | -20.8 | 975 | 33.4 | 1.1 | 0.783 |
| S 3p | -10.3 | 255 | 2.46 | 1.1 | 0.62 |
| Sr 5s | -5.0 | 171 | 10.7 | 1.45 | 0.14 |
| Sr 5p | -2.9 | 72.1 | 2.2 | 1.45 | 0.0359 |
| Sr 4p | -27.7 | 1700 | 52.2 | 1.45 | 0.968 |
| Sr 4d | -4.0 | 280 | 2.1 | 1.45 | 0.616 |

### Sr2HSN, polymorph S4

In r²SCAN, on a 7×5×4 mesh, the highest filled level is at 3.1720 eV. The settings and the last cycles are below, and then, as a sample of VASP's projections, those of the highest filled band at the first k-point. The atoms are 2 H, 2 N, 2 S, 4 Sr, in that order.

```
ENCUT = 500
ISMEAR = 0
SIGMA = 0.03
METAGGA = R2SCAN
LORBIT = 1
RWIGS = 0.6 0.85 1.1 1.45

       N       E                     dE             d eps       ncg     rms          rms(c)
DAV:   5    -0.135256441315E+03   -0.36165E-04   -0.13346E-03  4123   0.193E-01    0.240E-01
DAV:   6    -0.135256441371E+03   -0.55712E-07   -0.87258E-05  3176   0.540E-02
   1 F= -.13525644E+03 E0= -.13525644E+03  d E =-.830761E-34

band    32 # energy    3.17197403 # occ.  2.00000000
ion      s     py     pz     px    dxy    dyz    dz2    dxz  x2-y2  fy3x2   fxyz   fyz2    fz3   fxz2   fzx2    fx3    tot
    1  0.000  0.000  0.000  0.002  0.000  0.000  0.000  0.001  0.000  0.000  0.000  0.000  0.000  0.000  0.000  0.000  0.003
    2  0.000  0.000  0.000  0.002  0.000  0.000  0.000  0.001  0.000  0.000  0.000  0.000  0.000  0.000  0.000  0.000  0.003
    3  0.000  0.000  0.000  0.146  0.000  0.000  0.000  0.000  0.000  0.000  0.000  0.000  0.000  0.000  0.000  0.000  0.146
    4  0.000  0.000  0.000  0.146  0.000  0.000  0.000  0.000  0.000  0.000  0.000  0.000  0.000  0.000  0.000  0.000  0.146
    5  0.000  0.000  0.000  0.111  0.000  0.000  0.000  0.000  0.000  0.000  0.000  0.000  0.000  0.000  0.000  0.000  0.111
    6  0.000  0.000  0.000  0.111  0.000  0.000  0.000  0.000  0.000  0.000  0.000  0.000  0.000  0.000  0.000  0.000  0.111
    7  0.000  0.000  0.000  0.003  0.001  0.000  0.000  0.000  0.000  0.000  0.000  0.000  0.000  0.001  0.000  0.002  0.007
    8  0.000  0.000  0.000  0.003  0.001  0.000  0.000  0.000  0.000  0.000  0.000  0.000  0.000  0.001  0.000  0.002  0.007
    9  0.000  0.000  0.000  0.003  0.001  0.000  0.000  0.010  0.000  0.000  0.000  0.000  0.000  0.001  0.000  0.001  0.016
   10  0.000  0.000  0.000  0.003  0.001  0.000  0.000  0.010  0.000  0.000  0.000  0.000  0.000  0.001  0.000  0.001  0.016
tot    0.000  0.000  0.000  0.530  0.004  0.000  0.000  0.022  0.000  0.000  0.000  0.000  0.000  0.004  0.000  0.007  0.566
```

In LAK, on a 7×5×4 mesh, the highest filled level is at 3.2903 eV. The settings and the last cycles are below, and then, as a sample of VASP's projections, those of the highest filled band at the first k-point. The atoms are 2 H, 2 N, 2 S, 4 Sr, in that order.

```
ENCUT = 500
ISMEAR = 0
SIGMA = 0.03
METAGGA = LAK
LORBIT = 1
RWIGS = 0.6 0.85 1.1 1.45

       N       E                     dE             d eps       ncg     rms          rms(c)
DAV:  13     0.180894184729E+02    0.19423E-04   -0.25767E-05  2584   0.530E-02    0.328E-02
DAV:  14     0.180894254311E+02    0.69581E-05   -0.85137E-06  2160   0.315E-02
   1 F= 0.18089425E+02 E0= 0.18089425E+02  d E =-.406831E-15

band    32 # energy    3.29029486 # occ.  2.00000000
ion      s     py     pz     px    dxy    dyz    dz2    dxz  x2-y2  fy3x2   fxyz   fyz2    fz3   fxz2   fzx2    fx3    tot
    1  0.000  0.000  0.000  0.002  0.000  0.000  0.000  0.001  0.000  0.000  0.000  0.000  0.000  0.000  0.000  0.000  0.003
    2  0.000  0.000  0.000  0.002  0.000  0.000  0.000  0.001  0.000  0.000  0.000  0.000  0.000  0.000  0.000  0.000  0.003
    3  0.000  0.000  0.000  0.156  0.000  0.000  0.000  0.000  0.000  0.000  0.000  0.000  0.000  0.000  0.000  0.000  0.156
    4  0.000  0.000  0.000  0.156  0.000  0.000  0.000  0.000  0.000  0.000  0.000  0.000  0.000  0.000  0.000  0.000  0.156
    5  0.000  0.000  0.000  0.099  0.000  0.000  0.000  0.000  0.000  0.000  0.000  0.000  0.000  0.000  0.000  0.000  0.099
    6  0.000  0.000  0.000  0.099  0.000  0.000  0.000  0.000  0.000  0.000  0.000  0.000  0.000  0.000  0.000  0.000  0.099
    7  0.000  0.000  0.000  0.003  0.001  0.000  0.000  0.000  0.000  0.000  0.000  0.000  0.000  0.001  0.000  0.002  0.007
    8  0.000  0.000  0.000  0.003  0.001  0.000  0.000  0.000  0.000  0.000  0.000  0.000  0.000  0.001  0.000  0.002  0.007
    9  0.000  0.000  0.000  0.003  0.001  0.000  0.000  0.011  0.000  0.000  0.000  0.000  0.000  0.001  0.000  0.001  0.017
   10  0.000  0.000  0.000  0.003  0.001  0.000  0.000  0.011  0.000  0.000  0.000  0.000  0.000  0.001  0.000  0.001  0.017
tot    0.000  0.000  0.000  0.526  0.005  0.000  0.000  0.022  0.000  0.000  0.000  0.000  0.000  0.003  0.000  0.006  0.564
```

The filled states of r²SCAN, per eV and atom, summed from VASP's projections with a Gaussian of standard deviation 0.15 eV, and the two spectra in barns per eV and atom, are below. Rows with next to no filled states are left out.

| Binding energy (eV) | H s | H p | N s | N p | S s | S p | Sr s | Sr p | Sr d | Sr f | At 1.5 keV | At 6 keV |
| --- | --- | --- | --- | --- | --- | --- | --- | --- | --- | --- | --- | --- |
| -0.2 | 0.000 | 0.000 | 0.000 | 0.008 | 0.000 | 0.004 | 0.000 | 0.000 | 0.001 | 0.000 | 15 | 0.263 |
| 0.0 | 0.000 | 0.002 | 0.000 | 0.084 | 0.000 | 0.027 | 0.000 | 0.005 | 0.008 | 0.002 | 46.5 | 0.851 |
| 0.2 | 0.000 | 0.007 | 0.000 | 0.335 | 0.000 | 0.067 | 0.002 | 0.020 | 0.036 | 0.004 | 93.6 | 1.78 |
| 0.4 | 0.000 | 0.010 | 0.000 | 0.526 | 0.001 | 0.083 | 0.005 | 0.033 | 0.061 | 0.006 | 128 | 2.5 |
| 0.6 | 0.000 | 0.007 | 0.000 | 0.377 | 0.001 | 0.085 | 0.007 | 0.027 | 0.048 | 0.004 | 134 | 2.56 |
| 0.8 | 0.000 | 0.003 | 0.000 | 0.162 | 0.000 | 0.137 | 0.004 | 0.015 | 0.031 | 0.002 | 133 | 2.27 |
| 1.0 | 0.001 | 0.001 | 0.000 | 0.048 | 0.000 | 0.244 | 0.002 | 0.011 | 0.028 | 0.002 | 152 | 2.28 |
| 1.2 | 0.001 | 0.001 | 0.000 | 0.028 | 0.001 | 0.328 | 0.003 | 0.016 | 0.031 | 0.002 | 190 | 2.76 |
| 1.4 | 0.003 | 0.001 | 0.001 | 0.038 | 0.001 | 0.443 | 0.006 | 0.023 | 0.045 | 0.002 | 217 | 3.25 |
| 1.6 | 0.003 | 0.001 | 0.001 | 0.038 | 0.001 | 0.364 | 0.008 | 0.019 | 0.038 | 0.001 | 202 | 3.23 |
| 1.8 | 0.002 | 0.001 | 0.001 | 0.026 | 0.001 | 0.218 | 0.010 | 0.013 | 0.019 | 0.001 | 164 | 2.88 |
| 2.0 | 0.002 | 0.001 | 0.001 | 0.027 | 0.001 | 0.207 | 0.015 | 0.011 | 0.016 | 0.001 | 133 | 2.57 |
| 2.2 | 0.002 | 0.001 | 0.001 | 0.025 | 0.001 | 0.189 | 0.016 | 0.007 | 0.016 | 0.001 | 100 | 2.04 |
| 2.4 | 0.001 | 0.000 | 0.000 | 0.009 | 0.000 | 0.068 | 0.006 | 0.002 | 0.006 | 0.000 | 56.3 | 1.17 |
| 2.6 | 0.000 | 0.000 | 0.000 | 0.001 | 0.000 | 0.006 | 0.001 | 0.000 | 0.001 | 0.000 | 20.2 | 0.423 |
| 3.2 | 0.000 | 0.000 | 0.000 | 0.001 | 0.000 | 0.000 | 0.000 | 0.000 | 0.000 | 0.000 | 5.6 | 0.129 |
| 3.4 | 0.007 | 0.000 | 0.004 | 0.016 | 0.000 | 0.000 | 0.000 | 0.002 | 0.001 | 0.000 | 21.3 | 0.492 |
| 3.6 | 0.046 | 0.001 | 0.023 | 0.103 | 0.000 | 0.003 | 0.002 | 0.010 | 0.007 | 0.001 | 49.8 | 1.15 |
| 3.8 | 0.095 | 0.001 | 0.047 | 0.211 | 0.000 | 0.006 | 0.005 | 0.017 | 0.016 | 0.002 | 73.3 | 1.7 |
| 4.0 | 0.094 | 0.001 | 0.047 | 0.208 | 0.001 | 0.008 | 0.008 | 0.011 | 0.018 | 0.002 | 69.9 | 1.63 |
| 4.2 | 0.040 | 0.000 | 0.020 | 0.088 | 0.000 | 0.004 | 0.004 | 0.004 | 0.008 | 0.001 | 42.9 | 1 |
| 4.4 | 0.004 | 0.000 | 0.002 | 0.009 | 0.000 | 0.000 | 0.000 | 0.000 | 0.001 | 0.000 | 16.3 | 0.38 |
| 10.4 | 0.000 | 0.000 | 0.000 | 0.000 | 0.001 | 0.000 | 0.000 | 0.000 | 0.000 | 0.000 | 32.7 | 1.11 |
| 10.6 | 0.000 | 0.000 | 0.000 | 0.000 | 0.024 | 0.000 | 0.000 | 0.002 | 0.000 | 0.000 | 143 | 4.85 |
| 10.8 | 0.000 | 0.000 | 0.000 | 0.000 | 0.240 | 0.000 | 0.001 | 0.020 | 0.002 | 0.000 | 357 | 12.1 |
| 11.0 | 0.000 | 0.000 | 0.001 | 0.000 | 0.563 | 0.000 | 0.002 | 0.044 | 0.004 | 0.001 | 508 | 17.2 |
| 11.2 | 0.000 | 0.000 | 0.001 | 0.000 | 0.345 | 0.000 | 0.002 | 0.025 | 0.003 | 0.000 | 416 | 14.1 |
| 11.4 | 0.000 | 0.000 | 0.000 | 0.000 | 0.061 | 0.000 | 0.000 | 0.004 | 0.000 | 0.000 | 197 | 6.7 |
| 11.6 | 0.000 | 0.000 | 0.000 | 0.000 | 0.003 | 0.000 | 0.000 | 0.000 | 0.000 | 0.000 | 54.5 | 1.85 |
| 13.0 | 0.003 | 0.000 | 0.009 | 0.001 | 0.000 | 0.000 | 0.000 | 0.003 | 0.000 | 0.000 | 86.7 | 2.03 |
| 13.2 | 0.039 | 0.004 | 0.140 | 0.010 | 0.001 | 0.000 | 0.000 | 0.047 | 0.001 | 0.000 | 237 | 5.55 |
| 13.4 | 0.118 | 0.013 | 0.422 | 0.030 | 0.002 | 0.000 | 0.002 | 0.137 | 0.004 | 0.001 | 361 | 8.43 |
| 13.6 | 0.078 | 0.009 | 0.279 | 0.019 | 0.002 | 0.000 | 0.002 | 0.086 | 0.002 | 0.000 | 308 | 7.21 |
| 13.8 | 0.014 | 0.002 | 0.051 | 0.003 | 0.000 | 0.000 | 0.000 | 0.014 | 0.000 | 0.000 | 150 | 3.5 |
| 14.0 | 0.001 | 0.000 | 0.003 | 0.000 | 0.000 | 0.000 | 0.000 | 0.001 | 0.000 | 0.000 | 42 | 0.979 |
| 15.4 | 0.000 | 0.000 | 0.000 | 0.000 | 0.000 | 0.000 | 0.000 | 0.010 | 0.000 | 0.000 | 347 | 10.6 |
| 15.6 | 0.000 | 0.000 | 0.000 | 0.000 | 0.000 | 0.000 | 0.000 | 0.284 | 0.000 | 0.000 | 1330 | 40.6 |
| 15.8 | 0.000 | 0.000 | 0.001 | 0.002 | 0.002 | 0.001 | 0.000 | 1.802 | 0.000 | 0.000 | 3020 | 92.5 |
| 16.0 | 0.001 | 0.000 | 0.003 | 0.003 | 0.005 | 0.002 | 0.000 | 3.233 | 0.000 | 0.000 | 4290 | 131 |
| 16.2 | 0.002 | 0.000 | 0.009 | 0.003 | 0.012 | 0.002 | 0.000 | 2.633 | 0.000 | 0.000 | 4080 | 125 |
| 16.4 | 0.008 | 0.001 | 0.039 | 0.002 | 0.011 | 0.001 | 0.000 | 1.425 | 0.000 | 0.000 | 2870 | 87.7 |
| 16.6 | 0.013 | 0.001 | 0.065 | 0.001 | 0.005 | 0.000 | 0.000 | 0.844 | 0.000 | 0.000 | 1650 | 50.1 |
| 16.8 | 0.005 | 0.001 | 0.026 | 0.000 | 0.001 | 0.000 | 0.000 | 0.284 | 0.000 | 0.000 | 762 | 23.1 |
| 17.0 | 0.000 | 0.000 | 0.002 | 0.000 | 0.000 | 0.000 | 0.000 | 0.023 | 0.000 | 0.000 | 248 | 7.5 |
| 34.0 | 0.000 | 0.000 | 0.000 | 0.000 | 0.000 | 0.000 | 0.002 | 0.000 | 0.000 | 0.000 | 0.837 | 0.0522 |

The peaks at 1.5 keV are below. A peak's place in LAK is the energy that has the same share of the electrons above it.

| Phase | Binding energy (eV) | In LAK (eV) | Height (b/eV per atom) | Made of |
| --- | --- | --- | --- | --- |
| S4 | 1.4 ± <0.1 | 1.4 | 217 | S p 70%, Sr p 18% |
| S4 | 3.9 ± <0.1 | 3.9 | 75.6 | N s 38%, Sr p 31% |
| S4 | 11.0 ± 0.2 | 11.2 | 508 | S s 89% |
| S4 | 13.4 ± 0.3 | 13.7 | 361 | N s 57%, Sr p 42% |
| S4 | 16.1 ± 0.2 | 16.3 | 4380 | Sr p 100% |

### SrHN, a competing phase

In r²SCAN, on a 7×5×4 mesh, the highest filled level is at 3.7796 eV. The settings and the last cycles are below, and then, as a sample of VASP's projections, those of the highest filled band at the first k-point. The atoms are 4 H, 4 N, 4 Sr, in that order.

```
ENCUT = 500
ISMEAR = 0
SIGMA = 0.03
METAGGA = R2SCAN
LORBIT = 1
RWIGS = 0.6 0.85 1.45

       N       E                     dE             d eps       ncg     rms          rms(c)
DAV:   6    -0.139678222472E+03    0.10670E-03   -0.67186E-04  4312   0.183E-01    0.148E-01
DAV:   7    -0.139678223203E+03   -0.73161E-06   -0.14482E-05  2600   0.307E-02
   1 F= -.13967822E+03 E0= -.13967822E+03  d E =-.812277E-29

band    32 # energy    3.77957458 # occ.  2.00000000
ion      s     py     pz     px    dxy    dyz    dz2    dxz  x2-y2  fy3x2   fxyz   fyz2    fz3   fxz2   fzx2    fx3    tot
    1  0.000  0.002  0.000  0.000  0.000  0.000  0.000  0.000  0.000  0.000  0.000  0.000  0.000  0.000  0.000  0.000  0.003
    2  0.000  0.002  0.000  0.000  0.000  0.000  0.000  0.000  0.000  0.000  0.000  0.000  0.000  0.000  0.000  0.000  0.003
    3  0.000  0.002  0.000  0.000  0.000  0.000  0.000  0.000  0.000  0.000  0.000  0.000  0.000  0.000  0.000  0.000  0.003
    4  0.000  0.002  0.000  0.000  0.000  0.000  0.000  0.000  0.000  0.000  0.000  0.000  0.000  0.000  0.000  0.000  0.003
    5  0.000  0.133  0.000  0.000  0.000  0.000  0.000  0.000  0.000  0.000  0.000  0.000  0.000  0.000  0.000  0.000  0.133
    6  0.000  0.133  0.000  0.000  0.000  0.000  0.000  0.000  0.000  0.000  0.000  0.000  0.000  0.000  0.000  0.000  0.133
    7  0.000  0.133  0.000  0.000  0.000  0.000  0.000  0.000  0.000  0.000  0.000  0.000  0.000  0.000  0.000  0.000  0.133
    8  0.000  0.133  0.000  0.000  0.000  0.000  0.000  0.000  0.000  0.000  0.000  0.000  0.000  0.000  0.000  0.000  0.133
    9  0.000  0.004  0.000  0.000  0.001  0.003  0.000  0.000  0.000  0.002  0.000  0.001  0.000  0.000  0.000  0.000  0.011
   10  0.000  0.004  0.000  0.000  0.001  0.003  0.000  0.000  0.000  0.002  0.000  0.001  0.000  0.000  0.000  0.000  0.011
   11  0.000  0.004  0.000  0.000  0.001  0.003  0.000  0.000  0.000  0.002  0.000  0.001  0.000  0.000  0.000  0.000  0.011
   12  0.000  0.004  0.000  0.000  0.001  0.003  0.000  0.000  0.000  0.002  0.000  0.001  0.000  0.000  0.000  0.000  0.011
tot    0.000  0.556  0.000  0.000  0.004  0.014  0.000  0.000  0.000  0.008  0.000  0.005  0.000  0.000  0.000  0.000  0.587
```

In LAK, on a 7×5×4 mesh, the highest filled level is at 3.9679 eV. The settings and the last cycles are below, and then, as a sample of VASP's projections, those of the highest filled band at the first k-point. The atoms are 4 H, 4 N, 4 Sr, in that order.

```
ENCUT = 500
ISMEAR = 0
SIGMA = 0.03
METAGGA = LAK
LORBIT = 1
RWIGS = 0.6 0.85 1.45

       N       E                     dE             d eps       ncg     rms          rms(c)
DAV:  13     0.355280832990E+01    0.24588E-04   -0.24871E-05  2447   0.556E-02    0.327E-02
DAV:  14     0.355281548616E+01    0.71563E-05   -0.67177E-06  1938   0.289E-02
   1 F= 0.35528155E+01 E0= 0.35528155E+01  d E =-.221604E-18

band    32 # energy    3.96787352 # occ.  2.00000000
ion      s     py     pz     px    dxy    dyz    dz2    dxz  x2-y2  fy3x2   fxyz   fyz2    fz3   fxz2   fzx2    fx3    tot
    1  0.000  0.002  0.000  0.000  0.000  0.000  0.000  0.000  0.000  0.000  0.000  0.000  0.000  0.000  0.000  0.000  0.003
    2  0.000  0.002  0.000  0.000  0.000  0.000  0.000  0.000  0.000  0.000  0.000  0.000  0.000  0.000  0.000  0.000  0.003
    3  0.000  0.002  0.000  0.000  0.000  0.000  0.000  0.000  0.000  0.000  0.000  0.000  0.000  0.000  0.000  0.000  0.003
    4  0.000  0.002  0.000  0.000  0.000  0.000  0.000  0.000  0.000  0.000  0.000  0.000  0.000  0.000  0.000  0.000  0.003
    5  0.000  0.133  0.000  0.000  0.000  0.000  0.000  0.000  0.000  0.000  0.000  0.000  0.000  0.000  0.000  0.000  0.133
    6  0.000  0.133  0.000  0.000  0.000  0.000  0.000  0.000  0.000  0.000  0.000  0.000  0.000  0.000  0.000  0.000  0.133
    7  0.000  0.133  0.000  0.000  0.000  0.000  0.000  0.000  0.000  0.000  0.000  0.000  0.000  0.000  0.000  0.000  0.133
    8  0.000  0.133  0.000  0.000  0.000  0.000  0.000  0.000  0.000  0.000  0.000  0.000  0.000  0.000  0.000  0.000  0.133
    9  0.000  0.003  0.000  0.000  0.001  0.003  0.000  0.000  0.000  0.002  0.000  0.001  0.000  0.000  0.000  0.000  0.010
   10  0.000  0.003  0.000  0.000  0.001  0.003  0.000  0.000  0.000  0.002  0.000  0.001  0.000  0.000  0.000  0.000  0.010
   11  0.000  0.003  0.000  0.000  0.001  0.003  0.000  0.000  0.000  0.002  0.000  0.001  0.000  0.000  0.000  0.000  0.010
   12  0.000  0.003  0.000  0.000  0.001  0.003  0.000  0.000  0.000  0.002  0.000  0.001  0.000  0.000  0.000  0.000  0.010
tot    0.000  0.554  0.000  0.000  0.004  0.014  0.000  0.000  0.000  0.008  0.000  0.005  0.000  0.000  0.000  0.000  0.584
```

The filled states of r²SCAN, per eV and atom, summed from VASP's projections with a Gaussian of standard deviation 0.15 eV, and the two spectra in barns per eV and atom, are below. Rows with next to no filled states are left out.

| Binding energy (eV) | H s | H p | N s | N p | Sr s | Sr p | Sr d | Sr f | At 1.5 keV | At 6 keV |
| --- | --- | --- | --- | --- | --- | --- | --- | --- | --- | --- |
| -0.2 | 0.000 | 0.000 | 0.000 | 0.003 | 0.000 | 0.000 | 0.000 | 0.000 | 2.55 | 0.0556 |
| 0.0 | 0.000 | 0.000 | 0.000 | 0.026 | 0.000 | 0.001 | 0.001 | 0.001 | 10.1 | 0.224 |
| 0.2 | 0.000 | 0.002 | 0.000 | 0.104 | 0.000 | 0.006 | 0.005 | 0.002 | 29.1 | 0.655 |
| 0.4 | 0.001 | 0.005 | 0.000 | 0.271 | 0.001 | 0.017 | 0.019 | 0.004 | 62.2 | 1.41 |
| 0.6 | 0.001 | 0.010 | 0.001 | 0.482 | 0.002 | 0.035 | 0.041 | 0.005 | 97.3 | 2.2 |
| 0.8 | 0.001 | 0.012 | 0.001 | 0.560 | 0.004 | 0.038 | 0.060 | 0.005 | 113 | 2.53 |
| 1.0 | 0.002 | 0.010 | 0.001 | 0.462 | 0.006 | 0.024 | 0.061 | 0.003 | 103 | 2.34 |
| 1.2 | 0.002 | 0.008 | 0.001 | 0.349 | 0.010 | 0.015 | 0.049 | 0.002 | 82.5 | 2.03 |
| 1.4 | 0.002 | 0.005 | 0.002 | 0.227 | 0.012 | 0.010 | 0.028 | 0.001 | 65.5 | 1.83 |
| 1.6 | 0.002 | 0.005 | 0.002 | 0.197 | 0.016 | 0.009 | 0.023 | 0.001 | 52 | 1.63 |
| 1.8 | 0.002 | 0.003 | 0.001 | 0.136 | 0.012 | 0.005 | 0.016 | 0.001 | 35.5 | 1.17 |
| 2.0 | 0.000 | 0.001 | 0.000 | 0.031 | 0.003 | 0.001 | 0.004 | 0.000 | 17 | 0.572 |
| 2.2 | 0.000 | 0.000 | 0.000 | 0.002 | 0.000 | 0.000 | 0.000 | 0.000 | 5.06 | 0.172 |
| 3.4 | 0.001 | 0.000 | 0.000 | 0.002 | 0.000 | 0.000 | 0.000 | 0.000 | 3.15 | 0.0658 |
| 3.6 | 0.008 | 0.000 | 0.003 | 0.019 | 0.000 | 0.001 | 0.001 | 0.000 | 11.6 | 0.25 |
| 3.8 | 0.030 | 0.001 | 0.011 | 0.069 | 0.001 | 0.003 | 0.004 | 0.001 | 30.8 | 0.682 |
| 4.0 | 0.079 | 0.002 | 0.032 | 0.181 | 0.004 | 0.010 | 0.012 | 0.002 | 58.4 | 1.32 |
| 4.2 | 0.113 | 0.002 | 0.050 | 0.255 | 0.006 | 0.017 | 0.016 | 0.002 | 79.3 | 1.82 |
| 4.4 | 0.086 | 0.001 | 0.043 | 0.191 | 0.004 | 0.016 | 0.013 | 0.001 | 83.5 | 1.95 |
| 4.6 | 0.074 | 0.001 | 0.043 | 0.162 | 0.005 | 0.014 | 0.012 | 0.001 | 76.2 | 1.79 |
| 4.8 | 0.063 | 0.001 | 0.041 | 0.138 | 0.005 | 0.010 | 0.012 | 0.001 | 60.4 | 1.43 |
| 5.0 | 0.033 | 0.000 | 0.023 | 0.071 | 0.003 | 0.004 | 0.007 | 0.001 | 37.2 | 0.884 |
| 5.2 | 0.007 | 0.000 | 0.005 | 0.016 | 0.001 | 0.001 | 0.002 | 0.000 | 16.1 | 0.383 |
| 5.4 | 0.000 | 0.000 | 0.000 | 0.001 | 0.000 | 0.000 | 0.000 | 0.000 | 4.54 | 0.108 |
| 13.2 | 0.001 | 0.000 | 0.004 | 0.000 | 0.000 | 0.002 | 0.000 | 0.000 | 48.2 | 1.17 |
| 13.4 | 0.015 | 0.002 | 0.052 | 0.004 | 0.000 | 0.024 | 0.000 | 0.000 | 167 | 4.06 |
| 13.6 | 0.069 | 0.008 | 0.242 | 0.018 | 0.000 | 0.107 | 0.002 | 0.001 | 366 | 8.83 |
| 13.8 | 0.128 | 0.015 | 0.452 | 0.032 | 0.001 | 0.186 | 0.004 | 0.001 | 518 | 12.4 |
| 14.0 | 0.117 | 0.013 | 0.415 | 0.029 | 0.002 | 0.153 | 0.004 | 0.001 | 490 | 11.7 |
| 14.2 | 0.060 | 0.007 | 0.214 | 0.014 | 0.001 | 0.068 | 0.002 | 0.000 | 319 | 7.54 |
| 14.4 | 0.020 | 0.002 | 0.073 | 0.005 | 0.001 | 0.019 | 0.001 | 0.000 | 149 | 3.48 |
| 14.6 | 0.005 | 0.001 | 0.018 | 0.001 | 0.000 | 0.004 | 0.000 | 0.000 | 51.7 | 1.2 |
| 14.8 | 0.001 | 0.000 | 0.003 | 0.000 | 0.000 | 0.001 | 0.000 | 0.000 | 13.9 | 0.32 |
| 15.0 | 0.000 | 0.000 | 0.000 | 0.000 | 0.000 | 0.000 | 0.000 | 0.000 | 3.25 | 0.0768 |
| 15.6 | 0.000 | 0.000 | 0.000 | 0.000 | 0.000 | 0.021 | 0.000 | 0.000 | 389 | 11.9 |
| 15.8 | 0.000 | 0.000 | 0.000 | 0.000 | 0.000 | 0.405 | 0.000 | 0.000 | 1270 | 39 |
| 16.0 | 0.001 | 0.000 | 0.003 | 0.003 | 0.000 | 1.735 | 0.000 | 0.000 | 2490 | 76.2 |
| 16.2 | 0.003 | 0.000 | 0.008 | 0.005 | 0.000 | 2.274 | 0.000 | 0.000 | 3060 | 93.6 |
| 16.4 | 0.005 | 0.000 | 0.018 | 0.004 | 0.000 | 1.451 | 0.000 | 0.000 | 2630 | 80.2 |
| 16.6 | 0.010 | 0.001 | 0.045 | 0.003 | 0.001 | 0.882 | 0.000 | 0.000 | 1920 | 58.4 |
| 16.8 | 0.018 | 0.002 | 0.076 | 0.003 | 0.001 | 0.821 | 0.000 | 0.000 | 1440 | 43.6 |
| 17.0 | 0.019 | 0.002 | 0.075 | 0.003 | 0.000 | 0.604 | 0.000 | 0.000 | 1040 | 31.2 |
| 17.2 | 0.010 | 0.001 | 0.039 | 0.001 | 0.000 | 0.274 | 0.000 | 0.000 | 588 | 17.7 |
| 17.4 | 0.002 | 0.000 | 0.007 | 0.000 | 0.000 | 0.047 | 0.000 | 0.000 | 233 | 6.98 |
| 17.6 | 0.000 | 0.000 | 0.000 | 0.000 | 0.000 | 0.002 | 0.000 | 0.000 | 59.3 | 1.77 |

The peaks at 1.5 keV are below. A peak's place in LAK is the energy that has the same share of the electrons above it.

| Phase | Binding energy (eV) | In LAK (eV) | Height (b/eV per atom) | Made of |
| --- | --- | --- | --- | --- |
| SrHN | 0.8 ± <0.1 | 0.8 | 113 | Sr p 56%, Sr d 21%, N p 18% |
| SrHN | 4.4 ± 0.1 | 4.5 | 83.5 | N s 40%, Sr p 36% |
| SrHN | 13.9 ± 0.4 | 14.3 | 529 | N s 52%, Sr p 47% |
| SrHN | 16.2 ± 0.3 | 16.5 | 3060 | Sr p 100% |

### SrS, a competing phase

In r²SCAN, on a 8×8×8 mesh, the highest filled level is at 2.7962 eV. The settings and the last cycles are below, and then, as a sample of VASP's projections, those of the highest filled band at the first k-point. The atoms are 1 S, 1 Sr, in that order.

```
ENCUT = 500
ISMEAR = 0
SIGMA = 0.03
METAGGA = R2SCAN
LORBIT = 1
RWIGS = 1.1 1.45

       N       E                     dE             d eps       ncg     rms          rms(c)
DAV:   5    -0.327497219458E+02   -0.17487E-05   -0.26170E-04  1096   0.141E-01    0.120E-01
DAV:   6    -0.327497239267E+02   -0.19809E-05   -0.15079E-05  1264   0.227E-02
   1 F= -.32749724E+02 E0= -.32749724E+02  d E =-.243692E-21

band     8 # energy    2.79618108 # occ.  2.00000000
ion      s     py     pz     px    dxy    dyz    dz2    dxz  x2-y2  fy3x2   fxyz   fyz2    fz3   fxz2   fzx2    fx3    tot
    1  0.000  0.175  0.175  0.175  0.000  0.000  0.000  0.000  0.000  0.000  0.000  0.000  0.000  0.000  0.000  0.000  0.526
    2  0.000  0.004  0.004  0.004  0.000  0.000  0.000  0.000  0.000  0.002  0.000  0.001  0.003  0.001  0.000  0.002  0.022
tot    0.000  0.179  0.179  0.179  0.000  0.000  0.000  0.000  0.000  0.002  0.000  0.001  0.003  0.001  0.000  0.002  0.548
```

In LAK, on a 8×8×8 mesh, the highest filled level is at 2.8332 eV. The settings and the last cycles are below, and then, as a sample of VASP's projections, those of the highest filled band at the first k-point. The atoms are 1 S, 1 Sr, in that order.

```
ENCUT = 500
ISMEAR = 0
SIGMA = 0.03
METAGGA = LAK
LORBIT = 1
RWIGS = 1.1 1.45

       N       E                     dE             d eps       ncg     rms          rms(c)
DAV:  11     0.810244558142E+01   -0.55688E-05   -0.21155E-07   584   0.453E-03    0.212E-02
DAV:  12     0.810244538336E+01   -0.19807E-06   -0.12323E-07   560   0.441E-03
   1 F= 0.81024454E+01 E0= 0.81024454E+01  d E =-.202599E-26

band     8 # energy    2.83323080 # occ.  2.00000000
ion      s     py     pz     px    dxy    dyz    dz2    dxz  x2-y2  fy3x2   fxyz   fyz2    fz3   fxz2   fzx2    fx3    tot
    1  0.000  0.087  0.349  0.087  0.000  0.000  0.000  0.000  0.000  0.000  0.000  0.000  0.000  0.000  0.000  0.000  0.523
    2  0.000  0.002  0.008  0.002  0.000  0.000  0.000  0.000  0.000  0.001  0.000  0.001  0.007  0.001  0.000  0.001  0.022
tot    0.000  0.089  0.356  0.089  0.000  0.000  0.000  0.000  0.000  0.001  0.000  0.001  0.007  0.001  0.000  0.001  0.545
```

The filled states of r²SCAN, per eV and atom, summed from VASP's projections with a Gaussian of standard deviation 0.15 eV, and the two spectra in barns per eV and atom, are below. Rows with next to no filled states are left out.

| Binding energy (eV) | S s | S p | Sr s | Sr p | Sr d | Sr f | At 1.5 keV | At 6 keV |
| --- | --- | --- | --- | --- | --- | --- | --- | --- |
| -0.2 | 0.000 | 0.008 | 0.000 | 0.000 | 0.000 | 0.000 | 15 | 0.184 |
| 0.0 | 0.000 | 0.058 | 0.000 | 0.002 | 0.001 | 0.001 | 50.2 | 0.63 |
| 0.2 | 0.000 | 0.191 | 0.000 | 0.006 | 0.006 | 0.003 | 126 | 1.62 |
| 0.4 | 0.000 | 0.443 | 0.001 | 0.018 | 0.020 | 0.005 | 251 | 3.28 |
| 0.6 | 0.001 | 0.770 | 0.002 | 0.033 | 0.049 | 0.007 | 406 | 5.31 |
| 0.8 | 0.001 | 1.123 | 0.003 | 0.045 | 0.100 | 0.007 | 531 | 6.95 |
| 1.0 | 0.001 | 1.213 | 0.003 | 0.050 | 0.128 | 0.004 | 537 | 7.2 |
| 1.2 | 0.002 | 0.680 | 0.005 | 0.039 | 0.062 | 0.002 | 420 | 6.04 |
| 1.4 | 0.003 | 0.353 | 0.010 | 0.027 | 0.019 | 0.001 | 296 | 4.85 |
| 1.6 | 0.003 | 0.367 | 0.017 | 0.025 | 0.020 | 0.001 | 246 | 4.52 |
| 1.8 | 0.004 | 0.416 | 0.026 | 0.018 | 0.027 | 0.001 | 227 | 4.41 |
| 2.0 | 0.003 | 0.336 | 0.026 | 0.010 | 0.022 | 0.001 | 184 | 3.68 |
| 2.2 | 0.001 | 0.173 | 0.016 | 0.004 | 0.011 | 0.000 | 118 | 2.42 |
| 2.4 | 0.000 | 0.076 | 0.008 | 0.001 | 0.005 | 0.000 | 58.5 | 1.24 |
| 2.6 | 0.000 | 0.014 | 0.002 | 0.000 | 0.001 | 0.000 | 21.9 | 0.472 |
| 2.8 | 0.000 | 0.001 | 0.000 | 0.000 | 0.000 | 0.000 | 5.66 | 0.124 |
| 10.0 | 0.001 | 0.000 | 0.000 | 0.000 | 0.000 | 0.000 | 58 | 1.96 |
| 10.2 | 0.042 | 0.000 | 0.000 | 0.004 | 0.000 | 0.000 | 264 | 8.94 |
| 10.4 | 0.411 | 0.000 | 0.001 | 0.035 | 0.002 | 0.001 | 708 | 24 |
| 10.6 | 1.150 | 0.000 | 0.003 | 0.083 | 0.009 | 0.002 | 1130 | 38.4 |
| 10.8 | 1.047 | 0.000 | 0.005 | 0.062 | 0.009 | 0.001 | 1100 | 37.3 |
| 11.0 | 0.375 | 0.000 | 0.003 | 0.018 | 0.003 | 0.000 | 662 | 22.5 |
| 11.2 | 0.079 | 0.000 | 0.001 | 0.003 | 0.000 | 0.000 | 258 | 8.82 |
| 11.4 | 0.011 | 0.000 | 0.000 | 0.000 | 0.000 | 0.000 | 68.6 | 2.35 |
| 15.4 | 0.000 | 0.000 | 0.000 | 0.030 | 0.000 | 0.000 | 878 | 26.9 |
| 15.6 | 0.001 | 0.001 | 0.000 | 0.822 | 0.000 | 0.000 | 3030 | 92.7 |
| 15.8 | 0.008 | 0.005 | 0.000 | 4.359 | 0.000 | 0.000 | 5940 | 182 |
| 16.0 | 0.031 | 0.008 | 0.000 | 5.517 | 0.000 | 0.000 | 6780 | 208 |
| 16.2 | 0.032 | 0.003 | 0.000 | 2.375 | 0.000 | 0.000 | 4610 | 141 |
| 16.4 | 0.007 | 0.000 | 0.000 | 0.361 | 0.000 | 0.000 | 1890 | 58 |
| 16.6 | 0.000 | 0.000 | 0.000 | 0.014 | 0.000 | 0.000 | 470 | 14.4 |
| 34.0 | 0.000 | 0.000 | 0.013 | 0.000 | 0.000 | 0.000 | 6.34 | 0.396 |

The peaks at 1.5 keV are below. A peak's place in LAK is the energy that has the same share of the electrons above it.

| Phase | Binding energy (eV) | In LAK (eV) | Height (b/eV per atom) | Made of |
| --- | --- | --- | --- | --- |
| SrS | 0.9 ± <0.1 | 0.9 | 553 | S p 76%, Sr p 16% |
| SrS | 10.7 ± 0.1 | 10.8 | 1180 | S s 91% |
| SrS | 16.0 ± 0.1 | 16.1 | 6780 | Sr p 100% |

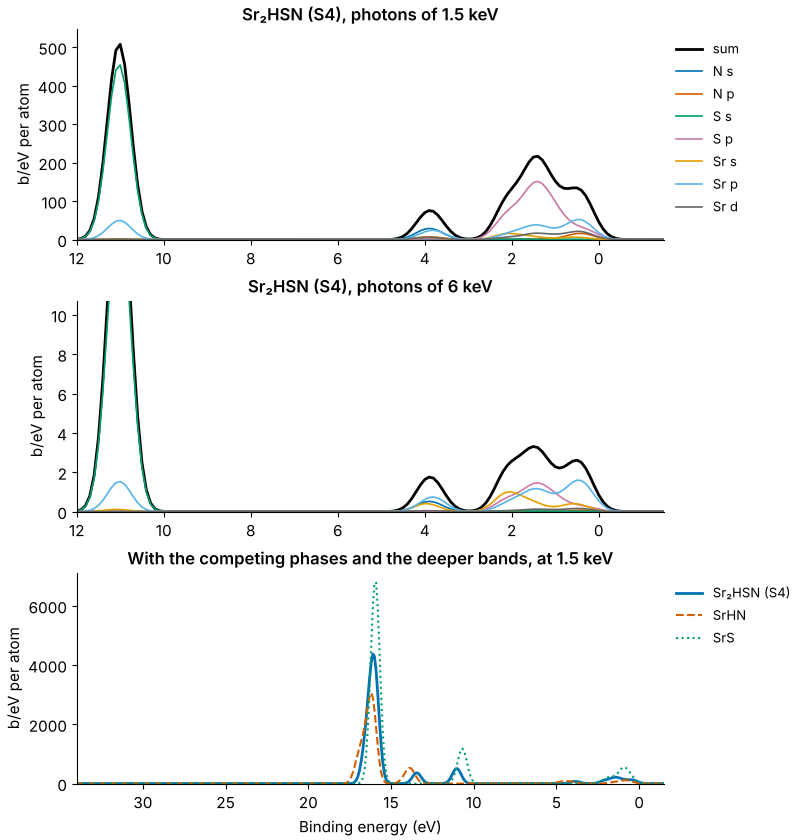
The valence photoemission of Sr2HSN (S4) in r²SCAN without spin–orbit coupling, by orbital at two photon energies, and beside its competing phases. Each crystal's energies are counted from its own valence top, or Fermi level if it has no gap, and lines are drawn 0.6 eV wide. The first two panels are scaled to the upper band, so a deeper peak may run off them.

### Wall times

Each is the whole time from the start to the converged result. Like runs can differ several times over from one machine to another.

```
VASP, r²SCAN, valence states, Sr2HSN (S4), 10 atoms, 500 eV, 7×5×4 k-points: 0.62 min on 16 virtual CPU cores (Intel(R) Xeon(R) Processor)
VASP, LAK, valence states, Sr2HSN (S4), 10 atoms, 500 eV, 7×5×4 k-points: 1.1 min on 16 virtual CPU cores (AMD EPYC)
VASP, r²SCAN, valence states, SrHN, 12 atoms, 500 eV, 7×5×4 k-points: 0.65 min on 16 virtual CPU cores (AMD EPYC)
VASP, LAK, valence states, SrHN, 12 atoms, 500 eV, 7×5×4 k-points: 1.6 min on 16 virtual CPU cores (Intel(R) Xeon(R) Processor @ 2.80GHz)
VASP, r²SCAN, valence states, SrS, 2 atoms, 500 eV, 8×8×8 k-points: 0.33 min on 16 virtual CPU cores (Intel(R) Xeon(R) Processor)
VASP, LAK, valence states, SrS, 2 atoms, 500 eV, 8×8×8 k-points: 0.28 min on 16 virtual CPU cores (AMD EPYC)
```

## X-ray absorption at the K edges of Sr2HSN, polymorph S4

At a K edge an X-ray lifts a 1s electron into the empty states that have p character at the same atom. The edge's place follows the atom's charge, and its shape the neighbours' arrangement, so it is a fingerprint of the site that needs no long-range order. An electron-loss spectrum at small angles has the same shape.

The hole pulls those states down, so it is put in. For each absorbing site a supercell is converged in r²SCAN at a cutoff of 450 eV, with the atoms held and one electron taken from that atom's 1s shell. With that density held, many more bands are found on a mesh at least as fine, and VASP sums the dipole transitions into the imaginary permittivity ε₂. It prints that multiplied by the factor CH_AMPLIFICATION, and the cross-section is σ = ωε₂V/c, with V the supercell's volume.

A transition's energy is the cost of making the hole, plus the empty level's own energy, which in a metal is counted from the Fermi level. That holds a constant of the absorber's PAW file, so only differences between crystals have meaning. The absorbing atom can have a fuller PAW file than the others, with its hole or without, so one supercell's energy and count of electrons can differ from one absorbing element to the next. The holes are made on sites that are picked to differ in the ground state's core levels and in neighbours, and each stands for the sites that are most like it in both. Quadrupole transitions, spin–orbit coupling, vibrations, multiplets and the hole's lifetime are left out.

Polymorph S4 has the space group Pmn21 and 10 atoms in its cell.

For reference, SrHN and SrS are relaxed in the same way and put through the same calculation. They made up the lowest mixture of competing phases at 0 K in the learned potential of the structure search. DFT may favour another mixture, so a sample that split could hold other phases, with other spectra.

### Sr2HSN, polymorph S4

Within 0.02 Å its space group is Pmn21, and its cell of 10 atoms has these vectors in Å, which fix x, y and z: a₁ = (-4.0146, 0.0000, 0.0000); a₂ = (0.0000, 0.0000, -6.0138); a₃ = (0.0000, -7.9858, 0.0000). Each atom's number in VASP's tables for this cell (a supercell has its own), its site and its fractional coordinates are:

(This output is printed above, under “NMR shieldings of Sr2HSN, polymorph S4”.)

(This table is printed above, under “NMR shieldings of Sr2HSN, polymorph S4”.)

Its holes are made in a supercell of 40 atoms, in which a hole's images lie at least 10.0 Å away. The electron leaves the cell, whose charge a uniform background cancels.

With this electronic permittivity, from r²SCAN for independent particles, the images' energy is 0.506 eV.

```
  frequency dependent      REAL DIELECTRIC FUNCTION (independent particle, no local field effects) density-density
     E(ev)        X           Y           Z
  ------------------------------------------------
    0.000000    4.464425    4.491514    4.486802
```

Only the diagonal is shown and used.

A hole in N1's 1s shell, on a 2×2×2 mesh. The settings with the hole are below, and then the last cycles without it and with it.

```
ENCUT = 450
LREAL = Auto
NBANDS = 136
ISMEAR = 0
SIGMA = 0.03
METAGGA = R2SCAN
ICORELEVEL = 2
CLNT = 2
CLN = 1
CLL = 0
CLZ = 1
NELECT = 256.0

       N       E                     dE             d eps       ncg     rms          rms(c)
DAV:   6    -0.465337382459E+03   -0.20544E-04   -0.52280E-04  2070   0.601E-02    0.637E-02
DAV:   7    -0.465337401330E+03   -0.18871E-04   -0.89476E-05  1530   0.276E-02
   1 F= -.46533740E+03 E0= -.46533740E+03  d E =-.310556E-14
the core state eigenenergies are
   9-  1s   -383.4291

       N       E                     dE             d eps       ncg     rms          rms(c)
DAV:  11    -0.552726690673E+03    0.71395E-04   -0.97719E-04  2130   0.832E-02    0.977E-02
DAV:  12    -0.552726677465E+03    0.13208E-04   -0.33979E-04  1980   0.454E-02
   1 F= -.55272668E+03 E0= -.55272668E+03  d E =-.889258E-23
```

The transitions use 600 bands on a 3×3×3 mesh, and are amplified 6000 times. These are VASP's rows round the strongest, with the energy in eV on its own scale and ε₂ along xx, yy and zz, cut of the off-diagonal columns, which aren't used:

```
    389.603230413436      0.008925280485      0.031101688682      0.553007399023
    389.625998450127      0.014442837051      0.030531814938      0.484172040134
    389.648766486819      0.016011378765      0.071397719875      1.070596252504
    389.671534523511      0.013886723113      0.166501615507      2.563185773086
    389.694302560203      0.014144356639      0.289798870565      4.701331982474
    389.717070596895      0.021159821851      0.386707089878      6.661082407518
    389.739838633587      0.031465181504      0.423141545237      7.576021662243
    389.762606670278      0.036619861245      0.398617327642      7.092004925808
    389.785374706970      0.032309321790      0.328236647828      5.588630069917
    389.808142743662      0.024085551973      0.249471049935      4.028349248710
    389.830910780354      0.025616250980      0.213041039064      3.315682903838
    389.853678817046      0.050199578840      0.226621263126      3.424164194271
    389.876446853738      0.094734053030      0.245278442671      3.510136958850
```

In the strongest row the mean of xx, yy and zz is 2.68, so before any further broadening σ = 389.7 eV × (2.68/6000) × 771 Å³/(ħc = 1973.3 eV Å) = 6.8 Mb, as 1 Å² is 100 Mb. The table's scale differs from the bands' by a constant, and on theirs that row is at 5.01 eV.

With the PAW file's arbitrary constant, the hole changes the energy by (-552.727) − (-465.337) = -87.389 eV, and the lowest empty level is at 4.678 eV. So on the scale with that constant, which isn't the photon's energy, the transitions begin at -82.711 eV. This site stands for N1.

A hole in S1's 1s shell, on a 2×2×2 mesh. The settings with the hole are below, and then the last cycles without it and with it.

```
ENCUT = 450
LREAL = Auto
NBANDS = 136
ISMEAR = 0
SIGMA = 0.03
METAGGA = R2SCAN
ICORELEVEL = 2
CLNT = 3
CLN = 1
CLL = 0
CLZ = 1
NELECT = 256.0

       N       E                     dE             d eps       ncg     rms          rms(c)
DAV:   6    -0.465343984145E+03   -0.61956E-05   -0.69642E-04  1950   0.543E-02    0.591E-02
DAV:   7    -0.465343998001E+03   -0.13856E-04   -0.78955E-05  1380   0.243E-02
   1 F= -.46534400E+03 E0= -.46534400E+03  d E =-.387154E-14
the core state eigenenergies are
  17-  1s  -2426.6883  2s   -210.8849  2p   -155.4887

       N       E                     dE             d eps       ncg     rms          rms(c)
DAV:  23    -0.419032242153E+03    0.14179E-03   -0.32256E-04  1860   0.282E-02    0.537E-01
DAV:  24    -0.419032222613E+03    0.19540E-04   -0.34955E-05  1350   0.992E-03
   1 F= -.41903222E+03 E0= -.41903222E+03  d E =-.208736E-29
```

The transitions use 600 bands on a 3×3×3 mesh, and are amplified 200000 times. These are VASP's rows round the strongest, with the energy in eV on its own scale and ε₂ along xx, yy and zz, cut of the off-diagonal columns, which aren't used:

```
   2416.720573935741      0.499227463610      0.695185141542      0.755603049110
   2416.744493506714      0.614768831697      0.680876924822      0.705554411495
   2416.768413077688      0.606019176353      0.696527244698      0.597509077660
   2416.792332648662      0.557224925064      0.825364602331      0.554760454631
   2416.816252219636      0.590130636562      1.024922462912      0.595534420693
   2416.840171790610      0.697043962320      1.182117241290      0.636511593859
   2416.864091361584      0.766372640938      1.214622945755      0.596561903323
   2416.888010932558      0.737245624613      1.092024323037      0.477067157889
   2416.911930503532      0.619944104629      0.877363834637      0.329913486192
   2416.935850074506      0.472554093868      0.760055378128      0.221292979707
   2416.959769645480      0.372853431437      0.803688875231      0.188985761464
   2416.983689216454      0.356709290000      0.820995607129      0.225729814703
   2417.007608787428      0.421823160523      0.700360982297      0.344463792727
```

In the strongest row the mean of xx, yy and zz is 0.859, so before any further broadening σ = 2416.9 eV × (0.859/200000) × 771 Å³/(ħc = 1973.3 eV Å) = 0.406 Mb, as 1 Å² is 100 Mb. The table's scale differs from the bands' by a constant, and on theirs that row is at 11.00 eV.

With the PAW file's arbitrary constant, the hole changes the energy by (-419.032) − (-465.344) = 46.312 eV, and the lowest empty level is at 4.761 eV. So on the scale with that constant, which isn't the photon's energy, the transitions begin at 51.073 eV. This site stands for S1.

A hole in Sr1's 1s shell, on a 2×2×2 mesh. The settings with the hole are below, and then the last cycles without it and with it.

```
ENCUT = 450
LREAL = Auto
NBANDS = 136
ISMEAR = 0
SIGMA = 0.03
METAGGA = R2SCAN
ICORELEVEL = 2
CLNT = 4
CLN = 1
CLL = 0
CLZ = 1
NELECT = 256.0

       N       E                     dE             d eps       ncg     rms          rms(c)
DAV:   6    -0.470067188146E+03    0.17162E-04   -0.88616E-04  2160   0.640E-02    0.760E-02
DAV:   7    -0.470067195617E+03   -0.74713E-05   -0.61575E-05  1320   0.206E-02
   1 F= -.47006720E+03 E0= -.47006720E+03  d E =-.129086E-14
the core state eigenenergies are
  25-  1s -16011.1924  2s  -2178.0721  2p  -1939.2693  3s   -337.5479  3p   -259.1994
       3d   -129.4556

       N       E                     dE             d eps       ncg     rms          rms(c)
DAV:  28    -0.214621102107E+03    0.55187E-04   -0.20309E-05  1170   0.104E-02    0.372E-02
DAV:  29    -0.214621123227E+03   -0.21120E-04   -0.16312E-05  1170   0.798E-03
   1 F= -.21462112E+03 E0= -.21462112E+03  d E =-.237498E-25
```

The transitions use 600 bands on a 3×3×3 mesh, and are amplified 1e+07 times. These are VASP's rows round the strongest, with the energy in eV on its own scale and ε₂ along xx, yy and zz, cut of the off-diagonal columns, which aren't used:

```
  15947.521379958127      0.469813270385      0.214236598795      0.265166694684
  15947.546251984955      0.555153713318      0.229774110306      0.340826999484
  15947.571124011782      0.651678181707      0.239084716368      0.394680413177
  15947.595996038610      0.615606508564      0.222369346774      0.477949641720
  15947.620868065438      0.501258579699      0.245336935877      0.630460307619
  15947.645740092266      0.439720188165      0.348916401423      0.722444150102
  15947.670612119095      0.424770574941      0.471896078978      0.644500815917
  15947.695484145923      0.363490006510      0.513440813619      0.479981014053
  15947.720356172751      0.254391319114      0.438647819647      0.330973298734
  15947.745228199579      0.203791616759      0.323160482691      0.232301812402
  15947.770100226408      0.280329377657      0.260915577060      0.206217561770
  15947.794972253236      0.431118047096      0.262267626730      0.246383153290
  15947.819844280064      0.530428824915      0.287547215197      0.301230673795
```

In the strongest row the mean of xx, yy and zz is 0.514, so before any further broadening σ = 15947.7 eV × (0.514/1e+07) × 771 Å³/(ħc = 1973.3 eV Å) = 0.032 Mb, as 1 Å² is 100 Mb. The table's scale differs from the bands' by a constant, and on theirs that row is at 13.60 eV.

With the PAW file's arbitrary constant, the hole changes the energy by (-214.621) − (-470.067) = 255.446 eV, and the lowest empty level is at 4.437 eV. So on the scale with that constant, which isn't the photon's energy, the transitions begin at 259.883 eV. This site stands for Sr1.

A hole in Sr2's 1s shell, on a 2×2×2 mesh. The settings with the hole are below, and then the last cycles without it and with it.

```
ENCUT = 450
LREAL = Auto
NBANDS = 136
ISMEAR = 0
SIGMA = 0.03
METAGGA = R2SCAN
ICORELEVEL = 2
CLNT = 4
CLN = 1
CLL = 0
CLZ = 1
NELECT = 256.0

       N       E                     dE             d eps       ncg     rms          rms(c)
DAV:   6    -0.470072579667E+03    0.12939E-04   -0.71401E-04  1950   0.559E-02    0.838E-02
DAV:   7    -0.470072589730E+03   -0.10063E-04   -0.50173E-05  1245   0.200E-02
   1 F= -.47007259E+03 E0= -.47007259E+03  d E =-.289967E-14
the core state eigenenergies are
  25-  1s -16011.0701  2s  -2177.9456  2p  -1939.1431  3s   -337.4231  3p   -259.0746
       3d   -129.3303

       N       E                     dE             d eps       ncg     rms          rms(c)
DAV:  29    -0.214734158224E+03    0.57194E-04   -0.23581E-06  1170   0.324E-03    0.134E-01
DAV:  30    -0.214734193032E+03   -0.34808E-04   -0.11569E-06  1170   0.207E-03
   1 F= -.21473419E+03 E0= -.21473419E+03  d E =-.207944E-21
```

The transitions use 600 bands on a 3×3×3 mesh, and are amplified 1e+07 times. These are VASP's rows round the strongest, with the energy in eV on its own scale and ε₂ along xx, yy and zz, cut of the off-diagonal columns, which aren't used:

```
  15939.089424690406      0.010620956568      0.056051338554      0.268169187025
  15939.114295550977      0.005812558866      0.025826980842      0.446414416099
  15939.139166411547      0.004526559635      0.011487005407      0.710835939917
  15939.164037272118      0.004258938732      0.008212473212      0.990206344501
  15939.188908132686      0.004039985136      0.007790217785      1.321727404791
  15939.213778993257      0.004145956928      0.008443626949      1.760911886206
  15939.238649853827      0.004138429310      0.009479237484      2.012601383266
  15939.263520714396      0.003152627940      0.008764546995      1.737994596678
  15939.288391574966      0.001620137101      0.005964039514      1.144152691128
  15939.313262435537      0.000541894075      0.003036703964      0.647820492022
  15939.338133296105      0.000116755713      0.001262156590      0.338061846251
  15939.363004156676      0.000016099162      0.000459458576      0.145287152027
  15939.387875017246      0.000001411234      0.000223201745      0.054963638976
```

In the strongest row the mean of xx, yy and zz is 0.675, so before any further broadening σ = 15939.2 eV × (0.675/1e+07) × 771 Å³/(ħc = 1973.3 eV Å) = 0.0421 Mb, as 1 Å² is 100 Mb. The table's scale differs from the bands' by a constant, and on theirs that row is at 5.17 eV.

With the PAW file's arbitrary constant, the hole changes the energy by (-214.734) − (-470.073) = 255.338 eV, and the lowest empty level is at 4.482 eV. So on the scale with that constant, which isn't the photon's energy, the transitions begin at 259.820 eV. This site stands for Sr2.

### SrHN, a competing phase

Within 0.02 Å its space group is Pnma, and its cell of 12 atoms has these vectors in Å, which fix x, y and z: a₁ = (0.0000, 3.9399, 0.0000); a₂ = (0.0000, 0.0000, 5.5372); a₃ = (7.4907, 0.0000, 0.0000). Each atom's number in VASP's tables for this cell (a supercell has its own), its site and its fractional coordinates are:

(This output is printed above, under “NMR shieldings of Sr2HSN, polymorph S4”.)

(This table is printed above, under “NMR shieldings of Sr2HSN, polymorph S4”.)

Its holes are made in a supercell of 48 atoms, in which a hole's images lie at least 9.3 Å away. The electron leaves the cell, whose charge a uniform background cancels.

With this electronic permittivity, from r²SCAN for independent particles, the images' energy is 0.547 eV.

```
  frequency dependent      REAL DIELECTRIC FUNCTION (independent particle, no local field effects) density-density
     E(ev)        X           Y           Z          XY          YZ          ZX
  --------------------------------------------------------------------------------------------------------------
    0.000000    4.173120    4.489368    4.495400    0.000000   -0.000000    0.000000
```

A hole in N1's 1s shell, on a 2×2×2 mesh. The settings with the hole are below, and then the last cycles without it and with it.

```
ENCUT = 450
LREAL = Auto
NBANDS = 136
ISMEAR = 0
SIGMA = 0.03
METAGGA = R2SCAN
ICORELEVEL = 2
CLNT = 2
CLN = 1
CLL = 0
CLZ = 1
NELECT = 256.0

       N       E                     dE             d eps       ncg     rms          rms(c)
DAV:   6    -0.482975899929E+03    0.14497E-03   -0.85294E-04  2008   0.952E-02    0.900E-02
DAV:   7    -0.482975906997E+03   -0.70679E-05   -0.34637E-04  1664   0.543E-02
   1 F= -.48297591E+03 E0= -.48297591E+03  d E =-.871732E-15
the core state eigenenergies are
  17-  1s   -383.5063

       N       E                     dE             d eps       ncg     rms          rms(c)
DAV:  12    -0.570312396209E+03   -0.69423E-04   -0.27043E-04  1272   0.445E-02    0.744E-02
DAV:  13    -0.570312366319E+03    0.29890E-04   -0.27106E-04  1448   0.482E-02
   1 F= -.57031237E+03 E0= -.57031237E+03  d E =-.251083E-34
```

The transitions use 512 bands on a 3×3×3 mesh, and are amplified 6000 times. These are VASP's rows round the strongest, with the energy in eV on its own scale and ε₂ along xx, yy and zz, cut of the off-diagonal columns, which aren't used:

```
    389.627751234959      0.430250385825      0.017055035148      0.560376706819
    389.650167184666      0.415280937235      0.032519869199      0.495635302754
    389.672583134373      0.690896797787      0.057622945476      0.667909457032
    389.694999084080      1.162279085865      0.082769494057      1.048234295013
    389.717415033787      1.644976280990      0.096616504368      1.526710537293
    389.739830983493      2.051199762794      0.103700967016      2.024145406653
    389.762246933200      2.332506713762      0.108256166081      2.421918396884
    389.784662882907      2.265780759603      0.097391560446      2.413597635247
    389.807078832614      1.730879848076      0.068094299428      1.856616007721
    389.829494782321      1.069386781035      0.042811546792      1.135445618932
    389.851910732028      0.700429689800      0.039455235781      0.718004015781
    389.874326681735      0.625076831834      0.048738835989      0.623235943225
    389.896742631442      0.640811081968      0.049832021545      0.649195322077
```

In the strongest row the mean of xx, yy and zz is 1.62, so before any further broadening σ = 389.8 eV × (1.62/6000) × 654 Å³/(ħc = 1973.3 eV Å) = 3.49 Mb, as 1 Å² is 100 Mb. The table's scale differs from the bands' by a constant, and on theirs that row is at 5.04 eV.

With the PAW file's arbitrary constant, the hole changes the energy by (-570.312) − (-482.976) = -87.336 eV, and the lowest empty level is at 4.356 eV. So on the scale with that constant, which isn't the photon's energy, the transitions begin at -82.980 eV. This site stands for N1.

A hole in Sr1's 1s shell, on a 2×2×2 mesh. The settings with the hole are below, and then the last cycles without it and with it.

```
ENCUT = 450
LREAL = Auto
NBANDS = 136
ISMEAR = 0
SIGMA = 0.03
METAGGA = R2SCAN
ICORELEVEL = 2
CLNT = 3
CLN = 1
CLL = 0
CLZ = 1
NELECT = 256.0

       N       E                     dE             d eps       ncg     rms          rms(c)
DAV:   5    -0.487714078510E+03   -0.51187E-03   -0.30648E-03  2056   0.154E-01    0.101E-01
DAV:   6    -0.487714030909E+03    0.47601E-04   -0.42053E-04  1632   0.524E-02
   1 F= -.48771403E+03 E0= -.48771403E+03  d E =-.126250E-15
the core state eigenenergies are
  33-  1s -16010.8781  2s  -2177.7633  2p  -1938.9595  3s   -337.2571  3p   -258.9089
       3d   -129.1648

       N       E                     dE             d eps       ncg     rms          rms(c)
DAV:   4    -0.232614650181E+03    0.17032E-03   -0.23850E-05  1056   0.104E-02    0.174E-01
DAV:   5    -0.232614649437E+03    0.74462E-06   -0.36136E-06   960   0.470E-03
   1 F= -.23261465E+03 E0= -.23261465E+03  d E =-.279525E-23
```

The transitions use 512 bands on a 3×3×3 mesh, and are amplified 1e+07 times. These are VASP's rows round the strongest, with the energy in eV on its own scale and ε₂ along xx, yy and zz, cut of the off-diagonal columns, which aren't used:

```
  15950.974946958042      0.504608040324      0.235226885539      0.562577771897
  15950.999789383493      0.738938041719      0.326881856270      0.680234204999
  15951.024631808947      0.867519992930      0.338338181659      0.634313118238
  15951.049474234398      1.040148617075      0.367691253016      0.505042035003
  15951.074316659850      1.480329578713      0.485618466370      0.496151939431
  15951.099159085303      1.960212491315      0.554521537134      0.586244305415
  15951.124001510754      2.057874193933      0.482314953437      0.656508910372
  15951.148843936207      1.704498973020      0.388420436188      0.675601692731
  15951.173686361659      1.199866856109      0.397102514889      0.657195270909
  15951.198528787110      0.885662980741      0.517572157198      0.627259103392
  15951.223371212564      0.919259175887      0.685995261888      0.615073713452
  15951.248213638015      1.139685256602      0.792313826456      0.598885876552
  15951.273056063468      1.148909683865      0.738411388427      0.509667722641
```

In the strongest row the mean of xx, yy and zz is 1.07, so before any further broadening σ = 15951.1 eV × (1.07/1e+07) × 654 Å³/(ħc = 1973.3 eV Å) = 0.0563 Mb, as 1 Å² is 100 Mb. The table's scale differs from the bands' by a constant, and on theirs that row is at 17.05 eV.

With the PAW file's arbitrary constant, the hole changes the energy by (-232.615) − (-487.714) = 255.099 eV, and the lowest empty level is at 4.269 eV. So on the scale with that constant, which isn't the photon's energy, the transitions begin at 259.368 eV. This site stands for Sr1.

### SrS, a competing phase

Within 0.02 Å its space group is Fm-3m, and its cell of 2 atoms has these vectors in Å, which fix x, y and z: a₁ = (0.0000, 3.0087, 3.0087); a₂ = (3.0087, 0.0000, 3.0087); a₃ = (3.0087, 3.0087, 0.0000). Each atom's number in VASP's tables for this cell (a supercell has its own), its site and its fractional coordinates are:

```
  1 S1    0.50000 0.50000 0.50000
  2 Sr1   0.00000 0.00000 0.00000
```

| Site | Atoms in the cell | Neighbours (within 1.2 times either atom's nearest, as they are or scaled by covalent radii, with no atom but hydrogen between; a cation among anions lists only those) |
| --- | --- | --- |
| S1 | 1 | 6 Sr at 3.01 Å |
| Sr1 | 1 | 6 S at 3.01 Å |

Its holes are made in a supercell of 26 atoms, in which a hole's images lie at least 9.5 Å away. The electron leaves the cell, whose charge a uniform background cancels.

With this electronic permittivity, from r²SCAN for independent particles, the images' energy is 0.509 eV.

```
  frequency dependent      REAL DIELECTRIC FUNCTION (independent particle, no local field effects) density-density
     E(ev)        X           Y           Z          XY          YZ          ZX
  --------------------------------------------------------------------------------------------------------------
    0.000000    4.577017    4.577017    4.577017   -0.000000   -0.000000    0.000000
```

A hole in S1's 1s shell, on a 2×2×2 mesh. The settings with the hole are below, and then the last cycles without it and with it.

```
ENCUT = 450
LREAL = Auto
NBANDS = 112
ISMEAR = 0
SIGMA = 0.03
METAGGA = R2SCAN
ICORELEVEL = 2
CLNT = 1
CLN = 1
CLL = 0
CLZ = 1
NELECT = 208.0

       N       E                     dE             d eps       ncg     rms          rms(c)
DAV:   7    -0.364307901034E+03   -0.28716E-04   -0.28604E-05   555   0.170E-02    0.212E-02
DAV:   8    -0.364307900267E+03    0.76688E-06   -0.69999E-06   505   0.804E-03
   1 F= -.36430790E+03 E0= -.36430790E+03  d E =-.159338E-12
the core state eigenenergies are
   1-  1s  -2426.5655  2s   -210.7548  2p   -155.3592

       N       E                     dE             d eps       ncg     rms          rms(c)
DAV:  13    -0.318111324062E+03    0.45963E-04   -0.75157E-04   875   0.581E-02    0.168E-01
DAV:  14    -0.318111327550E+03   -0.34888E-05   -0.97260E-05   830   0.202E-02
   1 F= -.31811133E+03 E0= -.31811133E+03  d E =-.158265E-24
```

The transitions use 540 bands on a 3×3×3 mesh, and are amplified 200000 times. These are VASP's rows round the strongest, with the energy in eV on its own scale and ε₂ along xx, yy and zz, cut of the off-diagonal columns, which aren't used:

```
   2417.365080512424      0.453018542563      0.453018542563      0.453018542563
   2417.389047714997      0.589205492751      0.589205492751      0.589205492751
   2417.413014917569      0.768327402262      0.768327402262      0.768327402262
   2417.436982120141      0.916927459393      0.916927459393      0.916927459393
   2417.460949322714      1.040694027184      1.040694027184      1.040694027184
   2417.484916525286      1.160881956751      1.160881956751      1.160881956751
   2417.508883727858      1.183958476339      1.183958476339      1.183958476339
   2417.532850930430      1.020841408007      1.020841408007      1.020841408007
   2417.556818133003      0.770064036307      0.770064036307      0.770064036307
   2417.580785335575      0.627257736608      0.627257736608      0.627257736608
   2417.604752538147      0.615561373370      0.615561373370      0.615561373370
   2417.628719740719      0.634044566890      0.634044566890      0.634044566890
   2417.652686943291      0.660043013349      0.660043013349      0.660043013349
```

In the strongest row the mean of xx, yy and zz is 1.18, so before any further broadening σ = 2417.5 eV × (1.18/200000) × 708 Å³/(ħc = 1973.3 eV Å) = 0.514 Mb, as 1 Å² is 100 Mb. The table's scale differs from the bands' by a constant, and on theirs that row is at 11.64 eV.

With the PAW file's arbitrary constant, the hole changes the energy by (-318.111) − (-364.308) = 46.197 eV, and the lowest empty level is at 4.667 eV. So on the scale with that constant, which isn't the photon's energy, the transitions begin at 50.864 eV. This site stands for S1.

A hole in Sr1's 1s shell, on a 2×2×2 mesh. The settings with the hole are below, and then the last cycles without it and with it.

```
ENCUT = 450
LREAL = Auto
NBANDS = 112
ISMEAR = 0
SIGMA = 0.03
METAGGA = R2SCAN
ICORELEVEL = 2
CLNT = 2
CLN = 1
CLL = 0
CLZ = 1
NELECT = 208.0

       N       E                     dE             d eps       ncg     rms          rms(c)
DAV:   6    -0.369027232283E+03   -0.46844E-04   -0.14532E-04   930   0.327E-02    0.693E-02
DAV:   7    -0.369027256257E+03   -0.23974E-04   -0.16302E-05   540   0.147E-02
   1 F= -.36902726E+03 E0= -.36902726E+03  d E =-.979375E-13
the core state eigenenergies are
  14-  1s -16011.2692  2s  -2178.1454  2p  -1939.3433  3s   -337.6098  3p   -259.2612
       3d   -129.5175

       N       E                     dE             d eps       ncg     rms          rms(c)
DAV:   4    -0.113461481808E+03    0.67547E-04   -0.79320E-06   590   0.594E-03    0.403E-02
DAV:   5    -0.113461482505E+03   -0.69692E-06   -0.10049E-06   540   0.267E-03
   1 F= -.11346148E+03 E0= -.11346148E+03  d E =-.513381E-40
```

The transitions use 540 bands on a 3×3×3 mesh, and are amplified 1e+07 times. These are VASP's rows round the strongest, with the energy in eV on its own scale and ε₂ along xx, yy and zz, cut of the off-diagonal columns, which aren't used:

```
  15945.406724451492      0.038338203167      0.038338203167      0.038338203167
  15945.431606496917      0.040336912295      0.040336912295      0.040336912295
  15945.456488542344      0.075685645925      0.075685645925      0.075685645925
  15945.481370587770      0.152747219003      0.152747219003      0.152747219003
  15945.506252633197      0.325750276390      0.325750276390      0.325750276390
  15945.531134678622      0.592586118166      0.592586118166      0.592586118166
  15945.556016724049      0.769678299223      0.769678299223      0.769678299223
  15945.580898769476      0.659923118002      0.659923118002      0.659923118002
  15945.605780814902      0.361511040651      0.361511040651      0.361511040651
  15945.630662860329      0.128252709022      0.128252709022      0.128252709022
  15945.655544905754      0.043683747731      0.043683747731      0.043683747731
  15945.680426951181      0.046380568298      0.046380568298      0.046380568298
  15945.705308996607      0.073515794876      0.073515794876      0.073515794876
```

In the strongest row the mean of xx, yy and zz is 0.77, so before any further broadening σ = 15945.6 eV × (0.77/1e+07) × 708 Å³/(ħc = 1973.3 eV Å) = 0.044 Mb, as 1 Å² is 100 Mb. The table's scale differs from the bands' by a constant, and on theirs that row is at 11.48 eV.

With the PAW file's arbitrary constant, the hole changes the energy by (-113.461) − (-369.027) = 255.566 eV, and the lowest empty level is at 4.355 eV. So on the scale with that constant, which isn't the photon's energy, the transitions begin at 259.921 eV. This site stands for Sr1.

### The spectra

Each is the mean over directions and sites, broadened by a Gaussian of 0.7 eV and a Lorentzian of 0.4 eV. Energies are counted from where the reference's curve first reaches half its greatest height. Two crystals' maxima need not be the same features. So the reference's whole curve is moved, in steps of 0.01 eV up to 4 either way, and scaled, until it fits the other best by least squares, leaving out the last 4 eV. The misfit is the root mean square of what is left, as a share of the curve's own, and the shift is given only where that is under 15%. Transitions are kept up to 20 eV above the lowest empty level, or until bands run out, so an edge with weak low states ends soon after its main peak. A charged cell's images would raise a tightly bound final state by their energy and lower a free one by as much, so they aren't corrected for. The error bar is the largest of the difference between two crystals' image energies, the fit's own uncertainty, taken as half the range of shifts whose misfit is within a tenth of the best, and the spectra's step of 0.05 eV.

#### N

The curves' zero, the half height of SrHN's, lies at -82.71 eV on the scale with the file's constant. The cross-sections are in Mb per atom.

| Energy (eV) | Sr2HSN (S4) | SrHN |
| --- | --- | --- |
| -3.25 | 0.0134 | 0.0128 |
| -3.00 | 0.0159 | 0.0153 |
| -2.75 | 0.0189 | 0.0183 |
| -2.50 | 0.0224 | 0.0218 |
| -2.25 | 0.0266 | 0.0259 |
| -2.00 | 0.0321 | 0.031 |
| -1.75 | 0.0393 | 0.038 |
| -1.50 | 0.0492 | 0.0478 |
| -1.25 | 0.0639 | 0.0629 |
| -1.00 | 0.0876 | 0.0891 |
| -0.75 | 0.133 | 0.142 |
| -0.50 | 0.233 | 0.257 |
| -0.25 | 0.457 | 0.477 |
| +0.00 | 0.844 | 0.785 |
| +0.25 | 1.24 | 1.05 |
| +0.50 | 1.37 | 1.13 |
| +0.75 | 1.23 | 1.08 |
| +1.00 | 1.11 | 1.05 |
| +1.25 | 1.15 | 1.13 |
| +1.50 | 1.28 | 1.28 |
| +1.75 | 1.37 | 1.41 |
| +2.00 | 1.4 | 1.47 |
| +2.25 | 1.39 | 1.47 |
| +2.50 | 1.37 | 1.43 |
| +2.75 | 1.33 | 1.39 |
| +3.00 | 1.27 | 1.35 |
| +3.25 | 1.2 | 1.24 |
| +3.50 | 1.14 | 1.07 |
| +3.75 | 1.08 | 0.92 |
| +4.00 | 1.05 | 0.849 |
| +4.25 | 1.04 | 0.859 |
| +4.50 | 1.04 | 0.928 |
| +4.75 | 1.04 | 1.05 |
| +5.00 | 1.02 | 1.18 |
| +5.25 | 0.994 | 1.27 |
| +5.50 | 0.978 | 1.26 |
| +5.75 | 1 | 1.22 |
| +6.00 | 1.07 | 1.26 |
| +6.25 | 1.16 | 1.39 |
| +6.50 | 1.21 | 1.52 |
| +6.75 | 1.18 | 1.54 |
| +7.00 | 1.12 | 1.46 |
| +7.25 | 1.07 | 1.32 |
| +7.50 | 1.06 | 1.19 |
| +7.75 | 1.03 | 1.1 |
| +8.00 | 0.962 | 1.02 |
| +8.25 | 0.883 | 0.958 |
| +8.50 | 0.816 | 0.906 |
| +8.75 | 0.762 | 0.845 |
| +9.00 | 0.731 | 0.767 |
| +9.25 | 0.737 | 0.682 |
| +9.50 | 0.78 | 0.605 |
| +9.75 | 0.841 | 0.547 |
| +10.00 | 0.889 | 0.513 |
| +10.25 | 0.904 | 0.498 |
| +10.50 | 0.883 | 0.493 |
| +10.75 | 0.845 | 0.491 |
| +11.00 | 0.82 | 0.494 |
| +11.25 | 0.817 | 0.511 |
| +11.50 | 0.817 | 0.543 |
| +11.75 | 0.798 | 0.573 |
| +12.00 | 0.779 | 0.589 |
| +12.25 | 0.775 | 0.604 |
| +12.50 | 0.763 | 0.617 |
| +12.75 | 0.733 | 0.605 |
| +13.00 | 0.697 | 0.572 |
| +13.25 | 0.66 | 0.545 |
| +13.50 | 0.624 | 0.535 |
| +13.75 | 0.597 | 0.526 |
| +14.00 | 0.584 | 0.5 |
| +14.25 | 0.586 | 0.466 |
| +14.50 | 0.604 | 0.449 |
| +14.75 | 0.631 | 0.46 |
| +15.00 | 0.65 | 0.489 |
| +15.25 | 0.654 | 0.524 |
| +15.50 | 0.644 | 0.567 |
| +15.75 | 0.637 | 0.612 |
| +16.00 | 0.657 | 0.676 |
| +16.25 | 0.701 | 0.78 |
| +16.50 | 0.742 | 0.902 |
| +16.75 | 0.75 | 1.02 |
| +17.00 | 0.715 | 1.12 |
| +17.25 | 0.666 | 1.19 |
| +17.50 | 0.641 | 1.2 |
| +17.75 | 0.635 | 1.14 |
| +18.00 | 0.617 | 1.06 |
| +18.25 | 0.584 | 1.07 |
| +18.50 | 0.56 | 1.16 |
| +18.75 | 0.551 |  |

#### S

The curves' zero, the half height of SrS's, lies at 52.57 eV on the scale with the file's constant. The cross-sections are in Mb per atom.

| Energy (eV) | Sr2HSN (S4) | SrS |
| --- | --- | --- |
| -4.70 | 0.000715 | 0.000639 |
| -4.45 | 0.000884 | 0.00084 |
| -4.20 | 0.00109 | 0.00106 |
| -3.95 | 0.00131 | 0.00128 |
| -3.70 | 0.00154 | 0.00155 |
| -3.45 | 0.0018 | 0.00183 |
| -3.20 | 0.00211 | 0.00217 |
| -2.95 | 0.00251 | 0.00258 |
| -2.70 | 0.00303 | 0.0031 |
| -2.45 | 0.00369 | 0.00383 |
| -2.20 | 0.00463 | 0.00493 |
| -1.95 | 0.00605 | 0.00676 |
| -1.70 | 0.00851 | 0.00998 |
| -1.45 | 0.0129 | 0.0154 |
| -1.20 | 0.0205 | 0.0236 |
| -0.95 | 0.0327 | 0.034 |
| -0.70 | 0.051 | 0.0458 |
| -0.45 | 0.0753 | 0.0618 |
| -0.20 | 0.102 | 0.0864 |
| +0.05 | 0.126 | 0.116 |
| +0.30 | 0.143 | 0.137 |
| +0.55 | 0.155 | 0.145 |
| +0.80 | 0.163 | 0.148 |
| +1.05 | 0.17 | 0.16 |
| +1.30 | 0.173 | 0.182 |
| +1.55 | 0.169 | 0.198 |
| +1.80 | 0.158 | 0.194 |
| +2.05 | 0.142 | 0.18 |
| +2.30 | 0.13 | 0.162 |
| +2.55 | 0.126 | 0.145 |
| +2.80 | 0.13 | 0.133 |
| +3.05 | 0.136 | 0.125 |
| +3.30 | 0.14 | 0.123 |
| +3.55 | 0.143 | 0.125 |
| +3.80 | 0.151 | 0.131 |
| +4.05 | 0.168 | 0.143 |
| +4.30 | 0.192 | 0.159 |
| +4.55 | 0.212 | 0.175 |
| +4.80 | 0.216 | 0.19 |
| +5.05 | 0.199 | 0.206 |
| +5.30 | 0.17 | 0.208 |
| +5.55 | 0.142 | 0.186 |
| +5.80 | 0.122 | 0.149 |
| +6.05 | 0.112 | 0.116 |
| +6.30 | 0.104 | 0.0953 |
| +6.55 | 0.096 | 0.0859 |
| +6.80 | 0.0877 | 0.0823 |
| +7.05 | 0.0807 | 0.0812 |
| +7.30 | 0.0757 | 0.0803 |
| +7.55 | 0.0722 | 0.0771 |
| +7.80 | 0.0689 | 0.0705 |
| +8.05 | 0.0667 | 0.0615 |
| +8.30 | 0.0663 | 0.0518 |
| +8.55 | 0.0664 | 0.0435 |
| +8.80 | 0.0651 | 0.0391 |
| +9.05 | 0.062 | 0.0416 |
| +9.30 | 0.0587 | 0.0516 |
| +9.55 | 0.058 | 0.0682 |
| +9.80 | 0.0607 | 0.0873 |
| +10.05 | 0.0649 | 0.0992 |
| +10.30 | 0.0689 | 0.0984 |
| +10.55 | 0.0733 | 0.0915 |
| +10.80 | 0.0784 | 0.0873 |
| +11.05 | 0.0828 | 0.0893 |
| +11.30 | 0.0845 | 0.0945 |
| +11.55 | 0.0833 | 0.0958 |
| +11.80 | 0.0807 | 0.0904 |
| +12.05 | 0.0781 | 0.0828 |
| +12.30 | 0.0767 | 0.0774 |
| +12.55 | 0.0778 | 0.0754 |
| +12.80 | 0.0819 | 0.0773 |
| +13.05 | 0.0876 | 0.0831 |
| +13.30 | 0.0924 | 0.0912 |
| +13.55 | 0.0957 | 0.101 |
| +13.80 | 0.0981 | 0.11 |
| +14.05 | 0.0999 | 0.117 |
| +14.30 | 0.102 | 0.119 |
| +14.55 | 0.104 | 0.119 |
| +14.80 | 0.106 | 0.119 |
| +15.05 | 0.11 | 0.117 |
| +15.30 | 0.115 | 0.112 |
| +15.55 | 0.119 | 0.103 |
| +15.80 | 0.123 | 0.0948 |
| +16.05 | 0.124 | 0.0885 |
| +16.30 | 0.122 | 0.0834 |
| +16.55 | 0.117 | 0.0804 |
| +16.80 | 0.114 | 0.0808 |
| +17.05 | 0.115 | 0.0829 |
| +17.30 | 0.116 |  |

#### Sr

The curves' zero, the half height of SrHN's, lies at 268.32 eV on the scale with the file's constant. The cross-sections are in Mb per atom.

| Energy (eV) | Sr2HSN (S4) | SrHN | SrS |
| --- | --- | --- | --- |
| -11.95 | 0.0000339 | 0.0000387 | 0 |
| -11.70 | 0.0000423 | 0.000049 | 0 |
| -11.45 | 0.0000524 | 0.0000608 | 0 |
| -11.20 | 0.0000639 | 0.0000746 | 0 |
| -10.95 | 0.0000779 | 0.0000894 | 0.0000251 |
| -10.70 | 0.0000948 | 0.000106 | 0.0000299 |
| -10.45 | 0.000115 | 0.000125 | 0.0000412 |
| -10.20 | 0.000141 | 0.000148 | 0.0000533 |
| -9.95 | 0.000174 | 0.00018 | 0.0000669 |
| -9.70 | 0.000218 | 0.000229 | 0.0000825 |
| -9.45 | 0.000284 | 0.000315 | 0.0001 |
| -9.20 | 0.000393 | 0.000475 | 0.000121 |
| -8.95 | 0.00061 | 0.000725 | 0.000147 |
| -8.70 | 0.00108 | 0.000993 | 0.000178 |
| -8.45 | 0.00197 | 0.00118 | 0.000221 |
| -8.20 | 0.00321 | 0.0014 | 0.000282 |
| -7.95 | 0.00416 | 0.00195 | 0.000353 |
| -7.70 | 0.00427 | 0.00299 | 0.000448 |
| -7.45 | 0.00396 | 0.00443 | 0.000592 |
| -7.20 | 0.00396 | 0.00611 | 0.000849 |
| -6.95 | 0.00441 | 0.00786 | 0.00131 |
| -6.70 | 0.00517 | 0.0093 | 0.00208 |
| -6.45 | 0.00621 | 0.0102 | 0.00321 |
| -6.20 | 0.00731 | 0.0107 | 0.00456 |
| -5.95 | 0.0082 | 0.011 | 0.00599 |
| -5.70 | 0.00886 | 0.0111 | 0.00739 |
| -5.45 | 0.00938 | 0.0109 | 0.00847 |
| -5.20 | 0.00986 | 0.01 | 0.00908 |
| -4.95 | 0.0103 | 0.00871 | 0.00995 |
| -4.70 | 0.0105 | 0.00749 | 0.0117 |
| -4.45 | 0.0106 | 0.00672 | 0.0134 |
| -4.20 | 0.0105 | 0.00658 | 0.0143 |
| -3.95 | 0.0106 | 0.00706 | 0.0146 |
| -3.70 | 0.0111 | 0.00788 | 0.0148 |
| -3.45 | 0.0115 | 0.00866 | 0.0151 |
| -3.20 | 0.0117 | 0.00909 | 0.0156 |
| -2.95 | 0.0116 | 0.0091 | 0.0167 |
| -2.70 | 0.0115 | 0.00887 | 0.0184 |
| -2.45 | 0.0115 | 0.00883 | 0.0199 |
| -2.20 | 0.0119 | 0.00926 | 0.0204 |
| -1.95 | 0.0126 | 0.00997 | 0.0194 |
| -1.70 | 0.0133 | 0.0106 | 0.0177 |
| -1.45 | 0.014 | 0.0109 | 0.0166 |
| -1.20 | 0.0146 | 0.011 | 0.0168 |
| -0.95 | 0.0155 | 0.0113 | 0.0176 |
| -0.70 | 0.0168 | 0.0117 | 0.0182 |
| -0.45 | 0.018 | 0.0123 | 0.0183 |
| -0.20 | 0.0186 | 0.0131 | 0.0187 |
| +0.05 | 0.019 | 0.0145 | 0.0197 |
| +0.30 | 0.0196 | 0.0162 | 0.0214 |
| +0.55 | 0.0203 | 0.0178 | 0.0231 |
| +0.80 | 0.0208 | 0.0197 | 0.0235 |
| +1.05 | 0.021 | 0.0218 | 0.0219 |
| +1.30 | 0.0212 | 0.024 | 0.0188 |
| +1.55 | 0.0213 | 0.0258 | 0.0157 |
| +1.80 | 0.0212 | 0.0269 | 0.0132 |
| +2.05 | 0.0205 | 0.0272 | 0.0117 |
| +2.30 | 0.0191 | 0.0272 | 0.0114 |
| +2.55 | 0.0178 | 0.0275 | 0.0126 |
| +2.80 | 0.0169 | 0.028 | 0.0143 |
| +3.05 | 0.0165 | 0.0279 | 0.0151 |
| +3.30 | 0.0162 | 0.027 | 0.015 |
| +3.55 | 0.0157 | 0.0265 | 0.0142 |
| +3.80 | 0.0152 | 0.0265 | 0.0132 |
| +4.05 | 0.0149 | 0.0253 | 0.0122 |
| +4.30 | 0.0147 | 0.0226 | 0.0116 |
| +4.55 | 0.0147 | 0.0199 | 0.0119 |
| +4.80 | 0.0147 | 0.0185 | 0.0127 |
| +5.05 | 0.0145 | 0.0177 | 0.013 |
| +5.30 | 0.0141 | 0.0165 | 0.0121 |
| +5.55 | 0.0136 | 0.0148 | 0.0107 |
| +5.80 | 0.0132 | 0.0133 | 0.00963 |
| +6.05 | 0.0133 | 0.0124 | 0.0091 |
| +6.30 | 0.0138 | 0.0119 | 0.00899 |
| +6.55 | 0.0144 | 0.0114 | 0.00921 |
| +6.80 | 0.0144 | 0.0114 | 0.00974 |
| +7.05 | 0.0141 | 0.0116 | 0.0105 |
| +7.30 | 0.0137 | 0.0119 | 0.0115 |
| +7.55 | 0.0133 | 0.0121 | 0.0126 |
| +7.80 | 0.013 | 0.0121 | 0.0141 |
| +8.05 | 0.0127 | 0.0121 | 0.0156 |
| +8.30 | 0.0125 | 0.0123 | 0.0163 |
| +8.55 | 0.0125 | 0.0126 | 0.0161 |
| +8.80 | 0.0126 | 0.0126 | 0.0152 |
| +9.05 | 0.0131 | 0.012 | 0.0134 |
| +9.30 | 0.0138 | 0.011 | 0.0114 |
| +9.55 | 0.0141 | 0.0102 | 0.00999 |
| +9.80 | 0.0138 | 0.0098 | 0.00925 |
| +10.05 | 0.0133 |  | 0.00874 |
| +10.30 | 0.0129 |  | 0.00837 |

| Element | Phase | Fitted shift (eV) | The fit's uncertainty (eV) | Difference of image energies (eV) |
| --- | --- | --- | --- | --- |
| S | Sr2HSN (S4) | -0.26 | 0.15 | 0.00 |

| Element | Phase | Reference | Up to five most prominent maxima, in eV (height in Mb) | Misfit to the reference (%) | Shift that aligns them (eV) |
| --- | --- | --- | --- | --- | --- |
| N | Sr2HSN (S4) | SrHN | +0.5 (1.37), +2.0 (1.4), +6.5 (1.21), +10.2 (0.904), +16.6 (0.752) | 19.4 | shapes differ |
| N | SrHN | SrHN | +0.5 (1.13), +2.1 (1.47), +6.6 (1.54), +12.5 (0.617), +17.4 (1.21) | the reference |  |
| S | Sr2HSN (S4) | SrS | +1.3 (0.173), +4.7 (0.217), +11.3 (0.0845), +16.0 (0.124) | 12.6 | -0.26 ± 0.15 |
| S | SrS | SrS | +1.6 (0.198), +5.2 (0.21), +10.1 (0.1), +11.4 (0.0962), +14.4 (0.119) | the reference |  |
| Sr | Sr2HSN (S4) | SrHN | +1.6 (0.0214), +6.7 (0.0145), +9.6 (0.0141) | 22.1 | shapes differ |
| Sr | SrHN | SrHN | -5.7 (0.0111), +2.9 (0.028), +8.6 (0.0127) | the reference |  |
| Sr | SrS | SrHN | -2.2 (0.0204), +0.8 (0.0236), +3.1 (0.0152), +5.0 (0.013), +8.4 (0.0163) | 33.6 | shapes differ |

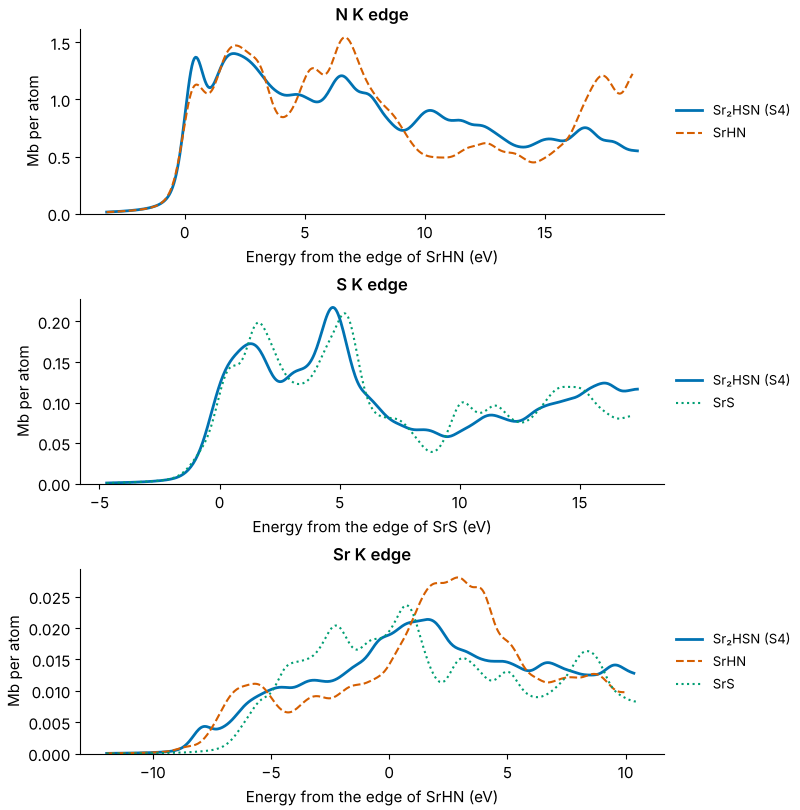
The K edges of a powder of Sr2HSN (S4) and of its competing phases, with a whole core hole, in r²SCAN. Lines are broadened by a Gaussian of 0.7 eV and a Lorentzian of 0.4 eV. The hole's lifetime isn't included, and would blur a heavy element's edge much more.

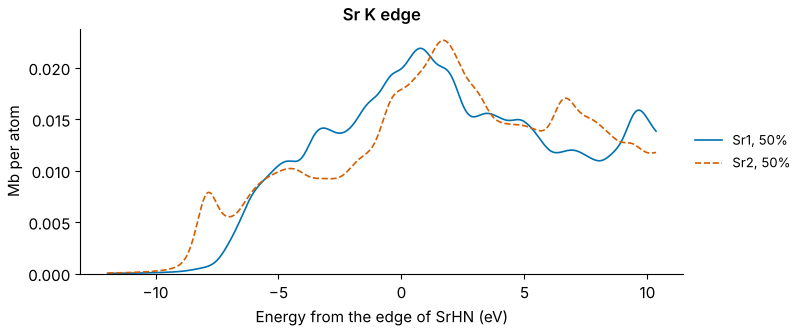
The K edges of single sites of Sr2HSN (S4), each with the share of the element's atoms that it stands for.

### Wall times

Each is the whole time from the start to the converged result. Like runs can differ several times over from one machine to another.

```
VASP, r²SCAN, ground state, a hole in N1's 1s and its K edge, Sr2HSN (S4), 40 atoms, 450 eV, 2×2×2 k-points, then 600 bands on 3×3×3: 5.2 min on 60 virtual CPU cores (Intel(R) Xeon(R) Processor)
VASP, r²SCAN, ground state, a hole in S1's 1s and its K edge, Sr2HSN (S4), 40 atoms, 450 eV, 2×2×2 k-points, then 600 bands on 3×3×3: 5.1 min on 60 virtual CPU cores (Intel(R) Xeon(R) Processor)
VASP, r²SCAN, ground state, a hole in Sr1's 1s and its K edge, Sr2HSN (S4), 40 atoms, 450 eV, 2×2×2 k-points, then 600 bands on 3×3×3: 8.0 min on 60 virtual CPU cores (Intel(R) Xeon(R) Processor)
VASP, r²SCAN, ground state, a hole in Sr2's 1s and its K edge, Sr2HSN (S4), 40 atoms, 450 eV, 2×2×2 k-points, then 600 bands on 3×3×3: 6.0 min on 60 virtual CPU cores (Intel(R) Xeon(R) Processor)
VASP, r²SCAN, ground state, a hole in N1's 1s and its K edge, SrHN, 48 atoms, 450 eV, 2×2×2 k-points, then 512 bands on 3×3×3: 8.0 min on 16 virtual CPU cores (AMD EPYC)
VASP, r²SCAN, ground state, a hole in Sr1's 1s and its K edge, SrHN, 48 atoms, 450 eV, 2×2×2 k-points, then 512 bands on 3×3×3: 30.7 min on 16 virtual CPU cores (AMD EPYC)
VASP, r²SCAN, ground state, a hole in S1's 1s and its K edge, SrS, 26 atoms, 450 eV, 2×2×2 k-points, then 540 bands on 3×3×3: 2.8 min on 60 virtual CPU cores (Intel(R) Xeon(R) Processor)
VASP, r²SCAN, ground state, a hole in Sr1's 1s and its K edge, SrS, 26 atoms, 450 eV, 2×2×2 k-points, then 540 bands on 3×3×3: 10.5 min on 60 virtual CPU cores (Intel(R) Xeon(R) Processor)
```

## Surface energies, cleavage and equilibrium shape of Sr₂HSN, polymorph S4

### Set-up

The slabs are cut from polymorph S4, as DFT relaxed it. Miller indices refer to the conventional Pmn2_1 cell with a = 4.015, b = 7.986 and c = 6.014 Å, α = 90.0°, β = 90.0° and γ = 90.0°.

A face's energy γ is what it costs to make a unit of its area, found from a slab with two faces: γ = (E_slab − N e_crystal)/2A, where the slab has N atoms and A is the area of one side. It sets which faces a crystal shows, where it cleaves, and how much small particles or thin films pay for their surface.

The many faces and cuts are ranked first in PET-MAD, an open machine-learned potential trained on r²SCAN, with the D3 dispersion correction added. The faces tried are the lattice's densest planes and those whose planes of atoms lie furthest apart. Each is cut between every two planes of atoms, through a plane whose atoms can be shared between the two sides, and along the path that breaks the weakest bonds, which needn't be flat. Every slab has the crystal's own composition. The lowest cuts are relaxed with their middle held, first in their own symmetry and then after a random shake of 0.1 Å.

### The ranking in PET-MAD

| Face | Spacing of lattice planes (Å) | Widest empty space between planes of atoms (Å) | Faces of its kind, with their opposites |
| --- | --- | --- | --- |
| (010) | 7.99 | 2.10 | 2 |
| (001) | 6.01 | 2.02 | 2 |
| (011) | 4.80 | 1.01 | 4 |
| (100) | 4.01 | 2.01 | 2 |
| (110) | 3.59 | 0.79 | 4 |
| (101) | 3.34 | 1.32 | 4 |
| (021) | 3.33 | 0.92 | 4 |
| (111) | 3.08 | 0.65 | 8 |
| (120) | 2.83 | 2.15 | 4 |
| (012) | 2.81 | 0.68 | 4 |

For the cuts that were relaxed the program returned the following, with energies in J/m². Each relaxation has at most 90 steps, and a shake is kept only if it gains over 0.02 J/m² and 4%. A result is rejected if an atom moves over 3 Å, atoms come too close, the slab swells by 2.4 Å or its surface energy falls below −0.03 J/m², which may also drop a real reconstruction. Broken bonds are counted for one surface cell, whose area is given. A bond's cutoff is put in the widest gap among that pair's distances in the crystal, between 1.15 and 1.4 times the shortest, which gives 1.32 Å for H–N, 3.12 Å for Sr–N and 3.81 Å for Sr–S.

| Face | Atoms | Area (Å²) | Like sides | Broken bonds | Largest move (Å) | As cut | Relaxed | Shaken |
| --- | --- | --- | --- | --- | --- | --- | --- | --- |
| (120) | 50 | 68.1 | yes | 4 Sr–S, 4 Sr–N | 1.52 | 0.657 | 0.531 | 0.531 |
| (110) | 40 | 53.8 | yes | 4 Sr–S, 4 Sr–N | 1.54 | 0.942 | 0.690 | 0.690 |
| (110) | 40 | 53.8 | no | 4 Sr–S, 4 Sr–N | 1.49 | 0.993 | 0.738 | 0.738 |
| (001) | 40 | 32.1 | no | 2 Sr–S, 1 Sr–N | 0.57 | 0.931 | 0.769 | 0.769 |
| (110) | 40 | 53.8 | yes | 4 Sr–N, 4 Sr–S | 1.46 | 1.052 | 0.803 | 0.803 |
| (001) | 80 | 64.1 | no | 1 H–N, 4 Sr–S, 2 Sr–N | 1.92 | 1.444 | 0.989 | 0.935 |
| (001) | 80 | 64.1 | no | 1 H–N, 4 Sr–S, 2 Sr–N | 1.97 | 1.482 | 1.062 | 0.957 |
| (120) | 50 | 68.1 | yes | 4 Sr–N, 8 Sr–S | 1.45 | 1.195 | 0.960 | 0.960 |
| (120) | 50 | 68.1 | no | 4 Sr–S, 4 Sr–N, 1 H–N | 2.07 | 1.271 | 0.994 | 0.994 |
| (012) | 50 | 68.5 | no | 3 Sr–N, 6 Sr–S | 0.90 | 1.204 | 0.997 | 0.996 |
| (010) | 30 | 24.1 | no | 2 Sr–N, 2 Sr–S | 1.01 | 1.301 | 1.045 | 1.044 |
| (100) | 40 | 48.0 | yes | 4 Sr–N, 4 Sr–S | 1.13 | 1.352 | 1.074 | 1.073 |
| (012) | 100 | 137.0 | no | 14 Sr–S, 6 Sr–N | 0.71 | 1.388 | 1.080 | 1.080 |
| (111) | 100 | 125.2 | no | 12 Sr–S, 9 Sr–N | 1.23 | 1.552 | 1.088 | 1.068 |
| (010) | 30 | 24.1 | yes | 4 Sr–S | 0.14 | 1.164 | 1.088 | 1.088 |
| (011) | 80 | 80.3 | no | 8 Sr–S, 4 Sr–N | 1.08 | 1.476 | 1.107 | 1.107 |
| (101) | 40 | 57.7 | no | 6 Sr–S, 4 Sr–N | 1.28 | 1.543 | 1.110 | 1.110 |
| (012) | 100 | 137.0 | no | 7 Sr–N, 1 H–N, 12 Sr–S | 1.01 | 1.482 | 1.129 | 1.129 |
| (012) | 50 | 68.5 | no | 8 Sr–S, 2 Sr–N | 1.00 | 1.361 | 1.129 | 1.129 |
| (010) | 30 | 24.1 | yes | 4 Sr–N | 1.63 | 1.609 | 1.140 | 1.140 |
| (012) | 50 | 68.5 | no | 6 Sr–S, 4 Sr–N | 0.87 | 1.486 | 1.149 | 1.149 |
| (011) | 80 | 80.3 | no | 3 Sr–N, 10 Sr–S | 1.49 | 1.580 | 1.173 | 1.173 |
| (011) | 80 | 80.3 | no | 12 Sr–S, 2 Sr–N | 1.11 | 1.602 | 1.189 | 1.189 |
| (011) | 40 | 40.1 | no | 2 Sr–N, 4 Sr–S | 1.31 | 1.656 | 1.199 | 1.199 |
| (111) | 100 | 125.2 | no | 12 Sr–S, 1 H–N, 8 Sr–N | 1.18 | 1.625 | 1.226 | 1.226 |
| (111) | 50 | 62.6 | no | 6 Sr–S, 4 Sr–N | 1.07 | 1.532 | 1.251 | 1.251 |
| (111) | 50 | 62.6 | no | 4 Sr–N, 6 Sr–S | 0.95 | 1.562 | 1.260 | 1.260 |
| (021) | 100 | 115.9 | no | 5 Sr–N, 16 Sr–S | 1.35 | 1.808 | 1.316 | 1.316 |
| (021) | 100 | 115.9 | no | 5 Sr–N, 16 Sr–S | 1.25 | 1.809 | 1.335 | 1.335 |
| (001) | 80 | 64.1 | no | 3 Sr–N, 1 H–N, 6 Sr–S | 1.04 | 1.682 | 1.356 | 1.356 |
| (110) | 40 | 53.8 | no | 1 H–N, 4 Sr–N, 4 Sr–S | 1.43 | 1.706 | 1.373 | 1.373 |
| (101) | 80 | 115.5 | no | 12 Sr–S, 8 Sr–N | 0.81 | 1.699 | 1.389 | 1.389 |
| (101) | 40 | 57.7 | no | 6 Sr–S, 4 Sr–N | 0.81 | 1.699 | 1.389 | 1.389 |
| (120) | 50 | 68.1 | yes | 8 Sr–S, 6 Sr–N | 1.13 | 2.016 | 1.397 | 1.397 |
| (101) | 80 | 115.5 | no | 12 Sr–S, 8 Sr–N | 0.99 | 1.785 | 1.439 | 1.439 |
| (120) | 50 | 68.1 | yes | 8 Sr–S, 6 Sr–N | 0.95 | 1.704 | 1.449 | 1.449 |
| (021) | 100 | 115.9 | no | 12 Sr–S, 8 Sr–N | 0.93 | 1.946 | 1.515 | 1.515 |
| (021) | 50 | 58.0 | no | 6 Sr–S, 4 Sr–N | 0.93 | 1.946 | 1.515 | 1.515 |
| (021) | 50 | 58.0 | no | 10 Sr–S, 1 Sr–N | 0.93 | 1.778 | 1.569 | 1.569 |
| (011) | 40 | 40.1 | no | 4 Sr–S, 2 Sr–N | 0.93 | 1.770 | 1.573 | 1.573 |
| (021) | 50 | 58.0 | no | 2 Sr–N, 8 Sr–S | 0.89 | 1.954 | 1.610 | 1.611 |
| (011) | 40 | 40.1 | no | 6 Sr–S, 1 Sr–N | 1.24 | 1.900 | 1.632 | 1.632 |
| (101) | 40 | 57.7 | no | 4 Sr–N, 6 Sr–S | 1.47 | 2.368 | 1.849 | 1.849 |

A face's best cut is its lowest, though a tie within 5% goes to one with like sides, and then to the one with fewest atoms. The whole ranking took 14 minutes on a machine with 16 CPU cores.

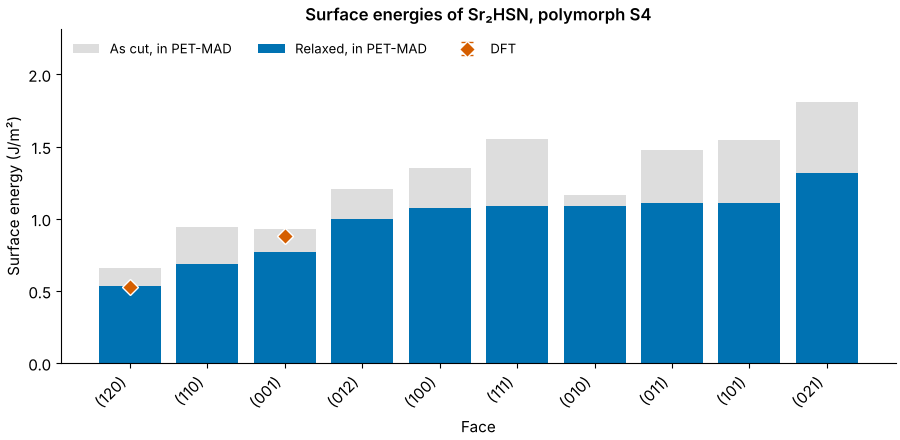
The energy of each face's best cut, before and after relaxing in PET-MAD, and in DFT for the faces that were run there, with their numerical errors where those are larger than the markers.

### The equilibrium shape

By Wulff's construction, the shape of least surface energy for its volume has each face at a distance from the centre in proportion to its γ. A face whose plane lies outside the others' doesn't appear. Where a slab's sides differ, both get their mean energy.

| Face | γ (J/m²) | Share of the area |
| --- | --- | --- |
| (120) | 0.531 | 74% |
| (110) | 0.690 | none |
| (001) | 0.769 | 26% |
| (012) | 0.997 | none |
| (100) | 1.074 | none |
| (111) | 1.088 | none |
| (010) | 1.088 | none |
| (011) | 1.107 | none |
| (101) | 1.110 | none |
| (021) | 1.316 | none |

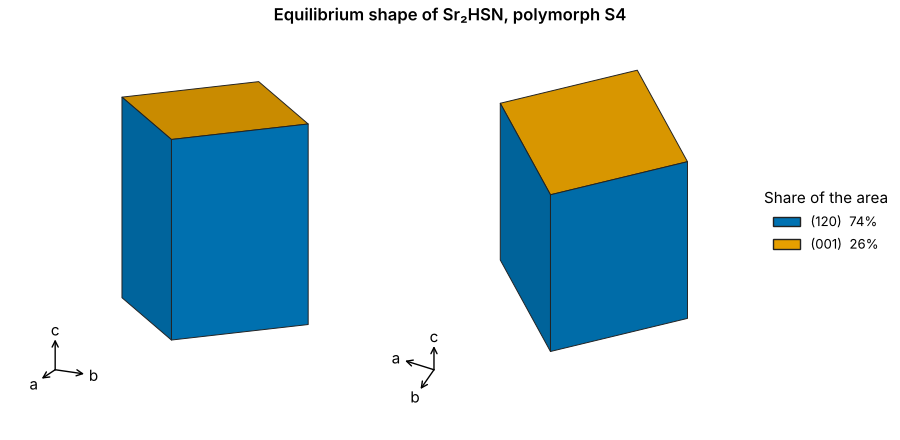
The equilibrium shape by Wulff's construction from PET-MAD's surface energies, seen from two directions. Faces that symmetry makes equal share a colour with their opposites, and the arrows are the cell's edges.

The mean over the area is Σ share × γ = 0.592 J/m², and the faces' spread about it is 18% of that. With the distances in units of γ, the shape has an area of 8.8 and a volume of 1.738, so its shape factor A/V^(2/3) is 6.09, against (36π)^(1/3) = 4.84 for a sphere. The crystal has 19.28 Å³ an atom, so a particle whose volume is that of a cube of side L has a surface energy per atom of 36.98 meV/Å² × 6.09 × 19.28 Å³/L, which is 87 meV for 5 nm, 22 meV for 20 nm and 4 meV for 100 nm.

### Slabs in DFT

The faces (120) and (001) are calculated in r²SCAN+rVV10, in VASP with a 600 eV cutoff. Each run starts from PET-MAD's slab. After each DFT point, the next geometry is the least of PET-MAD's energy with its slope corrected to DFT's forces, within 0.2 Å.

#### The (120) face

The slab has 50 atoms in 5 repeats of the crystal, and as cut is 12.0 Å thick between its outermost atoms, with 15.4 Å of vacuum. Its surface cell is 6.014 by 11.324 Å at 90.0°, with an area of 68.10 Å², and its k-mesh is 3×2×1. The cut breaks 4 Sr–S bonds and 4 Sr–N bonds in each surface cell. For speed the projectors are applied in real space, here and in the crystal's run. A symmetry turns one side into the other, so the slab has no dipole. The 10 atoms nearest the middle are held.

The crystal itself is calculated first, in a cell with the same surface vectors and a 3×2×6 mesh, so that errors of the mesh cancel. VASP printed:

```
  FREE ENERGIE OF THE ION-ELECTRON SYSTEM (eV)
  ---------------------------------------------------
  free  energy   TOTEN  =      -133.70778550 eV

  energy  without entropy=     -133.70778550  energy(sigma->0) =     -133.70778550

 POSITION                                       TOTAL-FORCE (eV/Angst)
 -----------------------------------------------------------------------------------
      5.11480      4.58994      1.07604         0.002382     -0.000414     -0.000416
      2.10789      8.09632      1.75500         0.002382      0.000414      0.000416
      0.04865      4.88447      1.37217        -0.002857      0.018591      0.018692
      3.05555      7.80178      1.45887        -0.002857     -0.018591     -0.018692
      3.09915      2.21736      1.53703        -0.000475     -0.000181     -0.000182
      0.09224     -0.85543      1.29401        -0.000475      0.000181      0.000182
      3.08079     -0.77117      1.37873        -0.005815     -0.011429     -0.011491
      0.07388      2.13310      1.45231        -0.005815      0.011429      0.011491
      2.47066      5.13918      1.62826         0.006765     -0.003285     -0.003303
      5.47757      7.54707      1.20278         0.006765      0.003285      0.003303
 -----------------------------------------------------------------------------------
    total drift:                               -0.000844      0.000708     -0.000316
```

Its 10 atoms have −133.7078 eV, or −13.37078 eV each, and its largest force is 0.027 eV/Å. Those leftover forces are taken off the slab's, and the work that they do is added back to its energy, so that only the face moves the atoms.

The slab's point 1:

```
       N       E                     dE             d eps       ncg     rms          rms(c)
DAV:   1    -0.670933898358E+03   -0.67093E+03   -0.80687E+01  2730   0.262E+01    0.363E+01
DAV:   2    -0.665393241592E+03    0.55407E+01   -0.11004E+01  2355   0.735E+00    0.324E+01
DAV:   3    -0.664272993997E+03    0.11202E+01   -0.17792E+01  2580   0.734E+00    0.208E+01
DAV:   4    -0.664348459231E+03   -0.75465E-01   -0.68464E+00  2640   0.636E+00    0.610E+00
DAV:   5    -0.664019975425E+03    0.32848E+00   -0.11466E+00  2550   0.281E+00    0.120E+00
DAV:   6    -0.664024363234E+03   -0.43878E-02   -0.30928E-01  2400   0.895E-01    0.718E-01
DAV:   7    -0.664019959473E+03    0.44038E-02   -0.47215E-02  2400   0.587E-01    0.400E-01
DAV:   8    -0.664019799619E+03    0.15985E-03   -0.43607E-03  2475   0.211E-01    0.110E-01
DAV:   9    -0.664020270207E+03   -0.47059E-03   -0.91464E-04  2205   0.717E-02    0.108E-01
DAV:  10    -0.664021483337E+03   -0.12131E-02   -0.10322E-03  2250   0.874E-02    0.461E-02
DAV:  11    -0.664022452854E+03   -0.96952E-03   -0.57926E-04  2085   0.548E-02    0.475E-02
DAV:  12    -0.664023683213E+03   -0.12304E-02   -0.49231E-04  1875   0.501E-02    0.245E-02
DAV:  13    -0.664024601980E+03   -0.91877E-03   -0.51679E-04  2040   0.433E-02    0.315E-02
DAV:  14    -0.664025168361E+03   -0.56638E-03   -0.27697E-04  1845   0.324E-02    0.227E-02
DAV:  15    -0.664025418503E+03   -0.25014E-03   -0.91781E-05  1830   0.202E-02    0.255E-02
DAV:  16    -0.664025572063E+03   -0.15356E-03   -0.58820E-05  1710   0.173E-02    0.238E-02
DAV:  17    -0.664025664357E+03   -0.92294E-04   -0.37877E-05  1635   0.138E-02    0.135E-02
DAV:  18    -0.664025723897E+03   -0.59539E-04   -0.66878E-05  1635   0.153E-02    0.126E-02
DAV:  19    -0.664025728629E+03   -0.47328E-05   -0.24645E-05  1935   0.130E-02
   1 F= -.66402573E+03 E0= -.66402573E+03  d E =-.742550E-24

  FREE ENERGIE OF THE ION-ELECTRON SYSTEM (eV)
  ---------------------------------------------------
  free  energy   TOTEN  =      -664.02572863 eV

  energy  without entropy=     -664.02572863  energy(sigma->0) =     -664.02572863

 POSITION                                       TOTAL-FORCE (eV/Angst)
 -----------------------------------------------------------------------------------
      0.08216      4.76318      7.18997        -0.016017      0.005049     -0.107920
      3.01120      7.70336      7.21781         0.029527      0.013452     -0.149866
      5.13286      1.76836     10.55640        -0.005189     -0.015376     -0.007145
      2.19643      5.23080     11.18265        -0.033680      0.009779      0.003683
      5.11480     10.22146     13.36208         0.035705     -0.002626      0.002846
      2.10789      2.40352     14.04104         0.035705      0.002626     -0.002846
      5.20333      7.39418     16.22047        -0.033680     -0.009779     -0.003683
      2.12595     10.85662     16.84672        -0.005189      0.015376      0.007145
      0.00430      4.92162     20.18531         0.029527     -0.013452      0.149866
      3.08907      7.86180     20.21316        -0.016017     -0.005049      0.107920
      0.18368      4.90225      8.21068        -0.026309     -0.007562      0.122812
      3.27691      7.67876      8.21779        -0.054814      0.006161      0.165353
      0.08621      2.03518     10.81162         0.008384      0.001477     -0.059106
      3.13653      4.91530     10.88988         0.029786     -0.025590     -0.072909
      0.04865     10.51600     13.65821         0.019702      0.104375      0.044786
      3.05555      2.10898     13.74491         0.019702     -0.104375     -0.044786
      0.12963      7.70967     16.51325         0.029786      0.025590      0.072909
      3.09312     10.58979     16.59150         0.008384     -0.001477      0.059106
      0.27000      4.94622     19.18534        -0.054814     -0.006161     -0.165353
      3.19059      7.72273     19.19244        -0.026309      0.007562     -0.122812
      0.13389     10.49031      7.84993        -0.023747      0.049566     -0.052068
      3.12319      2.13171      8.06554        -0.016211     -0.055242     -0.045863
      0.10898      7.66326     10.83844         0.001955     -0.016977     -0.016450
      3.12624     10.69513     10.98517         0.003051     -0.027807     -0.054568
      0.09224      4.77609     13.58005         0.047204     -0.011216      0.158912
      3.09915      7.84888     13.82307         0.047204      0.011216     -0.158912
      0.11933      1.92985     16.41795         0.003051      0.027807      0.054568
      3.11589      4.96171     16.56468         0.001955      0.016977      0.016450
      0.11628     10.49327     19.33758        -0.016211      0.055242      0.045863
      3.14080      2.13467     19.55320        -0.023747     -0.049566      0.052068
      5.91773      7.54225      8.02423        -0.072091     -0.019676      0.038293
      3.12072     10.44614      8.05941         0.016281     -0.079103      0.020008
      0.09001      2.15736      8.13436         0.002139      0.074459      0.047328
      2.85512      5.03449      8.31786        -0.068366      0.042864     -0.002922
      5.60537      4.71935     10.66264        -0.013696      0.020214      0.044303
      3.09981      7.69984     10.74455         0.028611     -0.017875      0.032631
      0.10094     10.63282     10.88252        -0.013100     -0.006068      0.084965
      2.51604      2.28401     11.04790         0.004170     -0.025815      0.055307
      5.47757      1.85427     13.48882         0.058013      0.056141      0.018245
      3.08079      4.86035     13.66477         0.058691     -0.034264     -0.220055
      0.07388      7.76462     13.73835         0.058691      0.034264      0.220055
      2.47066     10.77070     13.91430         0.058013     -0.056141     -0.018245
      5.52295     10.34097     16.35523         0.004170      0.025815     -0.055307
      3.10785      1.99216     16.52061        -0.013100      0.006068     -0.084965
      0.09290      4.92514     16.65858         0.028611      0.017875     -0.032631
      2.59846      7.90563     16.74048        -0.013696     -0.020214     -0.044303
      5.86203      7.59048     19.08526        -0.068366     -0.042864      0.002922
      3.09692     10.46762     19.26877         0.002139     -0.074459     -0.047328
      0.11381      2.17884     19.34371         0.016281      0.079103     -0.020008
      2.91082      5.08273     19.37889        -0.072091      0.019676     -0.038293
 -----------------------------------------------------------------------------------
    total drift:                                0.021566     -0.000663      0.000210
```

The slab's point 2, which is its lowest:

```
       N       E                     dE             d eps       ncg     rms          rms(c)
DAV:   1    -0.662079408492E+03   -0.66208E+03   -0.32882E+02  1800   0.440E+01    0.384E+00
DAV:   2    -0.664088647666E+03   -0.20092E+01   -0.12631E+01  2340   0.130E+01    0.199E+00
DAV:   3    -0.664095407976E+03   -0.67603E-02   -0.31050E-01  2670   0.170E+00    0.175E+00
DAV:   4    -0.664088369594E+03    0.70384E-02   -0.15530E-02  2610   0.397E-01    0.140E+00
DAV:   5    -0.664066395520E+03    0.21974E-01   -0.42688E-02  2160   0.446E-01    0.667E-01
DAV:   6    -0.664066329530E+03    0.65989E-04   -0.54106E-02  2145   0.478E-01    0.584E-01
DAV:   7    -0.664067084485E+03   -0.75495E-03   -0.90537E-03  2490   0.242E-01    0.304E-01
DAV:   8    -0.664067219823E+03   -0.13534E-03   -0.17058E-03  2265   0.824E-02    0.161E-01
DAV:   9    -0.664067311679E+03   -0.91855E-04   -0.59925E-04  2175   0.602E-02    0.191E-01
DAV:  10    -0.664067262716E+03    0.48963E-04   -0.45599E-04  2010   0.538E-02    0.538E-02
DAV:  11    -0.664067294233E+03   -0.31517E-04   -0.33665E-04  1995   0.368E-02    0.328E-02
DAV:  12    -0.664067322200E+03   -0.27967E-04   -0.27295E-05  1500   0.170E-02    0.184E-02
DAV:  13    -0.664067375688E+03   -0.53489E-04   -0.15975E-05  1455   0.113E-02    0.164E-02
DAV:  14    -0.664067431654E+03   -0.55966E-04   -0.18967E-05  1575   0.122E-02    0.857E-03
DAV:  15    -0.664067462117E+03   -0.30463E-04   -0.75268E-06  1545   0.876E-03    0.450E-03
DAV:  16    -0.664067487719E+03   -0.25602E-04   -0.37768E-06  1395   0.803E-03    0.282E-03
DAV:  17    -0.664067521732E+03   -0.34013E-04   -0.11043E-05  1530   0.777E-03    0.590E-03
DAV:  18    -0.664067531579E+03   -0.98475E-05   -0.20751E-06  1635   0.556E-03
   1 F= -.66406753E+03 E0= -.66406753E+03  d E =-.911618E-28

  FREE ENERGIE OF THE ION-ELECTRON SYSTEM (eV)
  ---------------------------------------------------
  free  energy   TOTEN  =      -664.06753158 eV

  energy  without entropy=     -664.06753158  energy(sigma->0) =     -664.06753158

 POSITION                                       TOTAL-FORCE (eV/Angst)
 -----------------------------------------------------------------------------------
      0.01469      4.77571      7.19050        -0.004256      0.004871      0.006457
      3.06229      7.70813      7.20854         0.006444     -0.002611      0.006995
      5.10543      1.73886     10.55909        -0.000933     -0.006565     -0.002662
      2.16177      5.21747     11.19058        -0.002466     -0.001164      0.003625
      5.11480     10.22146     13.36208         0.023127     -0.010120      0.012470
      2.10789      2.40352     14.04104         0.023127      0.010120     -0.012470
      5.16868      7.40751     16.21254        -0.002466      0.001164     -0.003625
      2.09852     10.88611     16.84404        -0.000933      0.006565      0.002662
      0.05539      4.91684     20.19458         0.006444      0.002611     -0.006995
      3.02160      7.84927     20.21262        -0.004256     -0.004871     -0.006457
      0.11134      4.89637      8.21710        -0.014680      0.012118      0.011379
      3.20194      7.67725      8.23821        -0.011171     -0.009813     -0.014522
      0.05766      2.02292     10.80039        -0.001679      0.020464      0.018676
      3.10095      4.90855     10.88521        -0.001694     -0.020235     -0.024553
      0.04865     10.51600     13.65821        -0.000310      0.117456      0.047446
      3.05555      2.10898     13.74491        -0.000310     -0.117456     -0.047446
      0.09404      7.71642     16.51791        -0.001694      0.020235      0.024553
      3.06457     10.60206     16.60273        -0.001679     -0.020464     -0.018676
      0.19503      4.94772     19.16491        -0.011171      0.009813      0.014522
      3.11824      7.72861     19.18602        -0.014680     -0.012118     -0.011379
      0.06784     10.49059      7.83907        -0.004653     -0.000722     -0.002888
      3.05916      2.11920      8.04992        -0.007187     -0.003386     -0.000842
      0.08913      7.65102     10.84678        -0.008171     -0.002917     -0.000188
      3.09975     10.68119     10.97794        -0.005333     -0.004228     -0.001364
      0.09224      4.77609     13.58005         0.028811     -0.019678      0.140909
      3.09915      7.84888     13.82307         0.028811      0.019678     -0.140909
      0.09284      1.94379     16.42518        -0.005333      0.004228      0.001364
      3.09604      4.97395     16.55635        -0.008171      0.002917      0.000188
      0.05225     10.50577     19.35320        -0.007187      0.003386      0.000842
      3.07475      2.13438     19.56405        -0.004653      0.000722      0.002888
      5.86484      7.53913      8.04303        -0.009714     -0.001006     -0.002333
      3.06359     10.42625      8.06140        -0.008525     -0.012104     -0.011505
      0.03245      2.16200      8.13559        -0.011167      0.011128      0.011165
      2.78237      5.03354      8.32147        -0.001073     -0.001924     -0.004836
      5.56544      4.71344     10.66695         0.004871     -0.003397      0.004341
      3.08029      7.68833     10.75328        -0.017276     -0.008036     -0.010629
      0.07404     10.61997     10.88880        -0.009863      0.016008      0.011278
      2.49043      2.27070     11.04557         0.000448     -0.003736     -0.000988
      5.47757      1.85427     13.48882         0.027979      0.067078      0.028972
      3.08079      4.86035     13.66477         0.028472     -0.043887     -0.244276
      0.07388      7.76462     13.73835         0.028472      0.043887      0.244276
      2.47066     10.77070     13.91430         0.027979     -0.067078     -0.028972
      5.49733     10.35427     16.35755         0.000448      0.003736      0.000988
      3.08095      2.00501     16.51432        -0.009863     -0.016008     -0.011278
      0.07338      4.93664     16.64984        -0.017276      0.008036      0.010629
      2.55853      7.91154     16.73617         0.004871      0.003397     -0.004341
      5.78928      7.59144     19.08165        -0.001073      0.001924      0.004836
      3.03935     10.46298     19.26753        -0.011167     -0.011128     -0.011165
      0.05668      2.19872     19.34173        -0.008525      0.012104      0.011505
      2.85793      5.08584     19.36009        -0.009714      0.001006      0.002333
 -----------------------------------------------------------------------------------
    total drift:                               -0.007560     -0.001592      0.000694
```

The whole job in r²SCAN+rVV10, with the crystal's run, took 11 minutes on a machine with 60 CPU cores. For each point the relaxation's driver returned the following. Its force is the largest on a free atom, after the crystal's are taken off.

| Point | Energy (eV) | Work added back (eV) | Largest force (eV/Å) | Surface energy (J/m²) | Expected further fall (J/m²) | Electronic cycles |
| --- | --- | --- | --- | --- | --- | --- |
| 1 | −664.0257 | 0.0224 | 0.190 | 0.5335 | 0.0040 | 19 |
| 2 | −664.0675 | 0.0236 | 0.012 | 0.5288 | 0.0002 | 18 |

At the lowest point, γ = (E_slab + W − N e_crystal)/2A = (−664.0675 + (0.0236) − 50 × (−13.37078))/(2 × 68.10) = 0.03300 eV/Å², or 0.529 J/m². PET-MAD gave 0.531. The largest force on a held atom is 0.25 eV/Å. The relaxation ends here, since the forces on free atoms are under 0.04 eV/Å.

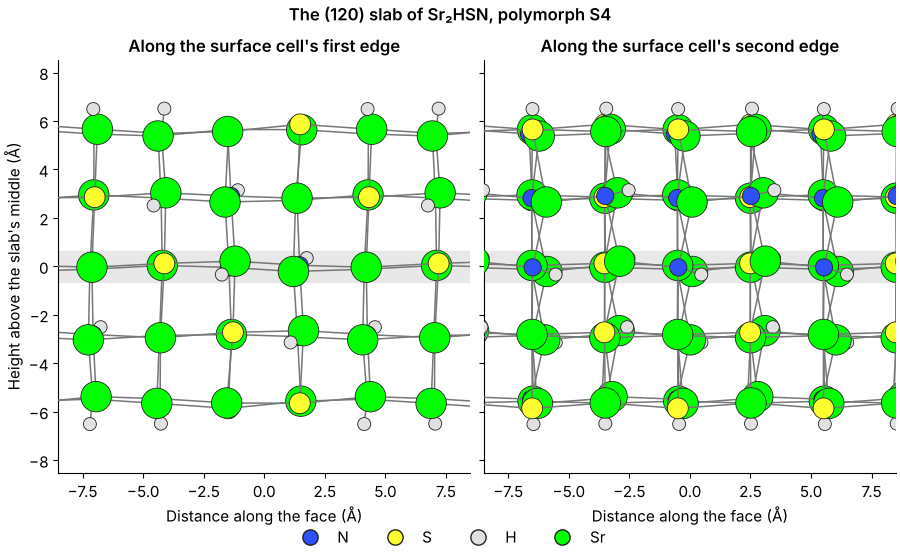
The (120) slab at its lowest point in DFT, seen edge on from two directions, with vacuum above and below. The grey band spans the atoms that were held where the crystal has them.

To test the thickness, the same cut is relaxed in PET-MAD with more repeats and a deeper skin of free atoms, in the cut's own symmetry. It returned:

| Atoms | Thickness (Å) | Energy (eV) | Crystal's energy per atom (eV) | γ (J/m²) |
| --- | --- | --- | --- | --- |
| 50 | 12.00 | −280.0275 | −5.690909 | 0.5314 |
| 60 | 14.83 | −336.9520 | −5.690909 | 0.5296 |
| 70 | 17.67 | −393.8695 | −5.690909 | 0.5286 |

Once relaxed it has H outermost. The atom that moved most is H 2, by 1.56 Å. The atoms are numbered in the order of VASP's output. In the table x and y lie in the face and z is the height above the slab's middle, all in Å. The move is from the atom's place in the crystal, and a positive outward move is away from the middle. Neighbours are counted out to the bonds' cutoffs.

| Atom | x | y | z | Move | Outward | Neighbours in the crystal, as cut and relaxed |
| --- | --- | --- | --- | --- | --- | --- |
| H 1 | 6.029 | 4.776 | −6.511 | 1.063 | +0.510 | 1, 1, 1 |
| H 2 | 3.062 | 7.708 | −6.493 | 1.559 | +1.170 | 1, 1, 1 |
| H 3 | 5.105 | 1.739 | −3.142 | 0.030 | −0.028 | 1, 1, 1 |
| H 4 | 2.162 | 5.217 | −2.511 | 0.066 | +0.019 | 1, 1, 1 |
| H 5 | 5.115 | 10.221 | −0.339 | held |  | 1, 1, 1 |
| H 6 | 2.108 | 2.404 | 0.339 | held |  | 1, 1, 1 |
| H 7 | 5.169 | 7.408 | 2.511 | 0.066 | +0.019 | 1, 1, 1 |
| H 8 | 2.099 | 10.886 | 3.142 | 0.030 | −0.028 | 1, 1, 1 |
| H 9 | 6.069 | 4.917 | 6.493 | 1.559 | +1.170 | 1, 1, 1 |
| H 10 | 3.022 | 7.849 | 6.511 | 1.063 | +0.509 | 1, 1, 1 |
| N 11 | 0.111 | 4.896 | −5.484 | 0.230 | −0.221 | 6, 5, 5 |
| N 12 | 3.202 | 7.677 | −5.463 | 0.247 | −0.155 | 6, 5, 5 |
| N 13 | 0.058 | 2.023 | −2.901 | 0.032 | +0.027 | 6, 6, 6 |
| N 14 | 3.101 | 4.909 | −2.816 | 0.071 | +0.029 | 6, 6, 6 |
| N 15 | 0.049 | 10.516 | −0.043 | held |  | 6, 6, 6 |
| N 16 | 3.056 | 2.109 | 0.043 | held |  | 6, 6, 6 |
| N 17 | 0.094 | 7.716 | 2.816 | 0.071 | +0.029 | 6, 6, 6 |
| N 18 | 3.065 | 10.602 | 2.901 | 0.032 | +0.027 | 6, 6, 6 |
| N 19 | 0.195 | 4.948 | 5.463 | 0.247 | −0.155 | 6, 5, 5 |
| N 20 | 3.118 | 7.729 | 5.484 | 0.230 | −0.221 | 6, 5, 5 |
| S 21 | 0.068 | 10.491 | −5.862 | 0.085 | +0.079 | 6, 5, 5 |
| S 22 | 3.059 | 2.119 | −5.652 | 0.154 | +0.111 | 6, 5, 5 |
| S 23 | 0.089 | 7.651 | −2.855 | 0.102 | −0.098 | 6, 6, 6 |
| S 24 | 3.100 | 10.681 | −2.724 | 0.020 | +0.014 | 6, 6, 6 |
| S 25 | 0.092 | 4.776 | −0.122 | held |  | 6, 6, 6 |
| S 26 | 3.099 | 7.849 | 0.122 | held |  | 6, 6, 6 |
| S 27 | 0.093 | 1.944 | 2.724 | 0.020 | +0.014 | 6, 6, 6 |
| S 28 | 3.096 | 4.974 | 2.855 | 0.102 | −0.098 | 6, 6, 6 |
| S 29 | 0.052 | 10.506 | 5.652 | 0.154 | +0.111 | 6, 5, 5 |
| S 30 | 3.075 | 2.134 | 5.862 | 0.085 | +0.079 | 6, 5, 5 |
| Sr 31 | 5.865 | 7.539 | −5.659 | 0.444 | −0.216 | 5, 4, 4 |
| Sr 32 | 3.064 | 10.426 | −5.640 | 0.141 | −0.059 | 6, 5, 5 |
| Sr 33 | 0.032 | 2.162 | −5.566 | 0.078 | −0.059 | 6, 5, 5 |
| Sr 34 | 2.782 | 5.034 | −5.380 | 0.336 | −0.069 | 5, 4, 4 |
| Sr 35 | 5.565 | 4.713 | −3.035 | 0.089 | −0.009 | 5, 5, 5 |
| Sr 36 | 3.080 | 7.688 | −2.948 | 0.083 | +0.080 | 6, 6, 6 |
| Sr 37 | 0.074 | 10.620 | −2.813 | 0.021 | +0.019 | 6, 6, 6 |
| Sr 38 | 2.490 | 2.271 | −2.656 | 0.048 | +0.038 | 5, 5, 5 |
| Sr 39 | 5.478 | 1.854 | −0.213 | held |  | 5, 5, 5 |
| Sr 40 | 3.081 | 4.860 | −0.037 | held |  | 6, 6, 6 |
| Sr 41 | 0.074 | 7.765 | 0.037 | held |  | 6, 6, 6 |
| Sr 42 | 2.471 | 10.771 | 0.213 | held |  | 5, 5, 5 |
| Sr 43 | 5.497 | 10.354 | 2.656 | 0.048 | +0.038 | 5, 5, 5 |
| Sr 44 | 3.081 | 2.005 | 2.813 | 0.021 | +0.019 | 6, 6, 6 |
| Sr 45 | 0.073 | 4.937 | 2.948 | 0.083 | +0.080 | 6, 6, 6 |
| Sr 46 | 2.559 | 7.912 | 3.035 | 0.089 | −0.009 | 5, 5, 5 |
| Sr 47 | 5.789 | 7.591 | 5.380 | 0.336 | −0.069 | 5, 4, 4 |
| Sr 48 | 3.039 | 10.463 | 5.566 | 0.078 | −0.059 | 6, 5, 5 |
| Sr 49 | 0.057 | 2.199 | 5.640 | 0.141 | −0.059 | 6, 5, 5 |
| Sr 50 | 2.858 | 5.086 | 5.659 | 0.444 | −0.216 | 5, 4, 4 |

These are the cut slab's bonds that have an atom within 2 Å of the outermost ones, with the same pairs of atoms after relaxing.

| Bond | Count | Mean and range as cut (Å) | Relaxed (Å) |
| --- | --- | --- | --- |
| H–N | 4 | 1.036 (1.04) | 1.039 (1.04) |
| Sr–N | 20 | 2.683 (2.45 to 2.75) | 2.648 (2.52 to 2.76) |
| Sr–S | 24 | 2.997 (2.99 to 3.03) | 2.986 (2.82 to 3.05) |

The surface stress f is the face's pull on the crystal along it. VASP printed these stresses for the slab's lowest point and then for the crystal, where a negative one is tension. x and y are those of the coordinates above, in which the surface cell's edges are (6.014, 0.000) and (0.000, 11.324) Å.

```
  Direction    XX          YY          ZZ          XY          YZ          ZX
  in kB     -11.28088    -6.37358    -0.85283     0.00000     0.04967     0.00000

  Direction    XX          YY          ZZ          XY          YZ          ZX
  in kB      -4.71273    -2.11110    -2.09781     0.00000     1.22751     0.00000
```

With the slab's cell of 1866.2 Å³, and the 964.0 Å³ that its atoms fill in the crystal, f = −0.01 (σ_slab V_slab − σ_crystal V_crystal)/2A in N/m. So f_xx = −0.01 × (−11.281 × 1866.2 − (−4.713) × 964.0)/(2 × 68.10) = 1.21 N/m, and likewise f_yy = 0.72 and f_xy = 0.00. Its principal values are 0.72 and 1.21 N/m. A positive value means that the face would shrink, and each is the mean of the slab's two sides.

At point 1, one step from the lowest, the slab's stress was:

```
  Direction    XX          YY          ZZ          XY          YZ          ZX
  in kB     -11.20307    -6.31207    -0.73361     0.00000     0.17618     0.00000
```

That step changes a principal value by at most 0.01 N/m.

The error bar of this face's principal stresses, in N/m, is 0.011 for the last step. It leaves out the mesh, the thickness and the held atoms.

By Tersoff and Hamann's rule, an STM's current follows the density of the states between the Fermi level and the bias, at the tip. The tip is set to follow the density that those states have on average 2.5 Å above the outermost atom, or 8 times their largest near 5 Å if that is more. From VASP's partial densities the program returned:

| States | Window on the slab's zero (eV) | Levels in it | Density followed (e/Å³) | Lowest and highest tip (Å) | Corrugation (Å) |
| --- | --- | --- | --- | --- | --- |
| filled | −0.58 to −0.07 | 37 | 2.12e−05 | 1.54 and 2.89 | at least 1.35 |

The tip is kept between −2.0 and 5 Å. An image that rests on few levels depends on the k-mesh. A crystal with a gap would have to be doped, or be a thin film on a conductor, to be imaged.

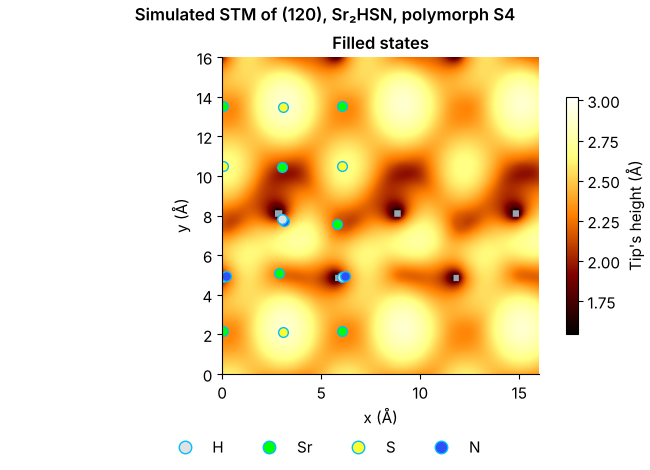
The (120) slab's upper side in a simulated constant-current STM, from its filled states within 0.5 eV of the gap. Heights are from the outermost atom, and the atoms within 1.2 Å of that are marked in the left half. In the grey areas the tip came within 1.5 Å of an atom, or within 0.15 Å of its lowest allowed height, before it reached that current, and gaps of under about 1 Å between such areas are grey too.

#### The (001) face

The slab has 40 atoms in 4 repeats of the crystal, and as cut is 22.0 Å thick between its outermost atoms, with 15.4 Å of vacuum. Its surface cell is 4.015 by 7.986 Å at 90.0°, with an area of 32.06 Å², and its k-mesh is 5×3×1. The cut breaks 2 Sr–S bonds and 1 Sr–N bond in each surface cell. Its two sides differ, so a dipole correction is applied, and the energy is the mean of the two. The 20 atoms nearest the middle are held.

The crystal itself is calculated first, in a cell with the same surface vectors and a 5×3×3 mesh, so that errors of the mesh cancel. VASP printed:

```
  FREE ENERGIE OF THE ION-ELECTRON SYSTEM (eV)
  ---------------------------------------------------
  free  energy   TOTEN  =      -133.70720431 eV

  energy  without entropy=     -133.70720431  energy(sigma->0) =     -133.70720431

 POSITION                                       TOTAL-FORCE (eV/Angst)
 -----------------------------------------------------------------------------------
      0.00000      1.47703      1.00783        -0.000000      0.000039      0.001592
      2.00729      6.50878      4.01473        -0.000000     -0.000039      0.001592
      0.00000      1.05937      1.95549         0.000000     -0.026257     -0.005419
      2.00729      6.92645      4.96240         0.000000      0.026257     -0.005419
      2.00729      2.82330      5.00599        -0.000000      0.000273     -0.000326
      0.00000      5.16251      1.99908        -0.000000     -0.000273     -0.000326
      0.00000      5.04303      4.98763         0.000000      0.015464     -0.001396
      2.00729      2.94279      1.98072         0.000000     -0.015464     -0.001396
      0.00000      0.69818      4.37751        -0.000000      0.004864      0.005549
      2.00729      7.28764      1.37060        -0.000000     -0.004864      0.005549
 -----------------------------------------------------------------------------------
    total drift:                                0.000000      0.000000      0.009556
```

Its 10 atoms have −133.7072 eV, or −13.37072 eV each, and its largest force is 0.027 eV/Å. Those leftover forces are taken off the slab's, and the work that they do is added back to its energy, so that only the face moves the atoms.

The slab's point 1:

```
       N       E                     dE             d eps       ncg     rms          rms(c)
DAV:   1     0.228877607980E+04    0.22888E+04   -0.12419E+05  2190   0.139E+03
DAV:   2    -0.346447220890E+03   -0.26352E+04   -0.25244E+04  3585   0.454E+02
DAV:   3    -0.664673607416E+03   -0.31823E+03   -0.31497E+03  2640   0.157E+02
DAV:   4    -0.688596386072E+03   -0.23923E+02   -0.23872E+02  3750   0.619E+01
DAV:   5    -0.688832598131E+03   -0.23621E+00   -0.23603E+00  2955   0.528E+00
DAV:   6    -0.688849577232E+03   -0.16979E-01   -0.16976E-01  3660   0.160E+00    0.388E+01
DAV:   7    -0.568694648801E+03    0.12015E+03   -0.15928E+01  2715   0.107E+01    0.322E+01
DAV:   8    -0.551501490120E+03    0.17193E+02   -0.11576E+01  3345   0.979E+00    0.335E+01
DAV:   9    -0.543166673282E+03    0.83348E+01   -0.75998E+00  3180   0.725E+00    0.307E+01
DAV:  10    -0.534303787127E+03    0.88629E+01   -0.14587E+01  3270   0.105E+01    0.274E+01
DAV:  11    -0.532901963643E+03    0.14018E+01   -0.10985E+01  2715   0.525E+00    0.169E+01
DAV:  12    -0.532762323742E+03    0.13964E+00   -0.14538E+00  3135   0.265E+00    0.122E+01
DAV:  13    -0.532121379751E+03    0.64094E+00   -0.56602E-01  2820   0.130E+00    0.995E+00
DAV:  14    -0.531545926363E+03    0.57545E+00   -0.37775E+00  2895   0.386E+00    0.377E+00
DAV:  15    -0.531592444322E+03   -0.46518E-01   -0.47785E-01  2850   0.163E+00    0.383E+00
DAV:  16    -0.531563971427E+03    0.28473E-01   -0.15980E-01  3015   0.671E-01    0.377E+00
DAV:  17    -0.531523357637E+03    0.40614E-01   -0.52574E-02  2775   0.486E-01    0.343E+00
DAV:  18    -0.531466041894E+03    0.57316E-01   -0.42842E-01  2745   0.147E+00    0.203E+00
DAV:  19    -0.531421585763E+03    0.44456E-01   -0.23756E-01  2715   0.740E-01    0.142E+00
DAV:  20    -0.531363516368E+03    0.58069E-01   -0.72330E-02  2910   0.538E-01    0.110E+00
DAV:  21    -0.531369714127E+03   -0.61978E-02   -0.25612E-01  2775   0.345E-01    0.995E-01
DAV:  22    -0.531343382033E+03    0.26332E-01   -0.48263E-02  2460   0.292E-01    0.647E-01
DAV:  23    -0.531324953396E+03    0.18429E-01   -0.30964E-02  2655   0.385E-01    0.475E-01
DAV:  24    -0.531313007008E+03    0.11946E-01   -0.17112E-02  2610   0.313E-01    0.486E-01
DAV:  25    -0.531309944978E+03    0.30620E-02   -0.78787E-02  2670   0.234E-01    0.856E-01
DAV:  26    -0.531301510238E+03    0.84347E-02   -0.10890E-02  2505   0.175E-01    0.573E-01
DAV:  27    -0.531293258459E+03    0.82518E-02   -0.31045E-02  2835   0.258E-01    0.364E-01
DAV:  28    -0.531293330091E+03   -0.71632E-04   -0.82619E-03  2400   0.216E-01    0.418E-01
DAV:  29    -0.531287562764E+03    0.57673E-02   -0.22793E-03  2355   0.122E-01    0.364E-01
DAV:  30    -0.531280610310E+03    0.69525E-02   -0.13935E-02  2655   0.162E-01    0.231E-01
DAV:  31    -0.531277984128E+03    0.26262E-02   -0.20382E-03  2430   0.106E-01    0.351E-01
DAV:  32    -0.531276251802E+03    0.17323E-02   -0.12206E-02  2400   0.151E-01    0.340E-01
DAV:  33    -0.531274037886E+03    0.22139E-02   -0.81088E-03  2340   0.151E-01    0.323E-01
DAV:  34    -0.531270726655E+03    0.33112E-02   -0.21458E-03  2325   0.960E-02    0.339E-01
DAV:  35    -0.531272102897E+03   -0.13762E-02   -0.11595E-03  2220   0.646E-02    0.336E-01
DAV:  36    -0.531268704237E+03    0.33987E-02   -0.48019E-03  2340   0.135E-01    0.135E-01
DAV:  37    -0.531268833985E+03   -0.12975E-03   -0.36833E-03  2790   0.884E-02    0.228E-01
DAV:  38    -0.531267777768E+03    0.10562E-02   -0.36043E-04  2385   0.422E-02    0.155E-01
DAV:  39    -0.531268596675E+03   -0.81891E-03   -0.12330E-03  2445   0.671E-02    0.269E-01
DAV:  40    -0.531267617258E+03    0.97942E-03   -0.96260E-04  2475   0.694E-02    0.184E-01
DAV:  41    -0.531268594670E+03   -0.97741E-03   -0.91926E-04  2325   0.779E-02    0.162E-01
DAV:  42    -0.531268546758E+03    0.47912E-04   -0.26579E-04  2310   0.388E-02    0.157E-01
DAV:  43    -0.531269605629E+03   -0.10589E-02   -0.50487E-04  2355   0.368E-02    0.151E-01
DAV:  44    -0.531269855910E+03   -0.25028E-03   -0.86926E-05  2475   0.242E-02    0.113E-01
DAV:  45    -0.531270013575E+03   -0.15766E-03   -0.21388E-04  2250   0.309E-02    0.116E-01
DAV:  46    -0.531270356612E+03   -0.34304E-03   -0.12696E-04  2280   0.268E-02    0.856E-02
DAV:  47    -0.531270936163E+03   -0.57955E-03   -0.82203E-05  2295   0.195E-02    0.782E-02
DAV:  48    -0.531270949912E+03   -0.13748E-04   -0.20537E-05  1920   0.150E-02    0.466E-02
DAV:  49    -0.531271197919E+03   -0.24801E-03   -0.41265E-05  2055   0.186E-02    0.380E-02
DAV:  50    -0.531271304717E+03   -0.10680E-03   -0.27467E-05  2085   0.152E-02    0.306E-02
DAV:  51    -0.531271312146E+03   -0.74288E-05   -0.33834E-06  1950   0.858E-03
   1 F= -.53127131E+03 E0= -.53126812E+03  d E =-.637872E-02

  FREE ENERGIE OF THE ION-ELECTRON SYSTEM (eV)
  ---------------------------------------------------
  free  energy   TOTEN  =      -531.27131215 eV

  energy  without entropy=     -531.26493343  energy(sigma->0) =     -531.26812279

 dipolmoment           0.000000      0.000000      0.350160 electrons x Angstroem

 POSITION                                       TOTAL-FORCE (eV/Angst)
 -----------------------------------------------------------------------------------
      0.00000      1.04862      7.71970         0.000000      0.003258      0.051189
      2.00729      6.15649     10.84855         0.000000     -0.060886     -0.047942
      0.00000      1.47703     13.71382         0.000000      0.112614     -0.013698
      2.00729      6.50878     16.72073         0.000000     -0.076072     -0.102743
      0.00000      1.47703     19.72764        -0.000000      0.071835     -0.098251
      2.00729      6.50878     22.73455         0.000000     -0.125813     -0.100811
      0.00000      1.50979     25.70596         0.000000      0.041851     -0.043511
      2.00729      6.19047     28.46419         0.000000     -0.105407     -0.055151
      0.00000      1.00834      8.75793         0.000000     -0.020271      0.178175
      2.00729      6.96899     11.48081        -0.000000      0.106746      0.115332
      0.00000      1.05937     14.66148         0.000000     -0.175147     -0.597809
      2.00729      6.92645     17.66839         0.000000      0.101655     -0.538615
      0.00000      1.05937     20.67530        -0.000000     -0.080145     -0.532733
      2.00729      6.92645     23.68221         0.000000      0.216068     -0.079491
      0.00000      1.05360     26.63271        -0.000000     -0.034811      0.228790
      2.00729      6.96254     29.14876        -0.000000      0.056681      0.104413
      0.00000      5.04066      8.68016         0.000000      0.010781      0.198316
      2.00729      2.85119     11.69210        -0.000000     -0.005047      0.032802
      0.00000      5.16251     14.70508         0.000000      0.078482     -0.507942
      2.00729      2.82330     17.71198        -0.000000      0.003672     -0.610194
      0.00000      5.16251     20.71889         0.000000     -0.024769     -0.635744
      2.00729      2.82330     23.72580        -0.000000     -0.002993     -0.496737
      0.00000      5.08277     26.60015         0.000000     -0.027358      0.173542
      2.00729      2.94244     29.64996         0.000000      0.009899      0.050709
      2.00729      7.15985      8.61689         0.000000      0.080092     -0.257870
      2.00729      2.91865      8.73921         0.000000     -0.129648     -0.220684
      0.00000      0.74061     11.18021        -0.000000      0.019121     -0.091082
      0.00000      5.01426     11.71041        -0.000000      0.021554      0.010878
      2.00729      7.28764     14.07659         0.000000     -0.064546      0.427746
      2.00729      2.94279     14.68672         0.000000     -0.007001      0.535577
      0.00000      0.69818     17.08350         0.000000     -0.003574      0.651728
      0.00000      5.04303     17.69362        -0.000000      0.029646      0.627718
      2.00729      7.28764     20.09041         0.000000      0.001934      0.648840
      2.00729      2.94279     20.70053        -0.000000     -0.027952      0.601887
      0.00000      0.69818     23.09732         0.000000     -0.143352      0.662407
      0.00000      5.04303     23.70744        -0.000000      0.143955      0.260114
      2.00729      7.28848     26.26193        -0.000000     -0.100057     -0.273076
      2.00729      2.90678     26.72809        -0.000000      0.017133     -0.235235
      0.00000      0.73041     29.13310         0.000000      0.082451     -0.012857
      0.00000      5.11296     29.54933         0.000000      0.005423     -0.007988
 -----------------------------------------------------------------------------------
    total drift:                                0.000000     -0.000893     -0.005191
```

The slab's point 2, which is its lowest:

```
       N       E                     dE             d eps       ncg     rms          rms(c)
DAV:   1    -0.531023146255E+03   -0.53102E+03   -0.74385E+01  2280   0.179E+01    0.178E+00
DAV:   2    -0.531379846713E+03   -0.35670E+00   -0.23607E+00  2610   0.380E+00    0.118E+00
DAV:   3    -0.531338479364E+03    0.41367E-01   -0.37471E-01  2910   0.112E+00    0.689E-01
DAV:   4    -0.531327913791E+03    0.10566E-01   -0.37308E-02  2355   0.323E-01    0.638E-01
DAV:   5    -0.531333346015E+03   -0.54322E-02   -0.13868E-01  2565   0.246E-01    0.564E-01
DAV:   6    -0.531327138677E+03    0.62073E-02   -0.62832E-03  2340   0.155E-01    0.419E-01
DAV:   7    -0.531328089124E+03   -0.95045E-03   -0.53078E-02  2610   0.242E-01    0.470E-01
DAV:   8    -0.531326868078E+03    0.12210E-02   -0.19458E-02  2325   0.170E-01    0.158E-01
DAV:   9    -0.531326326547E+03    0.54153E-03   -0.12224E-02  2250   0.113E-01    0.325E-01
DAV:  10    -0.531330626171E+03   -0.42996E-02   -0.10765E-01  2415   0.182E-01    0.273E-01
DAV:  11    -0.531326235460E+03    0.43907E-02   -0.19539E-03  2250   0.106E-01    0.227E-01
DAV:  12    -0.531325383557E+03    0.85190E-03   -0.21081E-02  3015   0.825E-02    0.186E-01
DAV:  13    -0.531326325354E+03   -0.94180E-03   -0.13600E-02  2295   0.992E-02    0.135E-01
DAV:  14    -0.531325237053E+03    0.10883E-02   -0.64988E-04  2250   0.545E-02    0.677E-02
DAV:  15    -0.531325288997E+03   -0.51945E-04   -0.58567E-04  2130   0.198E-02    0.233E-02
DAV:  16    -0.531325480372E+03   -0.19137E-03   -0.87405E-05  2160   0.254E-02    0.208E-02
DAV:  17    -0.531325519308E+03   -0.38936E-04   -0.15847E-05  2025   0.135E-02    0.279E-02
DAV:  18    -0.531325451812E+03    0.67497E-04   -0.20526E-05  1935   0.125E-02    0.192E-02
DAV:  19    -0.531325573322E+03   -0.12151E-03   -0.23095E-05  1785   0.117E-02    0.400E-02
DAV:  20    -0.531325612504E+03   -0.39182E-04   -0.10139E-05  1875   0.104E-02    0.264E-02
DAV:  21    -0.531325566442E+03    0.46062E-04   -0.30994E-06  1740   0.674E-03    0.113E-02
DAV:  22    -0.531325527662E+03    0.38780E-04   -0.59901E-06  1800   0.717E-03    0.694E-03
DAV:  23    -0.531325527479E+03    0.18329E-06   -0.21253E-06  1815   0.485E-03
   1 F= -.53132553E+03 E0= -.53132304E+03  d E =-.497054E-02

  FREE ENERGIE OF THE ION-ELECTRON SYSTEM (eV)
  ---------------------------------------------------
  free  energy   TOTEN  =      -531.32552748 eV

  energy  without entropy=     -531.32055694  energy(sigma->0) =     -531.32304221

 dipolmoment           0.000000      0.000000      0.315034 electrons x Angstroem

 POSITION                                       TOTAL-FORCE (eV/Angst)
 -----------------------------------------------------------------------------------
      0.00000      1.07472      7.70725        -0.000000     -0.010651      0.013528
      2.00729      6.20759     10.82217        -0.000000      0.049720     -0.021388
      0.00000      1.47703     13.71382        -0.000000      0.093315     -0.023354
      2.00729      6.50878     16.72073        -0.000000     -0.068497     -0.094277
      0.00000      1.47703     19.72764        -0.000000      0.065973     -0.091146
      2.00729      6.50878     22.73455        -0.000000     -0.110037     -0.089937
      0.00000      1.50285     25.71850        -0.000000     -0.007012      0.016115
      2.00729      6.18530     28.47478        -0.000000      0.003657     -0.007693
      0.00000      1.00672      8.74426        -0.000000     -0.014534      0.100920
      2.00729      6.97480     11.51306         0.000000     -0.040300      0.051536
      0.00000      1.05937     14.66148         0.000000     -0.146468     -0.541293
      2.00729      6.92645     17.66839         0.000000      0.092923     -0.502472
      0.00000      1.05937     20.67530        -0.000000     -0.076300     -0.499514
      2.00729      6.92645     23.68221        -0.000000      0.174084     -0.115587
      0.00000      1.04583     26.64774        -0.000000     -0.025392      0.036248
      2.00729      6.94716     29.17587         0.000000     -0.004246      0.037669
      0.00000      5.05326      8.71407        -0.000000      0.001500      0.087568
      2.00729      2.84968     11.67921         0.000000      0.012506      0.042168
      0.00000      5.16251     14.70508        -0.000000      0.061159     -0.443585
      2.00729      2.82330     17.71198         0.000000      0.005050     -0.572345
      0.00000      5.16251     20.71889         0.000000     -0.022818     -0.591762
      2.00729      2.82330     23.72580         0.000000     -0.002359     -0.521257
      0.00000      5.07272     26.62018         0.000000      0.003491      0.047298
      2.00729      2.94066     29.64888         0.000000      0.000581      0.024175
      2.00729      7.16907      8.50700         0.000000      0.046669     -0.123322
      2.00729      2.91032      8.70489        -0.000000     -0.043309     -0.103018
      0.00000      0.73474     11.16128        -0.000000     -0.008943     -0.059788
      0.00000      5.02370     11.71883        -0.000000      0.023235     -0.034000
      2.00729      7.28764     14.07659         0.000000     -0.027500      0.399804
      2.00729      2.94279     14.68672        -0.000000     -0.026237      0.477806
      0.00000      0.69818     17.08350        -0.000000     -0.003777      0.604046
      0.00000      5.04303     17.69362        -0.000000      0.029812      0.588048
      2.00729      7.28764     20.09041        -0.000000      0.001825      0.603935
      2.00729      2.94279     20.70053         0.000000     -0.027984      0.562045
      0.00000      0.69818     23.09732        -0.000000     -0.126778      0.623451
      0.00000      5.04303     23.70744         0.000000      0.118191      0.266677
      2.00729      7.26453     26.22848         0.000000      0.011750     -0.050024
      2.00729      2.89982     26.70359        -0.000000     -0.021894     -0.032878
      0.00000      0.73576     29.13653        -0.000000      0.027228     -0.038683
      0.00000      5.10956     29.56759        -0.000000     -0.007632     -0.025713
 -----------------------------------------------------------------------------------
    total drift:                                0.000000      0.001012      0.020196
```

The whole job in r²SCAN+rVV10, with the crystal's run, took 76 minutes on a machine with 60 CPU cores. For each point the relaxation's driver returned the following. Its force is the largest on a free atom, after the crystal's are taken off.

| Point | Energy (eV) | Work added back (eV) | Largest force (eV/Å) | Surface energy (J/m²) | Expected further fall (J/m²) | Electronic cycles |
| --- | --- | --- | --- | --- | --- | --- |
| 1 | −531.2681 | 0.0106 | 0.294 | 0.8924 | 0.0086 | 51 |
| 2 | −531.3230 | 0.0110 | 0.133 | 0.8788 | 0.0032 | 23 |

At the lowest point, γ = (E_slab + W − N e_crystal)/2A = (−531.3230 + (0.0110) − 40 × (−13.37072))/(2 × 32.06) = 0.05485 eV/Å², or 0.879 J/m². PET-MAD gave 0.769. The largest force on a held atom is 0.64 eV/Å. The relaxation ends here, since a further step is expected to gain under 0.004 J/m².

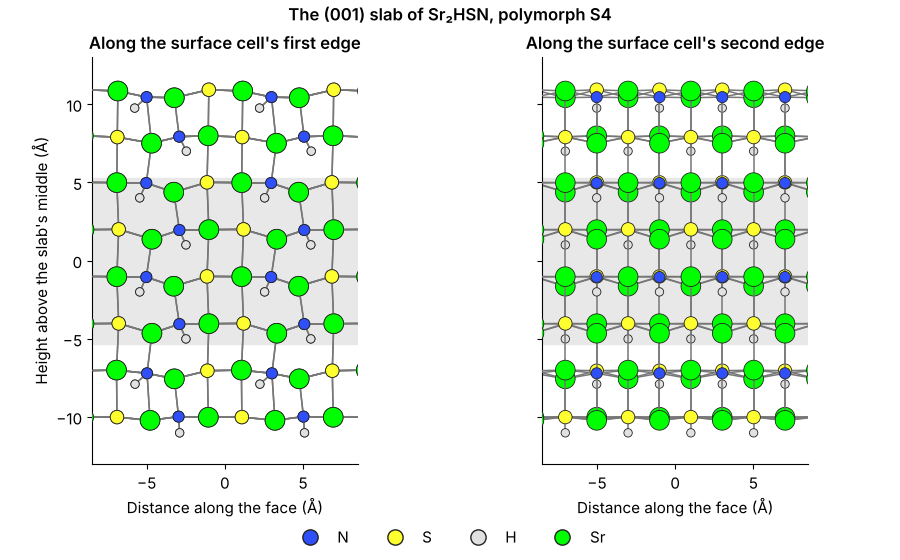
The (001) slab at its lowest point in DFT, seen edge on from two directions, with vacuum above and below. The grey band spans the atoms that were held where the crystal has them.

The crystal has a gap of 2.88 eV, but this slab has none. The vacuum levels of its two sides differ by 1.77 eV, so it is polar, and charge can cross it by an amount that depends on the thickness. PET-MAD has no long-range field and can't test that, so this γ is rough and has no error bar.

To test the mesh, the first point is run again on 6×4×1, with the crystal on 6×4×4. The crystal's energy and then the slab's:

```
  FREE ENERGIE OF THE ION-ELECTRON SYSTEM (eV)
  ---------------------------------------------------
  free  energy   TOTEN  =      -133.71110286 eV

  energy  without entropy=     -133.71110286  energy(sigma->0) =     -133.71110286

  FREE ENERGIE OF THE ION-ELECTRON SYSTEM (eV)
  ---------------------------------------------------
  free  energy   TOTEN  =      -531.27329164 eV

  energy  without entropy=     -531.27092768  energy(sigma->0) =     -531.27210966
```

With 0.0118 eV of work added back, they give 0.8956 J/m² against 0.8924, a change of +0.0032.

Once relaxed it has S, Sr and N outermost on top and H below. The atom that moved most is N 16, by 0.52 Å. The atoms are numbered in the order of VASP's output. In the table x and y lie in the face and z is the height above the slab's middle, all in Å. The move is from the atom's place in the crystal, and a positive outward move is away from the middle. Neighbours are counted out to the bonds' cutoffs.

| Atom | x | y | z | Move | Outward | Neighbours in the crystal, as cut and relaxed |
| --- | --- | --- | --- | --- | --- | --- |
| H 1 | 0.000 | 1.075 | −11.013 | 0.402 | −0.007 | 1, 1, 1 |
| H 2 | 2.007 | 6.208 | −7.898 | 0.322 | −0.115 | 1, 1, 1 |
| H 3 | 0.000 | 1.477 | −5.006 | held |  | 1, 1, 1 |
| H 4 | 2.007 | 6.509 | −1.999 | held |  | 1, 1, 1 |
| H 5 | 0.000 | 1.477 | 1.008 | held |  | 1, 1, 1 |
| H 6 | 2.007 | 6.509 | 4.015 | held |  | 1, 1, 1 |
| H 7 | 0.000 | 1.503 | 6.999 | 0.035 | −0.023 | 1, 1, 1 |
| H 8 | 2.007 | 6.185 | 9.755 | 0.424 | −0.274 | 1, 1, 1 |
| N 9 | 0.000 | 1.007 | −9.976 | 0.110 | −0.097 | 6, 6, 6 |
| N 10 | 2.007 | 6.975 | −7.207 | 0.150 | +0.142 | 6, 6, 7 |
| N 11 | 0.000 | 1.059 | −4.058 | held |  | 6, 6, 6 |
| N 12 | 2.007 | 6.926 | −1.051 | held |  | 6, 6, 6 |
| N 13 | 0.000 | 1.059 | 1.955 | held |  | 6, 6, 6 |
| N 14 | 2.007 | 6.926 | 4.962 | held |  | 6, 6, 6 |
| N 15 | 0.000 | 1.046 | 7.928 | 0.044 | −0.041 | 6, 6, 6 |
| N 16 | 2.007 | 6.947 | 10.456 | 0.521 | −0.520 | 6, 5, 6 |
| S 17 | 0.000 | 5.053 | −10.006 | 0.112 | −0.023 | 6, 5, 5 |
| S 18 | 2.007 | 2.850 | −7.041 | 0.032 | +0.019 | 6, 6, 6 |
| S 19 | 0.000 | 5.163 | −4.015 | held |  | 6, 6, 6 |
| S 20 | 2.007 | 2.823 | −1.008 | held |  | 6, 6, 6 |
| S 21 | 0.000 | 5.163 | 1.999 | held |  | 6, 6, 6 |
| S 22 | 2.007 | 2.823 | 5.006 | held |  | 6, 6, 6 |
| S 23 | 0.000 | 5.073 | 7.900 | 0.144 | −0.113 | 6, 6, 6 |
| S 24 | 2.007 | 2.941 | 10.929 | 0.148 | −0.091 | 6, 5, 5 |
| Sr 25 | 2.007 | 7.169 | −10.213 | 0.460 | −0.444 | 5, 4, 5 |
| Sr 26 | 2.007 | 2.910 | −10.015 | 0.046 | −0.032 | 6, 5, 5 |
| Sr 27 | 0.000 | 0.735 | −7.559 | 0.099 | −0.092 | 5, 5, 5 |
| Sr 28 | 0.000 | 5.024 | −7.001 | 0.044 | −0.039 | 6, 6, 6 |
| Sr 29 | 2.007 | 7.288 | −4.643 | held |  | 5, 5, 5 |
| Sr 30 | 2.007 | 2.943 | −4.033 | held |  | 6, 6, 6 |
| Sr 31 | 0.000 | 0.698 | −1.636 | held |  | 5, 5, 5 |
| Sr 32 | 0.000 | 5.043 | −1.026 | held |  | 6, 6, 6 |
| Sr 33 | 2.007 | 7.288 | 1.371 | held |  | 5, 5, 5 |
| Sr 34 | 2.007 | 2.943 | 1.981 | held |  | 6, 6, 6 |
| Sr 35 | 0.000 | 0.698 | 4.378 | held |  | 5, 5, 5 |
| Sr 36 | 0.000 | 5.043 | 4.988 | held |  | 6, 6, 6 |
| Sr 37 | 2.007 | 7.265 | 7.509 | 0.126 | +0.124 | 5, 5, 6 |
| Sr 38 | 2.007 | 2.900 | 7.984 | 0.044 | −0.011 | 6, 6, 6 |
| Sr 39 | 0.000 | 0.736 | 10.417 | 0.045 | +0.025 | 5, 5, 5 |
| Sr 40 | 0.000 | 5.110 | 10.848 | 0.167 | −0.154 | 6, 5, 5 |

These are the cut slab's bonds that have an atom within 2 Å of the outermost ones, with the same pairs of atoms after relaxing.

| Bond | Count | Mean and range as cut (Å) | Relaxed (Å) |
| --- | --- | --- | --- |
| H–N | 2 | 1.036 (1.04) | 1.037 (1.04) |
| Sr–N | 10 | 2.683 (2.45 to 2.75) | 2.678 (2.43 to 2.77) |
| Sr–S | 12 | 2.997 (2.99 to 3.03) | 2.963 (2.92 to 3.03) |

No surface stress is taken from this slab, since a held atom is under more than 0.5 eV/Å or has lost a neighbour.

### What the slabs give

| Face | DFT (J/m²) | PET-MAD (J/m²) | Ratio | 2γ in DFT (meV/Å²) |
| --- | --- | --- | --- | --- |
| (120) | 0.529 | 0.531 | 1.00 | 66.0 |
| (001) | 0.879 | 0.769 | 1.14 | 109.7 |

The errors of (120) in J/m² are 0.000 for further relaxation, 0.003 for the thickness and 0.003 for the mesh, which combine as √(0.000² + 0.003² + 0.003²) = 0.004 (rounded up to 0.01). The mesh's was found on (001), and is taken for every face. The error bars cover further relaxation, the thickness and the mesh. They don't cover the functional's own error.

The least work that parts the crystal along (120) is that of making two faces, 2γ = 1.058 J/m². A real crack takes more.

### Result

Of the 2 faces calculated in r²SCAN+rVV10, the lowest is (120) at 0.53 ± 0.01 J/m², with H outermost. Its cut breaks 4 Sr–S bonds and 4 Sr–N bonds in each surface cell. Making two such faces takes 2γ = 1.06 J/m², or 66 meV/Å². Next comes (001) at roughly 0.88 J/m². PET-MAD gives 0.53 and 0.77 for these. The error bars cover further relaxation, the thickness and the mesh. They don't cover the functional's own error. In PET-MAD the 10 faces run from 0.53 to 1.32 J/m².

By PET-MAD's energies the equilibrium crystal has the most area on (120) (74% of its area) and (001) (26%), with a mean of 0.59 J/m².

### Limits

The faces are clean, in vacuum and at 0 K, and have the crystal's own composition. A rearrangement that one shake missed, a reconstruction in a larger cell, another termination or adsorbed molecules could lower them. The two sides of (001) differ, so its energy is their mean. The (001) slab is polar and has lost the crystal's gap, so its γ may change with the thickness, and a real face would probably reconstruct or take up ions.

## Dopants in polymorph S4 of Sr₂HSN

### The set-up

A dopant is useful if it takes a site as an ion of another charge, and leaves its spare electron or hole in a band. For each of the crystal's ions, the ion of one charge more or less that is nearest to it in tabulated radius, from a list of common dopants, was tried where one was near enough.

The supercell of 60 atoms, the settings of VASP's r²SCAN+rVV10, the formation energy and the crystal's chemical potentials are those of the native point defects. There the perfect cell's energy was −688.7087 eV, and HSE06's band edges gave E_v = 1.332 eV and a gap of 3.53 eV.

### The dopants' chemical potentials

Each dopant is as rich as it can be without forming its pure element, or one of a few of its binaries with the crystal's elements. Unlike the crystal's own competing phases, these keep their calculated energies. Its other compounds weren't calculated, and any that form first would raise its formation energy, so these values favour dissolving it. The transition levels don't depend on that. A substitute was tried ionised and neutral, and with one more carrier if the neutral one kept its first, since two carriers together can be cheaper than one.

VASP's last line for each pure dopant is this, with the cell that it's for.

```
Ag1     1 F= -.21035940E+02 E0= -.21035164E+02  d E =-.155172E-02
Cl4     1 F= -.23804712E+02 E0= -.23804712E+02  d E =-.734658E-20
O2      1 F= -.11352063E+02 E0= -.11352063E+02  d E =-.307837E-23  mag=     2.0000
La2     1 F= -.59036755E+02 E0= -.59027918E+02  d E =-.176738E-01
P4      1 F= -.35576741E+02 E0= -.35576741E+02  d E =-.107601E-21
```

So for each atom they have −21.0352 eV for Ag, −5.9512 eV for Cl, −5.6760 eV for O, −29.5140 eV for La and −8.8942 eV for P.

For the binaries it printed these.

```
Ag8S4       1 F= -.20103182E+03 E0= -.20103182E+03  d E =-.486119E-23
Sr1Cl2      1 F= -.35032781E+02 E0= -.35032781E+02  d E =-.103990E-16
H2Cl2       1 F= -.20827232E+02 E0= -.20827232E+02  d E =-.866509E-23
Sr1O1       1 F= -.26671684E+02 E0= -.26671684E+02  d E =-.159330E-17
Sr1O2       1 F= -.32811781E+02 E0= -.32811781E+02  d E =-.103857E-11
H8O4        1 F= -.62948290E+02 E0= -.62948290E+02  d E =-.252771E-42
La8S12      1 F= -.38151751E+03 E0= -.38151751E+03  d E =-.224569E-17
La6S8       1 F= -.27526280E+03 E0= -.27523186E+03  d E =-.618779E-01
La4S8       1 F= -.20729147E+03 E0= -.20729147E+03  d E =-.298035E-23
La1N1       1 F= -.41726149E+02 E0= -.41726149E+02  d E =-.140225E-11
Sr6P6       1 F= -.15733667E+03 E0= -.15733667E+03  d E =-.209404E-14
Sr6P8       1 F= -.17625675E+03 E0= -.17625675E+03  d E =-.744633E-47
H6P2        1 F= -.38446483E+02 E0= -.38446483E+02  d E =-.296142E-55
```

A binary D_m X_n with a formation energy ΔH from the pure elements allows at most Δμ(D) = (ΔH − n Δμ(X))/m.

| Binary | ΔH (eV for its formula) | Most Δμ of the dopant, N-rich (eV) | Most Δμ of the dopant, N-poor (eV) |
|---|---|---|---|
| Ag₂S | −0.31 | 1.38 | 1.99 |
| SrCl₂ | −8.30 | −3.22 | −3.84 |
| HCl | −1.05 | −0.41 | −0.35 |
| SrO | −6.16 | −4.31 | −5.54 |
| SrO₂ | −6.63 | −2.39 | −3.00 |
| H₂O | −3.24 | −1.95 | −1.84 |
| La₂S₃ | −12.72 | −1.75 | 0.09 |
| La₃S₄ | −17.56 | −1.76 | −0.12 |
| LaS₂ | −6.55 | −0.41 | 2.05 |
| LaN | −3.29 | −3.17 | −2.00 |
| SrP | −2.50 | −0.65 | −1.88 |
| Sr₃P₄ | −8.05 | −0.63 | −1.55 |
| PH₃ | −0.10 | 1.84 | 2.01 |

The lowest limit counts, and the pure element's is 0.

| Dopant | Δμ, N-rich (eV) | Δμ, N-poor (eV) |
|---|---|---|
| Ag | 0.00, by Ag | 0.00, by Ag |
| Cl | −3.22, by SrCl₂ | −3.84, by SrCl₂ |
| O | −4.31, by SrO | −5.54, by SrO |
| La | −3.17, by LaN | −2.00, by LaN |
| P | −0.65, by SrP | −1.88, by SrP |

### Choosing each dopant's site

Each was first relaxed on every distinct site, neutral, in the potential PET-MAD, which returned these energies in eV. A star marks a relaxation that hadn't ended. An element's distinct sites are numbered, and so are the voids between the atoms, the widest first.

| Dopant | Sites |
|---|---|
| Ag-on-Sr substitute | Sr1 −332.417; Sr2 −332.223 |
| Cl-on-S substitute | S1 −332.480 |
| O-on-N substitute | N1 −334.108 |
| La-on-Sr substitute | Sr1 −338.797; Sr2 −339.033 |
| P-on-S substitute | S1 −333.488 |

Together these 7 relaxations took 39 s of wall time on 60 CPU cores.

### The dopants, one by one

Each cell's orbitals, correction and error bar are found as for the native defects.

#### The Ag-on-Sr substitute, on site Sr1

##### Charge +1, with two parallel spins

VASP printed this energy after each step of the relaxation, in eV, and then these last iterations.

```
   1 F= -.69118041E+03 E0= -.69117950E+03  d E =-.182591E-02  mag=     2.0000
   1 F= -.69124766E+03 E0= -.69124766E+03  d E =-.691248E+03  mag=     2.0000
   2 F= -.69123526E+03 E0= -.69123526E+03  d E =-.691235E+03  mag=     2.0000
   3 F= -.69129982E+03 E0= -.69129982E+03  d E =-.691300E+03  mag=     2.0000
   4 F= -.69130477E+03 E0= -.69130477E+03  d E =-.691305E+03  mag=     2.0000
   5 F= -.69130697E+03 E0= -.69130697E+03  d E =-.691307E+03  mag=     2.0000
   6 F= -.69130845E+03 E0= -.69130845E+03  d E =-.691308E+03  mag=     2.0000
   1 F= -.69130874E+03 E0= -.69130874E+03  d E =-.262638E-16  mag=     2.0000

       N       E                     dE             d eps       ncg     rms          rms(c)
DAV:   1    -0.691399858804E+03   -0.69140E+03   -0.23545E+00   944   0.364E+00    0.247E+00
DAV:   2    -0.691325393606E+03    0.74465E-01   -0.20912E-01   872   0.119E+00    0.100E+00
DAV:   3    -0.691308362068E+03    0.17032E-01   -0.77961E-02   888   0.769E-01    0.433E-01
DAV:   4    -0.691308449696E+03   -0.87628E-04   -0.16203E-02   984   0.305E-01    0.251E-01
DAV:   5    -0.691308706507E+03   -0.25681E-03   -0.29874E-03  1160   0.972E-02    0.182E-01
DAV:   6    -0.691308740963E+03   -0.34456E-04   -0.23456E-04   576   0.381E-02
   1 F= -.69130874E+03 E0= -.69130874E+03  d E =-.262638E-16  mag=     2.0000

  free  energy   TOTEN  =      -691.30874096 eV
  energy  without entropy=     -691.30874096  energy(sigma->0) =     -691.30874096
```

It has 2 holes more than the nominal charges would give. It started from the neutral state's atoms. In 8 steps F fell by 0.13 eV, E0 ended at −691.3087 eV, and the largest force ended at 0.023 eV/Å. The cell's moment was held at 2.00 μB. The relaxation and the second sampling of k took 19 min of wall time on 16 CPU cores.

Its atoms are H 1 to 12, N 13 to 24, S 25 to 36, Sr 37 to 59 and Ag 60. These are the relaxed atoms nearest to the defect, and any others that moved far or hold much spin, with the moments that VASP found in their spheres.

| Atom | From the defect (Å) | Offset x, y, z (Å) | Moved (Å) | Moment (μB) |
|---|---|---|---|---|
| Ag60 (the defect's) | 0.00 | 0.00 0.00 0.00 | 0.91 | 0.06 |
| S31 | 2.54 | 2.01 −1.48 0.49 | 0.03 | 0.02 |
| S35 | 2.55 | −2.03 −1.47 0.50 | 0.01 | 0.03 |
| S34 | 2.56 | −0.03 0.88 −2.40 | 0.09 | 0.04 |
| H12 | 2.83 | −1.65 1.93 1.24 | 0.54 | 0.00 |
| H8 | 2.83 | 1.63 1.94 1.27 | 0.51 | 0.00 |
| H11 | 3.20 | −0.02 −2.81 −1.52 | 0.02 | 0.00 |
| N20 | 3.44 | 2.07 2.67 0.67 | 0.14 | 0.49 |
| N24 | 3.46 | −2.10 2.67 0.66 | 0.14 | 0.51 |
| Sr46 | 3.47 | 1.99 −1.35 −2.50 | 0.02 | 0.00 |
| Sr54 | 3.48 | −2.04 −1.35 −2.48 | 0.02 | 0.00 |
| S36 | 3.61 | −0.01 0.92 3.49 | 0.06 | 0.00 |
| Sr58 | 3.77 | −0.01 −3.59 1.13 | 0.01 | 0.00 |
| N21 | 4.07 | −0.03 −3.23 −2.47 | 0.02 | 0.01 |

VASP's levels round the last filled one were these, in eV.

```
 spin component 1
 k-point     1 :       0.2300    0.2700    0.2920
  band No.  band energies     occupation
    188       1.5332      1.00000
    189       1.5683      1.00000
    190       1.5883      1.00000
    191       1.6555      1.00000
    192       1.6792      1.00000
    193       1.6813      1.00000
    194       4.9838      0.00000
    195       5.0325      0.00000
    196       5.2163      0.00000
    197       5.4518      0.00000
    198       5.6300      0.00000
    199       5.7516      0.00000
 spin component 2
 k-point     1 :       0.2300    0.2700    0.2920
  band No.  band energies     occupation
    186       1.5530      1.00000
    187       1.5810      1.00000
    188       1.6043      1.00000
    189       1.6650      1.00000
    190       1.6925      1.00000
    191       1.7028      1.00000
    192       2.0022      0.00000
    193       2.2136      0.00000
    194       4.9919      0.00000
    195       5.0534      0.00000
    196       5.3224      0.00000
    197       5.4680      0.00000
```

The mean potential at the atoms differs from the perfect cell's so that +0.049 eV is added to each, and the perfect cell's highest filled level, 1.618 eV, is taken away. The shares are from VASP's projections on the atoms.

| Spin | Band | Level (eV) | Filling | Atoms spanned | Largest shares |
|---|---|---|---|---|---|
| up | 192 | 0.11 | 1.00 | 18 | N13 11%, N17 11%, Ag60 7% |
| up | 193 | 0.11 | 1.00 | 16.8 | N13 14%, N15 11%, N21 10% |
| up | 194 | 3.42 | 0.00 | 28 | Sr45 5%, Sr49 5%, Sr41 5% |
| down | 190 | 0.12 | 1.00 | 19.7 | N13 10%, N15 10%, N21 9% |
| down | 191 | 0.13 | 1.00 | 15.3 | N13 14%, N17 13%, N19 8% |
| down | 192 | 0.43 | 0.00 | 5.7 | N20 29%, N24 28%, S34 7% |
| down | 193 | 0.65 | 0.00 | 4.4 | N24 35%, N20 31%, Ag60 7% |

VASP's potentials at the atoms were these, in eV.

```
       1 -38.0499       2 -38.0650       3 -37.9928       4 -38.0568       5 -38.0190
       6 -38.1289       7 -38.0813       8 -38.6492       9 -38.0471      10 -38.1255
      11 -38.0676      12 -38.6996      13 -67.0319      14 -67.0602      15 -67.0402
      16 -67.0570      17 -67.0901      18 -67.1266      19 -67.0834      20 -68.5539
      21 -67.0632      22 -67.1244      23 -67.0432      24 -68.6131      25 -90.4851
      26 -90.4269      27 -90.4255      28 -90.4258      29 -90.4635      30 -90.4283
      31 -90.7552      32 -90.4309      33 -90.4503      34 -90.8795      35 -90.7902
      36 -90.1861      37 -42.0169      38 -41.8965      39 -41.9619      40 -41.7286
      41 -41.9424      42 -41.9259      43 -41.7618      44 -41.7409      45 -42.0015
      46 -41.9156      47 -42.0324      48 -41.7921      49 -42.0047      50 -41.9142
      51 -41.7769      52 -42.1378      53 -42.0230      54 -41.9195      55 -41.9456
      56 -41.7918      57 -41.8937      58 -41.8062      59 -42.1449      60 -80.8063
```

The point-charge model gives +0.169 eV for the images. Beyond 5.39 Å the 31 far atoms' potentials differ from the model's by +0.007 V, with a scatter of 0.053 V. So E_corr = 0.169 − (+1)(0.007) = +0.162 eV.

E_defect − E_perfect = −691.3087 − (−688.7087) = −2.600 eV.

With the second sampling of k the same atoms gave this.

```
   1 F= -.69138425E+03 E0= -.69138425E+03  d E =-.106104E-09  mag=     2.0000
```

There the difference is −691.3842 − (−688.9046) = −2.480 eV. The error bar is √(0.120² + 0.053² + 0.001²), which is rounded to 0.13 eV.

Against the pure elements, with E_F = 0, E_f = −2.600 + (0.162) + (−14.833) − (−21.035) + (+1)(1.332) = 5.10 ± 0.13 eV. It becomes 5.10 + (−1.85) − (0.00) = 3.25 eV when N-rich and 5.10 + (−0.62) − (0.00) = 4.48 eV when N-poor.

##### Charge +1, another start

VASP printed this energy after each step of the relaxation, in eV, and then these last iterations.

```
   1 F= -.69099578E+03 E0= -.69099153E+03  d E =-.850123E-02
   1 F= -.69102234E+03 E0= -.69101966E+03  d E =-.691022E+03
   2 F= -.69102415E+03 E0= -.69102199E+03  d E =-.691024E+03
   3 F= -.69103052E+03 E0= -.69102824E+03  d E =-.691031E+03
   4 F= -.69103130E+03 E0= -.69102900E+03  d E =-.691031E+03
   5 F= -.69103202E+03 E0= -.69102981E+03  d E =-.691032E+03
   1 F= -.69103227E+03 E0= -.69103026E+03  d E =-.401576E-02

       N       E                     dE             d eps       ncg     rms          rms(c)
...
DAV:   3    -0.691045938456E+03    0.63082E-01   -0.66207E-02   560   0.833E-01    0.108E+00
DAV:   4    -0.691039048879E+03    0.68896E-02   -0.71139E-02   488   0.650E-01    0.857E-01
DAV:   5    -0.691033678446E+03    0.53704E-02   -0.28299E-02   512   0.448E-01    0.514E-01
DAV:   6    -0.691032643704E+03    0.10347E-02   -0.87176E-03   496   0.220E-01    0.321E-01
DAV:   7    -0.691032330709E+03    0.31299E-03   -0.26266E-03   480   0.118E-01    0.176E-01
DAV:   8    -0.691032270648E+03    0.60061E-04   -0.83700E-04   352   0.719E-02
   1 F= -.69103227E+03 E0= -.69103026E+03  d E =-.401576E-02

  free  energy   TOTEN  =      -691.03227065 eV
  energy  without entropy=     -691.02825489  energy(sigma->0) =     -691.03026277
```

It started from the neutral state's atoms. In 7 steps F fell by 0.04 eV, E0 ended at −691.0303 eV, and the largest force ended at 0.024 eV/Å. Its electrons are even in number, and this run had no unpaired spins. The relaxation and the second sampling of k took 11 min of wall time on 16 CPU cores.

Its atoms are H 1 to 12, N 13 to 24, S 25 to 36, Sr 37 to 59 and Ag 60. These are the relaxed atoms nearest to the defect, and any others that moved far.

| Atom | From the defect (Å) | Offset x, y, z (Å) | Moved (Å) |
|---|---|---|---|
| Ag60 (the defect's) | 0.00 | 0.00 0.00 0.00 | 0.79 |
| S31 | 2.54 | 1.94 −1.57 0.44 | 0.07 |
| S35 | 2.54 | −1.95 −1.56 0.46 | 0.07 |
| S34 | 2.61 | −0.01 0.73 −2.50 | 0.04 |
| H12 | 2.80 | −1.63 1.91 1.24 | 0.47 |
| H8 | 2.83 | 1.68 1.90 1.25 | 0.43 |
| H11 | 3.30 | −0.01 −2.92 −1.54 | 0.02 |
| N24 | 3.41 | −2.10 2.62 0.63 | 0.18 |
| N20 | 3.45 | 2.14 2.62 0.66 | 0.22 |
| S36 | 3.53 | 0.01 0.77 3.45 | 0.03 |
| Sr54 | 3.56 | −2.02 −1.46 −2.54 | 0.02 |
| Sr46 | 3.57 | 2.01 −1.48 −2.56 | 0.04 |
| Sr58 | 3.90 | 0.01 −3.75 1.09 | 0.03 |
| Sr52 | 3.95 | 1.97 2.85 −1.88 | 0.05 |

VASP's levels round the last filled one were these, in eV.

```
 k-point     1 :       0.2300    0.2700    0.2920
  band No.  band energies     occupation
    187       1.4601      2.00000
    188       1.4979      2.00000
    189       1.5263      2.00000
    190       1.5430      2.00000
    191       1.6015      1.98757
    192       1.6088      1.95225
    193       1.6634      0.06018
    194       4.9818      0.00000
    195       5.0409      0.00000
    196       5.2300      0.00000
    197       5.4726      0.00000
    198       5.6459      0.00000
```

The mean potential at the atoms differs from the perfect cell's so that +0.045 eV is added to each, and the perfect cell's highest filled level, 1.618 eV, is taken away. The shares are from VASP's projections on the atoms.

| Band | Level (eV) | Filling | Atoms spanned | Largest shares |
|---|---|---|---|---|
| 192 | 0.04 | 0.98 | 17.5 | N13 16%, N23 8%, N15 8% |
| 193 | 0.09 | 0.03 | 15.7 | Ag60 12%, N24 12%, N20 11% |

The orbital that holds the hole, or part of it, spans 15.7 atoms and lies near the valence band's edge, so the hole has gone to the band. Another start for this charge left no carrier in a band, and that one counts as the defect's own state. Its cell's energy is 0.28 eV lower than this.

##### Charge 0

VASP printed this energy after each step of the relaxation, in eV, and then these last iterations.

```
   1 F= -.68923582E+03 E0= -.68923469E+03  d E =-.227178E-02  mag=     1.0002
   1 F= -.68938281E+03 E0= -.68938255E+03  d E =-.689383E+03  mag=     1.0000
   2 F= -.68940918E+03 E0= -.68940888E+03  d E =-.689409E+03  mag=     1.0000
   3 F= -.68941771E+03 E0= -.68941756E+03  d E =-.689418E+03  mag=     1.0000
   4 F= -.68943103E+03 E0= -.68943099E+03  d E =-.689431E+03  mag=     1.0000
   5 F= -.68944441E+03 E0= -.68944441E+03  d E =-.689444E+03  mag=     1.0000
   6 F= -.68945340E+03 E0= -.68945340E+03  d E =-.689453E+03  mag=     1.0000
   7 F= -.68945860E+03 E0= -.68945860E+03  d E =-.689459E+03  mag=     1.0000
   8 F= -.68946148E+03 E0= -.68946148E+03  d E =-.689461E+03  mag=     1.0000
   9 F= -.68946401E+03 E0= -.68946401E+03  d E =-.689464E+03  mag=     1.0000
  10 F= -.68946576E+03 E0= -.68946576E+03  d E =-.689466E+03  mag=     1.0000
  11 F= -.68946677E+03 E0= -.68946677E+03  d E =-.689467E+03  mag=     1.0000
  12 F= -.68946721E+03 E0= -.68946721E+03  d E =-.689467E+03  mag=     1.0000
  13 F= -.68946740E+03 E0= -.68946740E+03  d E =-.689467E+03  mag=     1.0000
  14 F= -.68946759E+03 E0= -.68946759E+03  d E =-.689468E+03  mag=     1.0000
   1 F= -.68946753E+03 E0= -.68946753E+03  d E =-.510402E-11  mag=     1.0000

       N       E                     dE             d eps       ncg     rms          rms(c)
DAV:   1    -0.689487315207E+03   -0.68949E+03   -0.59448E-01   888   0.189E+00    0.123E+00
DAV:   2    -0.689476681980E+03    0.10633E-01   -0.54985E-02  1032   0.702E-01    0.127E+00
DAV:   3    -0.689470150888E+03    0.65311E-02   -0.13484E-02  1080   0.374E-01    0.691E-01
DAV:   4    -0.689467069179E+03    0.30817E-02   -0.16034E-02   896   0.369E-01    0.240E-01
DAV:   5    -0.689467567995E+03   -0.49882E-03   -0.40122E-03   888   0.143E-01    0.173E-01
DAV:   6    -0.689467528561E+03    0.39434E-04   -0.51221E-04   744   0.469E-02
   1 F= -.68946753E+03 E0= -.68946753E+03  d E =-.510402E-11  mag=     1.0000

  free  energy   TOTEN  =      -689.46752856 eV
  energy  without entropy=     -689.46752856  energy(sigma->0) =     -689.46752856
```

It has 1 hole more than the nominal charges would give. It started from PET-MAD's structure, with the bonds round one or two ions bent to hold the extra charge, slightly shaken. In 16 steps F fell by 0.23 eV, E0 ended at −689.4675 eV, and the largest force ended at 0.035 eV/Å. The cell's moment is 1.00 μB. The relaxation and the second sampling of k took 23 min of wall time on 16 CPU cores.

Its atoms are H 1 to 12, N 13 to 24, S 25 to 36, Sr 37 to 59 and Ag 60. These are the relaxed atoms nearest to the defect, and any others that moved far or hold much spin, with the moments that VASP found in their spheres.

| Atom | From the defect (Å) | Offset x, y, z (Å) | Moved (Å) | Moment (μB) |
|---|---|---|---|---|
| Ag60 (the defect's) | 0.00 | 0.00 0.00 0.00 | 0.80 | 0.06 |
| S31 | 2.57 | 1.99 −1.57 0.45 | 0.03 | 0.04 |
| S35 | 2.57 | −1.99 −1.56 0.46 | 0.03 | 0.05 |
| S34 | 2.64 | −0.01 0.74 −2.53 | 0.02 | 0.00 |
| H12 | 2.81 | −1.65 1.90 1.24 | 0.47 | 0.00 |
| H8 | 2.82 | 1.67 1.91 1.23 | 0.45 | 0.00 |
| H11 | 3.31 | −0.02 −2.93 −1.54 | 0.01 | 0.00 |
| N24 | 3.41 | −2.10 2.62 0.63 | 0.17 | 0.25 |
| N20 | 3.43 | 2.11 2.63 0.64 | 0.20 | 0.22 |
| S36 | 3.53 | 0.00 0.77 3.44 | 0.03 | 0.00 |
| Sr54 | 3.55 | −2.02 −1.46 −2.53 | 0.01 | 0.00 |
| Sr46 | 3.55 | 2.00 −1.47 −2.54 | 0.02 | 0.00 |
| Sr58 | 3.87 | 0.01 −3.72 1.08 | 0.02 | 0.00 |
| Sr52 | 3.96 | 1.97 2.85 −1.90 | 0.04 | 0.00 |

VASP's levels round the last filled one were these, in eV.

```
 spin component 1
 k-point     1 :       0.2300    0.2700    0.2920
  band No.  band energies     occupation
    188       1.4908      1.00000
    189       1.5386      1.00000
    190       1.5492      1.00000
    191       1.6116      1.00000
    192       1.6338      1.00000
    193       1.6438      1.00000
    194       4.9646      0.00000
    195       5.0173      0.00000
    196       5.1939      0.00000
    197       5.4438      0.00000
    198       5.6176      0.00000
    199       5.7314      0.00000
 spin component 2
 k-point     1 :       0.2300    0.2700    0.2920
  band No.  band energies     occupation
    187       1.5387      1.00000
    188       1.5625      1.00000
    189       1.6087      1.00000
    190       1.6317      1.00000
    191       1.6507      1.00000
    192       1.7221      1.00000
    193       1.9576      0.00000
    194       4.9675      0.00000
    195       5.0243      0.00000
    196       5.2509      0.00000
    197       5.4511      0.00000
    198       5.6199      0.00000
```

The mean potential at the atoms differs from the perfect cell's so that +0.027 eV is added to each, and the perfect cell's highest filled level, 1.618 eV, is taken away. The shares are from VASP's projections on the atoms.

| Spin | Band | Level (eV) | Filling | Atoms spanned | Largest shares |
|---|---|---|---|---|---|
| up | 193 | 0.05 | 1.00 | 19.4 | N17 11%, N22 8%, N19 7% |
| up | 194 | 3.37 | 0.00 | 27.7 | Sr41 6%, Sr37 5%, Sr45 5% |
| down | 192 | 0.13 | 1.00 | 9.8 | N24 22%, N20 19%, S34 7% |
| down | 193 | 0.37 | 0.00 | 6 | N24 28%, N20 25%, Ag60 12% |

E_defect − E_perfect = −689.4675 − (−688.7087) = −0.759 eV.

With the second sampling of k the same atoms gave this.

```
   1 F= -.68956917E+03 E0= -.68956916E+03  d E =-.151182E-04  mag=     1.0000
```

There the difference is −689.5692 − (−688.9046) = −0.665 eV. The error bar is √(0.094² + 0.000²), which is rounded to 0.10 eV.

Against the pure elements, with E_F = 0, E_f = −0.759 + (−14.833) − (−21.035) = 5.44 ± 0.10 eV. It becomes 5.44 + (−1.85) − (0.00) = 3.60 eV when N-rich and 5.44 + (−0.62) − (0.00) = 4.82 eV when N-poor.

##### Charge −1

VASP printed this energy after each step of the relaxation, in eV, and then these last iterations.

```
   1 F= -.68676012E+03 E0= -.68676012E+03  d E =-.520674E-27
   1 F= -.68705748E+03 E0= -.68705748E+03  d E =-.687057E+03
   2 F= -.68717162E+03 E0= -.68717162E+03  d E =-.687172E+03
   3 F= -.68719947E+03 E0= -.68719947E+03  d E =-.687199E+03
   4 F= -.68722876E+03 E0= -.68722876E+03  d E =-.687229E+03
   5 F= -.68725717E+03 E0= -.68725717E+03  d E =-.687257E+03
   6 F= -.68729706E+03 E0= -.68729706E+03  d E =-.687297E+03
   7 F= -.68738427E+03 E0= -.68738427E+03  d E =-.687384E+03
   8 F= -.68746889E+03 E0= -.68746889E+03  d E =-.687469E+03
   9 F= -.68752824E+03 E0= -.68752824E+03  d E =-.687528E+03
  10 F= -.68727307E+03 E0= -.68727307E+03  d E =-.687273E+03
  11 F= -.68756995E+03 E0= -.68756995E+03  d E =-.687570E+03
  12 F= -.68758874E+03 E0= -.68758874E+03  d E =-.687589E+03
  13 F= -.68760350E+03 E0= -.68760350E+03  d E =-.687604E+03
  14 F= -.68760954E+03 E0= -.68760954E+03  d E =-.687610E+03
  15 F= -.68761636E+03 E0= -.68761636E+03  d E =-.687616E+03
  16 F= -.68762059E+03 E0= -.68762059E+03  d E =-.687621E+03
  17 F= -.68762499E+03 E0= -.68762499E+03  d E =-.687625E+03
  18 F= -.68762917E+03 E0= -.68762917E+03  d E =-.687629E+03
  19 F= -.68763229E+03 E0= -.68763229E+03  d E =-.687632E+03
  20 F= -.68763352E+03 E0= -.68763352E+03  d E =-.687634E+03
   1 F= -.68763492E+03 E0= -.68763492E+03  d E =-.904262E-23

       N       E                     dE             d eps       ncg     rms          rms(c)
DAV:   1    -0.687733933702E+03   -0.68773E+03   -0.30470E+00   480   0.435E+00    0.248E+00
DAV:   2    -0.687661730107E+03    0.72204E-01   -0.23454E-01   432   0.124E+00    0.105E+00
DAV:   3    -0.687634282667E+03    0.27447E-01   -0.92641E-02   456   0.917E-01    0.416E-01
DAV:   4    -0.687635030222E+03   -0.74756E-03   -0.35615E-02   464   0.451E-01    0.330E-01
DAV:   5    -0.687634946780E+03    0.83442E-04   -0.63377E-03   624   0.151E-01    0.214E-01
DAV:   6    -0.687634924645E+03    0.22135E-04   -0.93735E-04   368   0.642E-02
   1 F= -.68763492E+03 E0= -.68763492E+03  d E =-.904262E-23

  free  energy   TOTEN  =      -687.63492464 eV
  energy  without entropy=     -687.63492464  energy(sigma->0) =     -687.63492464
```

At this charge every ion could keep its nominal one. It started from the perfect crystal's positions, slightly shaken. In 22 steps F fell by 0.87 eV, E0 ended at −687.6349 eV, and the largest force ended at 0.053 eV/Å. Its electrons are even in number, and this run had no unpaired spins. The relaxation and the second sampling of k took 16 min of wall time on 16 CPU cores.

Its atoms are H 1 to 12, N 13 to 24, S 25 to 36, Sr 37 to 59 and Ag 60. These are the relaxed atoms nearest to the defect, and any others that moved far.

| Atom | From the defect (Å) | Offset x, y, z (Å) | Moved (Å) |
|---|---|---|---|
| Ag60 (the defect's) | 0.00 | 0.00 0.00 0.00 | 1.01 |
| S31 | 2.53 | 2.05 −1.39 0.56 | 0.06 |
| S35 | 2.54 | −2.05 −1.39 0.55 | 0.03 |
| S34 | 2.60 | −0.02 0.93 −2.43 | 0.03 |
| H12 | 2.79 | −1.57 2.09 0.98 | 0.76 |
| H8 | 2.82 | 1.55 2.09 1.08 | 0.67 |
| H11 | 3.06 | −0.05 −2.70 −1.44 | 0.05 |
| Sr46 | 3.41 | 2.00 −1.29 −2.43 | 0.02 |
| Sr54 | 3.43 | −2.05 −1.27 −2.44 | 0.02 |
| S36 | 3.69 | −0.01 0.90 3.57 | 0.05 |
| N20 | 3.69 | 2.14 2.90 0.79 | 0.30 |
| Sr58 | 3.69 | 0.01 −3.51 1.14 | 0.05 |
| N24 | 3.72 | −2.19 2.90 0.80 | 0.31 |
| N21 | 3.94 | −0.05 −3.15 −2.37 | 0.04 |

VASP's levels round the last filled one were these, in eV.

```
 k-point     1 :       0.2300    0.2700    0.2920
  band No.  band energies     occupation
    188       1.5878      2.00000
    189       1.6077      2.00000
    190       1.6628      2.00000
    191       1.6945      2.00000
    192       1.7514      2.00000
    193       1.7764      2.00000
    194       4.9208      0.00000
    195       4.9974      0.00000
    196       5.1513      0.00000
    197       5.4477      0.00000
    198       5.5896      0.00000
    199       5.6771      0.00000
```

The mean potential at the atoms differs from the perfect cell's so that +0.005 eV is added to each, and the perfect cell's highest filled level, 1.618 eV, is taken away. The shares are from VASP's projections on the atoms.

| Band | Level (eV) | Filling | Atoms spanned | Largest shares |
|---|---|---|---|---|
| 192 | 0.14 | 1.00 | 6.2 | N24 36%, N20 12%, N22 9% |
| 193 | 0.16 | 1.00 | 8 | N20 28%, N24 16%, Ag60 8% |
| 194 | 3.31 | 0.00 | 29.1 | Ag60 7%, Sr45 5%, Sr49 5% |

VASP's potentials at the atoms were these, in eV.

```
       1 -38.2643       2 -38.2334       3 -38.1490       4 -38.2292       5 -38.1962
       6 -38.1587       7 -38.1859       8 -37.5637       9 -38.2427      10 -38.1263
      11 -38.2223      12 -37.5772      13 -67.1088      14 -67.1627      15 -67.2099
      16 -67.1627      17 -67.0753      18 -67.0968      19 -67.1861      20 -66.8085
      21 -67.1467      22 -67.0801      23 -67.1893      24 -66.8062      25 -90.4299
      26 -90.4805      27 -90.4815      28 -90.5494      29 -90.4765      30 -90.5357
      31 -90.7972      32 -90.4897      33 -90.5336      34 -90.8482      35 -90.8076
      36 -90.2041      37 -42.0116      38 -41.9889      39 -41.6878      40 -41.9385
      41 -42.0123      42 -42.0179      43 -41.9278      44 -41.9454      45 -42.0010
      46 -42.0713      47 -41.7519      48 -41.7901      49 -42.0078      50 -42.0451
      51 -41.9618      52 -41.9605      53 -42.0126      54 -42.0844      55 -41.6774
      56 -41.7825      57 -42.0453      58 -41.9696      59 -41.9771      60 -80.6793
```

The point-charge model gives +0.169 eV for the images. Beyond 5.39 Å the 32 far atoms' potentials differ from the model's by −0.050 V, with a scatter of 0.064 V. So E_corr = 0.169 − (−1)(−0.050) = +0.119 eV.

E_defect − E_perfect = −687.6349 − (−688.7087) = 1.074 eV.

With the second sampling of k the same atoms gave this.

```
   1 F= -.68783540E+03 E0= -.68783540E+03  d E =-.582707E-13
```

There the difference is −687.8354 − (−688.9046) = 1.069 eV. The error bar is √(0.005² + 0.064² + 0.001²), which is rounded to 0.07 eV.

Against the pure elements, with E_F = 0, E_f = 1.074 + (0.119) + (−14.833) − (−21.035) + (−1)(1.332) = 6.06 ± 0.07 eV. It becomes 6.06 + (−1.85) − (0.00) = 4.21 eV when N-rich and 6.06 + (−0.62) − (0.00) = 5.44 eV when N-poor.

##### Its transition levels

Its lowest states cross where E_F = (5.44 − (5.10))/1 = 0.35 eV, from +1 to 0 and E_F = (6.06 − (5.44))/1 = 0.62 eV, from 0 to −1.

#### The Cl-on-S substitute, on site S1

##### Charge +1

VASP printed this energy after each step of the relaxation, in eV, and then these last iterations.

```
   1 F= -.69019279E+03 E0= -.69019279E+03  d E =-.302803E-47
   1 F= -.69031654E+03 E0= -.69031654E+03  d E =-.690317E+03
   2 F= -.69049465E+03 E0= -.69049465E+03  d E =-.690495E+03
   3 F= -.69048788E+03 E0= -.69048788E+03  d E =-.690488E+03
   4 F= -.69050661E+03 E0= -.69050661E+03  d E =-.690507E+03
   5 F= -.69050735E+03 E0= -.69050735E+03  d E =-.690507E+03
   6 F= -.69050957E+03 E0= -.69050957E+03  d E =-.690510E+03
   1 F= -.69050987E+03 E0= -.69050987E+03  d E =-.255296E-11

       N       E                     dE             d eps       ncg     rms          rms(c)
DAV:   1    -0.690563234602E+03   -0.69056E+03   -0.15378E+00   472   0.311E+00    0.201E+00
DAV:   2    -0.690522876393E+03    0.40358E-01   -0.11706E-01   420   0.882E-01    0.807E-01
DAV:   3    -0.690509182457E+03    0.13694E-01   -0.52213E-02   448   0.662E-01    0.306E-01
DAV:   4    -0.690509796990E+03   -0.61453E-03   -0.13056E-02   456   0.266E-01    0.230E-01
DAV:   5    -0.690509880973E+03   -0.83983E-04   -0.26668E-03   576   0.866E-02    0.139E-01
DAV:   6    -0.690509868085E+03    0.12888E-04   -0.15778E-04   240   0.309E-02
   1 F= -.69050987E+03 E0= -.69050987E+03  d E =-.255296E-11

  free  energy   TOTEN  =      -690.50986809 eV
  energy  without entropy=     -690.50986809  energy(sigma->0) =     -690.50986809
```

At this charge every ion could keep its nominal one. It started from the perfect crystal's positions, slightly shaken. In 8 steps F fell by 0.32 eV, E0 ended at −690.5099 eV, and the largest force ended at 0.019 eV/Å. Its electrons are even in number, and this run had no unpaired spins. The relaxation and the second sampling of k took 7 min of wall time on 16 CPU cores.

Its atoms are H 1 to 12, N 13 to 24, S 25 to 35, Cl 36 and Sr 37 to 60. These are the relaxed atoms nearest to the defect, and any others that moved far.

| Atom | From the defect (Å) | Offset x, y, z (Å) | Moved (Å) |
|---|---|---|---|
| Cl36 (the defect's) | 0.00 | 0.00 0.00 0.00 | 0.04 |
| Sr59 | 3.08 | 2.06 −2.21 0.60 | 0.08 |
| Sr39 | 3.08 | −2.05 −2.21 0.60 | 0.08 |
| Sr37 | 3.08 | −2.07 2.28 0.00 | 0.10 |
| Sr57 | 3.08 | 2.07 2.28 0.00 | 0.10 |
| Sr54 | 3.08 | 0.00 0.09 −3.08 | 0.06 |
| Sr58 | 3.09 | 0.00 0.09 3.09 | 0.09 |
| H11 | 3.19 | 2.06 −1.35 −2.02 | 0.06 |
| H1 | 3.19 | −2.06 −1.34 −2.02 | 0.06 |
| H12 | 3.79 | 0.00 3.66 0.98 | 0.01 |
| N16 | 3.86 | 0.00 −3.86 0.00 | 0.04 |
| S25 | 3.95 | −3.95 −0.02 −0.04 | 0.06 |
| S31 | 3.96 | 3.96 −0.02 −0.04 | 0.06 |
| N21 | 3.98 | 1.98 −1.78 −2.96 | 0.04 |

VASP's levels round the last filled one were these, in eV.

```
 k-point     1 :       0.2300    0.2700    0.2920
  band No.  band energies     occupation
    187       1.5239      2.00000
    188       1.5541      2.00000
    189       1.5831      2.00000
    190       1.6212      2.00000
    191       1.6273      2.00000
    192       1.6679      2.00000
    193       4.9157      0.00000
    194       4.9471      0.00000
    195       5.3748      0.00000
    196       5.5272      0.00000
    197       5.6069      0.00000
    198       5.6978      0.00000
```

The mean potential at the atoms differs from the perfect cell's so that −0.035 eV is added to each, and the perfect cell's highest filled level, 1.618 eV, is taken away. The shares are from VASP's projections on the atoms.

| Band | Level (eV) | Filling | Atoms spanned | Largest shares |
|---|---|---|---|---|
| 192 | 0.01 | 1.00 | 13.8 | N19 17%, N17 15%, N15 6% |
| 193 | 3.26 | 0.00 | 25.8 | Sr54 6%, Sr41 6%, Sr58 5% |

VASP's potentials at the atoms were these, in eV.

```
       1 -38.1044       2 -38.1474       3 -38.1063       4 -38.1292       5 -38.0316
       6 -38.0378       7 -38.0273       8 -38.1630       9 -38.1217      10 -38.0675
      11 -38.1211      12 -38.0760      13 -67.0937      14 -67.1013      15 -67.0809
      16 -67.1403      17 -67.0172      18 -67.0266      19 -67.0216      20 -67.1224
      21 -67.0937      22 -67.0577      23 -67.1133      24 -67.0870      25 -90.4694
      26 -90.4359      27 -90.4199      28 -90.4354      29 -90.4208      30 -90.4009
      31 -90.4687      32 -90.4053      33 -90.5012      34 -90.4181      35 -90.4205
      36 -97.5133      37 -42.0885      38 -41.8901      39 -41.9782      40 -41.7954
      41 -41.9838      42 -41.9050      43 -41.8173      44 -41.7375      45 -41.9543
      46 -41.8917      47 -41.8092      48 -41.7925      49 -42.0030      50 -41.8941
      51 -41.7649      52 -41.8209      53 -41.9265      54 -42.1053      55 -41.8470
      56 -41.8003      57 -42.0823      58 -42.1157      59 -41.9594      60 -41.7848
```

The point-charge model gives +0.169 eV for the images. Beyond 5.39 Å the 28 far atoms' potentials differ from the model's by +0.006 V, with a scatter of 0.031 V. So E_corr = 0.169 − (+1)(0.006) = +0.163 eV.

E_defect − E_perfect = −690.5099 − (−688.7087) = −1.801 eV.

With the second sampling of k the same atoms gave this.

```
   1 F= -.69068173E+03 E0= -.69068173E+03  d E =-.551734E-20
```

There the difference is −690.6817 − (−688.9046) = −1.777 eV. The error bar is √(0.024² + 0.031² + 0.000²), which is rounded to 0.04 eV.

Against the pure elements, with E_F = 0, E_f = −1.801 + (0.163) + (−7.878) − (−5.951) + (+1)(1.332) = −2.23 ± 0.04 eV. It becomes −2.23 + (−3.07) − (−3.22) = −2.08 eV when N-rich and −2.23 + (−4.30) − (−3.84) = −2.69 eV when N-poor.

##### Charge 0

VASP printed this energy after each step of the relaxation, in eV, and then these last iterations.

```
   1 F= -.68523950E+03 E0= -.68523842E+03  d E =-.214878E-02  mag=     0.9999
   1 F= -.68555799E+03 E0= -.68555774E+03  d E =-.685558E+03  mag=     0.9995
   2 F= -.68562560E+03 E0= -.68562540E+03  d E =-.685626E+03  mag=     0.9998
   3 F= -.68563371E+03 E0= -.68563361E+03  d E =-.685634E+03  mag=     0.9998
   4 F= -.68564345E+03 E0= -.68564338E+03  d E =-.685643E+03  mag=     0.9996
   5 F= -.68564472E+03 E0= -.68564467E+03  d E =-.685645E+03  mag=     0.9996
   6 F= -.68564701E+03 E0= -.68564697E+03  d E =-.685647E+03  mag=     0.9996
   1 F= -.68564712E+03 E0= -.68564709E+03  d E =-.702958E-04  mag=     0.9996

       N       E                     dE             d eps       ncg     rms          rms(c)
DAV:   1    -0.685739858024E+03   -0.68574E+03   -0.23927E+00   992   0.380E+00    0.253E+00
DAV:   2    -0.685669952934E+03    0.69905E-01   -0.21799E-01   864   0.118E+00    0.105E+00
DAV:   3    -0.685646048570E+03    0.23904E-01   -0.93910E-02   960   0.895E-01    0.409E-01
DAV:   4    -0.685647104057E+03   -0.10555E-02   -0.25124E-02   896   0.371E-01    0.298E-01
DAV:   5    -0.685647152102E+03   -0.48044E-04   -0.51000E-03  1216   0.121E-01    0.183E-01
DAV:   6    -0.685647120763E+03    0.31338E-04   -0.28052E-04   608   0.413E-02
   1 F= -.68564712E+03 E0= -.68564709E+03  d E =-.702958E-04  mag=     0.9996

  free  energy   TOTEN  =      -685.64712076 eV
  energy  without entropy=     -685.64705047  energy(sigma->0) =     -685.64708562
```

It started from PET-MAD's structure, with the bonds round one or two ions bent to hold the extra charge, slightly shaken. In 8 steps F fell by 0.41 eV, E0 ended at −685.6471 eV, and the largest force ended at 0.032 eV/Å. The cell's moment is 1.00 μB. The relaxation and the second sampling of k took 13 min of wall time on 16 CPU cores.

Its atoms are H 1 to 12, N 13 to 24, S 25 to 35, Cl 36 and Sr 37 to 60. These are the relaxed atoms nearest to the defect, and any others that moved far or hold much spin, with the moments that VASP found in their spheres.

| Atom | From the defect (Å) | Offset x, y, z (Å) | Moved (Å) | Moment (μB) |
|---|---|---|---|---|
| Cl36 (the defect's) | 0.00 | 0.00 0.00 0.00 | 0.06 | 0.00 |
| Sr37 | 3.06 | −2.06 2.26 −0.02 | 0.09 | 0.02 |
| Sr59 | 3.06 | 2.04 −2.21 0.57 | 0.06 | 0.01 |
| Sr57 | 3.07 | 2.07 2.27 −0.02 | 0.11 | 0.01 |
| Sr58 | 3.07 | −0.01 0.07 3.07 | 0.10 | 0.02 |
| Sr39 | 3.07 | −2.06 −2.21 0.56 | 0.07 | 0.01 |
| Sr54 | 3.09 | −0.01 0.08 −3.09 | 0.05 | 0.02 |
| H11 | 3.21 | 2.07 −1.36 −2.04 | 0.07 | 0.00 |
| H1 | 3.22 | −2.09 −1.35 −2.05 | 0.09 | 0.00 |
| H12 | 3.77 | 0.00 3.65 0.96 | 0.01 | 0.00 |
| N16 | 3.85 | −0.02 −3.85 −0.01 | 0.07 | 0.00 |
| S31 | 3.95 | 3.95 −0.03 −0.04 | 0.06 | 0.00 |
| S25 | 3.96 | −3.96 −0.02 −0.05 | 0.06 | 0.00 |
| N15 | 4.00 | −1.97 −1.81 −2.97 | 0.05 | 0.00 |

VASP's levels round the last filled one were these, in eV.

```
 spin component 1
 k-point     1 :       0.2300    0.2700    0.2920
  band No.  band energies     occupation
    188       1.5325      1.00000
    189       1.5588      1.00000
    190       1.6072      1.00000
    191       1.6127      1.00000
    192       1.6441      1.00000
    193       4.8056      0.99930
    194       4.8972      0.00051
    195       5.3353      0.00000
    196       5.4766      0.00000
    197       5.5422      0.00000
    198       5.6517      0.00000
    199       5.7167      0.00000
 spin component 2
 k-point     1 :       0.2300    0.2700    0.2920
  band No.  band energies     occupation
    187       1.5129      1.00000
    188       1.5372      1.00000
    189       1.5654      1.00000
    190       1.6126      1.00000
    191       1.6178      1.00000
    192       1.6467      1.00000
    193       4.9010      0.00019
    194       4.9276      0.00000
    195       5.3793      0.00000
    196       5.5221      0.00000
    197       5.5783      0.00000
    198       5.6931      0.00000
```

The mean potential at the atoms differs from the perfect cell's so that −0.022 eV is added to each, and the perfect cell's highest filled level, 1.618 eV, is taken away. The shares are from VASP's projections on the atoms.

| Spin | Band | Level (eV) | Filling | Atoms spanned | Largest shares |
|---|---|---|---|---|---|
| up | 193 | 3.17 | 1.00 | 25.8 | Sr54 6%, Sr41 6%, Sr37 6% |
| up | 194 | 3.26 | 0.00 | 26.6 | Sr53 6%, Sr57 6%, Sr54 6% |
| down | 192 | 0.01 | 1.00 | 14.2 | N19 17%, N17 14%, N15 7% |
| down | 193 | 3.26 | 0.00 | 26.5 | Sr37 6%, Sr41 6%, Sr54 6% |

The orbital that holds the electron, or part of it, spans 25.8 atoms and lies near the conduction band's edge, so the electron has gone to the band. From this start the defect doesn't localise that carrier, so this isn't counted as a charge state of its own. The carrier is taken as free, which leaves out any weaker binding.

##### Its transition levels

Only charge +1 counts as a state of its own, so no level is found.

#### The O-on-N substitute, on site N1

##### Charge +1

VASP printed this energy after each step of the relaxation, in eV, and then these last iterations.

```
   1 F= -.69126598E+03 E0= -.69126598E+03  d E =-.113717E-38
   1 F= -.69152818E+03 E0= -.69152818E+03  d E =-.691528E+03
   2 F= -.69167804E+03 E0= -.69167804E+03  d E =-.691678E+03
   3 F= -.69166676E+03 E0= -.69166676E+03  d E =-.691667E+03
   4 F= -.69171957E+03 E0= -.69171957E+03  d E =-.691720E+03
   5 F= -.69172109E+03 E0= -.69172109E+03  d E =-.691721E+03
   6 F= -.69172484E+03 E0= -.69172484E+03  d E =-.691725E+03
   7 F= -.69172590E+03 E0= -.69172590E+03  d E =-.691726E+03
   8 F= -.69172738E+03 E0= -.69172738E+03  d E =-.691727E+03
   9 F= -.69172758E+03 E0= -.69172758E+03  d E =-.691728E+03
  10 F= -.69172787E+03 E0= -.69172787E+03  d E =-.691728E+03
   1 F= -.69172797E+03 E0= -.69172797E+03  d E =-.144201E-23

       N       E                     dE             d eps       ncg     rms          rms(c)
DAV:   1    -0.691755935048E+03   -0.69176E+03   -0.78911E-01   480   0.223E+00    0.130E+00
DAV:   2    -0.691735872472E+03    0.20063E-01   -0.64883E-02   420   0.655E-01    0.552E-01
DAV:   3    -0.691727999338E+03    0.78731E-02   -0.24736E-02   456   0.474E-01    0.239E-01
DAV:   4    -0.691727998586E+03    0.75226E-06   -0.92105E-03   456   0.230E-01    0.167E-01
DAV:   5    -0.691727991589E+03    0.69971E-05   -0.15900E-03   512   0.730E-02    0.111E-01
DAV:   6    -0.691727967528E+03    0.24061E-04   -0.15169E-04   256   0.323E-02
   1 F= -.69172797E+03 E0= -.69172797E+03  d E =-.144201E-23

  free  energy   TOTEN  =      -691.72796753 eV
  energy  without entropy=     -691.72796753  energy(sigma->0) =     -691.72796753
```

At this charge every ion could keep its nominal one. It started from the perfect crystal's positions, slightly shaken. In 12 steps F fell by 0.46 eV, E0 ended at −691.7280 eV, and the largest force ended at 0.016 eV/Å. Its electrons are even in number, and this run had no unpaired spins. The relaxation and the second sampling of k took 10 min of wall time on 16 CPU cores.

Its atoms are H 1 to 12, N 13 to 23, O 24, S 25 to 36 and Sr 37 to 60. These are the relaxed atoms nearest to the defect, and any others that moved far.

| Atom | From the defect (Å) | Offset x, y, z (Å) | Moved (Å) |
|---|---|---|---|
| O24 (the defect's) | 0.00 | 0.00 0.00 0.00 | 0.05 |
| H9 | 0.98 | 0.00 0.48 0.85 | 0.08 |
| Sr59 | 2.58 | 0.00 −0.40 −2.55 | 0.08 |
| Sr40 | 2.76 | −2.05 −1.76 0.55 | 0.05 |
| Sr60 | 2.78 | 2.07 −1.78 0.55 | 0.07 |
| Sr50 | 2.88 | 2.12 1.95 −0.10 | 0.14 |
| Sr58 | 2.89 | −2.12 1.96 −0.11 | 0.14 |
| Sr55 | 3.65 | 0.00 −0.43 3.63 | 0.11 |
| S28 | 3.82 | 0.01 −3.82 −0.12 | 0.08 |
| S29 | 3.86 | 1.96 1.69 2.86 | 0.09 |
| S33 | 3.86 | −1.97 1.70 2.86 | 0.09 |
| H4 | 3.87 | −1.99 −2.57 −2.10 | 0.03 |
| H10 | 3.87 | 2.00 −2.57 −2.10 | 0.03 |
| N13 | 3.99 | −3.99 0.00 −0.05 | 0.03 |

VASP's levels round the last filled one were these, in eV.

```
 k-point     1 :       0.2300    0.2700    0.2920
  band No.  band energies     occupation
    187       1.5487      2.00000
    188       1.5718      2.00000
    189       1.5892      2.00000
    190       1.6289      2.00000
    191       1.6425      2.00000
    192       1.6764      2.00000
    193       4.8886      0.00000
    194       4.9291      0.00000
    195       5.3410      0.00000
    196       5.4607      0.00000
    197       5.5335      0.00000
    198       5.6884      0.00000
```

The mean potential at the atoms differs from the perfect cell's so that +0.004 eV is added to each, and the perfect cell's highest filled level, 1.618 eV, is taken away. The shares are from VASP's projections on the atoms.

| Band | Level (eV) | Filling | Atoms spanned | Largest shares |
|---|---|---|---|---|
| 192 | 0.06 | 1.00 | 14.4 | N20 16%, N18 15%, N14 6% |
| 193 | 3.28 | 0.00 | 26 | Sr58 7%, Sr41 6%, Sr50 6% |

VASP's potentials at the atoms were these, in eV.

```
       1 -38.0525       2 -38.0474       3 -38.0810       4 -38.0369       5 -38.0799
       6 -38.0170       7 -38.0554       8 -38.0229       9 -40.3442      10 -38.0497
      11 -38.1028      12 -38.0607      13 -67.1014      14 -67.0573      15 -67.0401
      16 -67.0601      17 -67.0424      18 -67.0089      19 -67.0962      20 -67.0089
      21 -67.0838      22 -67.0687      23 -67.0664      24 -77.3025      25 -90.3857
      26 -90.4864      27 -90.3940      28 -90.5137      29 -90.4766      30 -90.3961
      31 -90.4655      32 -90.5038      33 -90.4916      34 -90.4332      35 -90.4735
      36 -90.4582      37 -41.9309      38 -41.9260      39 -41.7526      40 -42.0716
      41 -41.9811      42 -41.9557      43 -41.7562      44 -41.7572      45 -41.9327
      46 -41.9760      47 -41.7464      48 -41.8006      49 -41.9333      50 -42.1866
      51 -41.7548      52 -41.7823      53 -41.9174      54 -42.0270      55 -41.8470
      56 -41.7877      57 -41.8856      58 -42.1975      59 -42.2866      60 -42.0777
```

The point-charge model gives +0.169 eV for the images. Beyond 5.39 Å the 25 far atoms' potentials differ from the model's by −0.005 V, with a scatter of 0.032 V. So E_corr = 0.169 − (+1)(−0.005) = +0.175 eV.

E_defect − E_perfect = −691.7280 − (−688.7087) = −3.019 eV.

With the second sampling of k the same atoms gave this.

```
   1 F= -.69189185E+03 E0= -.69189185E+03  d E =-.432378E-12
```

There the difference is −691.8918 − (−688.9046) = −2.987 eV. The error bar is √(0.032² + 0.032² + 0.000²), which is rounded to 0.05 eV.

Against the pure elements, with E_F = 0, E_f = −3.019 + (0.175) + (−8.919) − (−5.676) + (+1)(1.332) = −4.76 ± 0.05 eV. It becomes −4.76 + (−0.12) − (−4.31) = −0.56 eV when N-rich and −4.76 + (−1.29) − (−5.54) = −0.50 eV when N-poor.

##### Charge 0

VASP printed this energy after each step of the relaxation, in eV, and then these last iterations.

```
   1 F= -.68581934E+03 E0= -.68581890E+03  d E =-.865385E-03  mag=     0.9991
   1 F= -.68682458E+03 E0= -.68682449E+03  d E =-.686825E+03  mag=     0.9997
   2 F= -.68686869E+03 E0= -.68686867E+03  d E =-.686869E+03  mag=     0.9999
   3 F= -.68688651E+03 E0= -.68688650E+03  d E =-.686887E+03  mag=     0.9999
   4 F= -.68689223E+03 E0= -.68689222E+03  d E =-.686892E+03  mag=     1.0000
   5 F= -.68689621E+03 E0= -.68689620E+03  d E =-.686896E+03  mag=     1.0000
   6 F= -.68689754E+03 E0= -.68689753E+03  d E =-.686898E+03  mag=     1.0000
   7 F= -.68689829E+03 E0= -.68689829E+03  d E =-.686898E+03  mag=     1.0000
   8 F= -.68689898E+03 E0= -.68689898E+03  d E =-.686899E+03  mag=     1.0000
   9 F= -.68689945E+03 E0= -.68689945E+03  d E =-.686899E+03  mag=     1.0000
  10 F= -.68689988E+03 E0= -.68689988E+03  d E =-.686900E+03  mag=     1.0000
   1 F= -.68690020E+03 E0= -.68690020E+03  d E =-.434983E-05  mag=     1.0000

       N       E                     dE             d eps       ncg     rms          rms(c)
DAV:   1    -0.686956988177E+03   -0.68696E+03   -0.16141E+00   920   0.288E+00    0.160E+00
DAV:   2    -0.686914754461E+03    0.42234E-01   -0.12228E-01   856   0.846E-01    0.698E-01
DAV:   3    -0.686899720355E+03    0.15034E-01   -0.53751E-02   888   0.629E-01    0.290E-01
DAV:   4    -0.686900219349E+03   -0.49899E-03   -0.14397E-02   928   0.262E-01    0.204E-01
DAV:   5    -0.686900198220E+03    0.21129E-04   -0.20824E-03  1144   0.848E-02    0.124E-01
DAV:   6    -0.686900199733E+03   -0.15128E-05   -0.22453E-04   592   0.347E-02
   1 F= -.68690020E+03 E0= -.68690020E+03  d E =-.434983E-05  mag=     1.0000

  free  energy   TOTEN  =      -686.90019973 eV
  energy  without entropy=     -686.90019538  energy(sigma->0) =     -686.90019756
```

It started from PET-MAD's structure, with the bonds round one or two ions bent to hold the extra charge, slightly shaken. In 12 steps F fell by 1.08 eV, E0 ended at −686.9002 eV, and the largest force ended at 0.017 eV/Å. The cell's moment is 1.00 μB. The relaxation and the second sampling of k took 11 min of wall time on 16 CPU cores.

Its atoms are H 1 to 12, N 13 to 23, O 24, S 25 to 36 and Sr 37 to 60. These are the relaxed atoms nearest to the defect, and any others that moved far or hold much spin, with the moments that VASP found in their spheres.

| Atom | From the defect (Å) | Offset x, y, z (Å) | Moved (Å) | Moment (μB) |
|---|---|---|---|---|
| O24 (the defect's) | 0.00 | 0.00 0.00 0.00 | 0.05 | 0.01 |
| H9 | 0.98 | −0.03 0.52 0.83 | 0.13 | 0.00 |
| Sr59 | 2.58 | −0.02 −0.31 −2.56 | 0.13 | 0.01 |
| Sr60 | 2.74 | 2.05 −1.73 0.57 | 0.06 | 0.01 |
| Sr40 | 2.74 | −2.06 −1.72 0.58 | 0.04 | 0.01 |
| Sr50 | 2.90 | 2.09 2.01 −0.05 | 0.13 | 0.02 |
| Sr58 | 2.93 | −2.13 2.02 −0.06 | 0.14 | 0.02 |
| Sr55 | 3.67 | −0.02 −0.33 3.65 | 0.07 | 0.01 |
| S28 | 3.78 | −0.01 −3.78 −0.05 | 0.05 | 0.00 |
| H4 | 3.80 | −2.00 −2.50 −2.05 | 0.03 | 0.00 |
| H10 | 3.81 | 2.00 −2.50 −2.06 | 0.02 | 0.00 |
| S29 | 3.96 | 1.97 1.78 2.94 | 0.05 | 0.00 |
| S33 | 3.98 | −2.01 1.79 2.93 | 0.04 | −0.01 |
| N19 | 3.98 | 3.98 0.03 0.00 | 0.02 | 0.00 |

VASP's levels round the last filled one were these, in eV.

```
 spin component 1
 k-point     1 :       0.2300    0.2700    0.2920
  band No.  band energies     occupation
    188       1.5483      1.00000
    189       1.5639      1.00000
    190       1.6068      1.00000
    191       1.6228      1.00000
    192       1.6457      1.00000
    193       4.7568      0.99996
    194       4.8702      0.00003
    195       5.2733      0.00000
    196       5.3590      0.00000
    197       5.4888      0.00000
    198       5.6319      0.00000
    199       5.6846      0.00000
 spin component 2
 k-point     1 :       0.2300    0.2700    0.2920
  band No.  band energies     occupation
    187       1.5181      1.00000
    188       1.5546      1.00000
    189       1.5693      1.00000
    190       1.6124      1.00000
    191       1.6258      1.00000
    192       1.6480      1.00000
    193       4.8732      0.00001
    194       4.8993      0.00000
    195       5.3385      0.00000
    196       5.4245      0.00000
    197       5.5355      0.00000
    198       5.6726      0.00000
```

The mean potential at the atoms differs from the perfect cell's so that +0.018 eV is added to each, and the perfect cell's highest filled level, 1.618 eV, is taken away. The shares are from VASP's projections on the atoms.

| Spin | Band | Level (eV) | Filling | Atoms spanned | Largest shares |
|---|---|---|---|---|---|
| up | 193 | 3.16 | 1.00 | 26.6 | Sr58 7%, Sr41 6%, Sr50 6% |
| up | 194 | 3.27 | 0.00 | 26.3 | Sr50 7%, Sr46 6%, Sr58 5% |
| down | 192 | 0.05 | 1.00 | 15.8 | N18 15%, N20 12%, N22 7% |
| down | 193 | 3.27 | 0.00 | 26.8 | Sr58 6%, Sr54 6%, Sr41 5% |

The orbital that holds the electron, or part of it, spans 26.6 atoms and lies near the conduction band's edge, so the electron has gone to the band. From this start the defect doesn't localise that carrier, so this isn't counted as a charge state of its own. The carrier is taken as free, which leaves out any weaker binding.

##### Its transition levels

Only charge +1 counts as a state of its own, so no level is found.

#### The La-on-Sr substitute, on site Sr2

##### Charge +1

VASP printed this energy after each step of the relaxation, in eV, and then these last iterations.

```
   1 F= -.70754990E+03 E0= -.70754990E+03  d E =-.393693E-14
   1 F= -.70780142E+03 E0= -.70780142E+03  d E =-.707801E+03
   2 F= -.70794534E+03 E0= -.70794534E+03  d E =-.707945E+03
   3 F= -.70795001E+03 E0= -.70795001E+03  d E =-.707950E+03
   4 F= -.70796693E+03 E0= -.70796693E+03  d E =-.707967E+03
   5 F= -.70796993E+03 E0= -.70796993E+03  d E =-.707970E+03
   6 F= -.70797312E+03 E0= -.70797312E+03  d E =-.707973E+03
   7 F= -.70797344E+03 E0= -.70797344E+03  d E =-.707973E+03
   8 F= -.70797420E+03 E0= -.70797420E+03  d E =-.707974E+03
   1 F= -.70797419E+03 E0= -.70797419E+03  d E =-.158588E-40

       N       E                     dE             d eps       ncg     rms          rms(c)
DAV:   1    -0.708027143876E+03   -0.70803E+03   -0.16202E+00   464   0.326E+00    0.209E+00
DAV:   2    -0.707990321477E+03    0.36822E-01   -0.14719E-01   600   0.134E+00    0.872E-01
DAV:   3    -0.707973582858E+03    0.16739E-01   -0.54318E-02   520   0.724E-01    0.329E-01
DAV:   4    -0.707974095651E+03   -0.51279E-03   -0.18002E-02   536   0.343E-01    0.251E-01
DAV:   5    -0.707974210397E+03   -0.11475E-03   -0.36785E-03   640   0.147E-01    0.163E-01
DAV:   6    -0.707974187053E+03    0.23345E-04   -0.24341E-04   264   0.598E-02
   1 F= -.70797419E+03 E0= -.70797419E+03  d E =-.158588E-40

  free  energy   TOTEN  =      -707.97418705 eV
  energy  without entropy=     -707.97418705  energy(sigma->0) =     -707.97418705
```

At this charge every ion could keep its nominal one. It started from the perfect crystal's positions, slightly shaken. In 10 steps F fell by 0.42 eV, E0 ended at −707.9742 eV, and the largest force ended at 0.026 eV/Å. Its electrons are even in number, and this run had no unpaired spins. The relaxation and the second sampling of k took 12 min of wall time on 16 CPU cores.

Its atoms are H 1 to 12, N 13 to 24, S 25 to 36, Sr 37 to 59 and La 60. These are the relaxed atoms nearest to the defect, and any others that moved far.

| Atom | From the defect (Å) | Offset x, y, z (Å) | Moved (Å) |
|---|---|---|---|
| La60 (the defect's) | 0.00 | 0.00 0.00 0.00 | 0.03 |
| N23 | 2.31 | 0.00 0.38 2.28 | 0.16 |
| N22 | 2.56 | 1.91 −1.63 −0.52 | 0.14 |
| N16 | 2.57 | −1.91 −1.63 −0.52 | 0.14 |
| H11 | 2.77 | −0.01 0.92 −2.61 | 0.12 |
| H10 | 2.91 | 1.94 −2.14 0.39 | 0.07 |
| H4 | 2.91 | −1.94 −2.14 0.39 | 0.07 |
| S35 | 2.96 | −1.97 2.12 −0.61 | 0.04 |
| S31 | 2.97 | 1.98 2.13 −0.60 | 0.04 |
| H9 | 3.34 | 0.00 0.72 3.26 | 0.16 |
| N21 | 3.51 | 0.00 0.37 −3.49 | 0.08 |
| Sr41 | 3.72 | 0.00 −3.67 −0.61 | 0.06 |
| Sr56 | 3.87 | 2.02 −1.36 −3.01 | 0.02 |
| Sr44 | 3.87 | −2.02 −1.36 −3.01 | 0.03 |

VASP's levels round the last filled one were these, in eV.

```
 k-point     1 :       0.2300    0.2700    0.2920
  band No.  band energies     occupation
    187       1.6828      2.00000
    188       1.7285      2.00000
    189       1.7469      2.00000
    190       1.7696      2.00000
    191       1.7943      2.00000
    192       1.8209      2.00000
    193       5.0103      0.00000
    194       5.0392      0.00000
    195       5.4160      0.00000
    196       5.5790      0.00000
    197       5.6991      0.00000
    198       5.7645      0.00000
```

The mean potential at the atoms differs from the perfect cell's so that −0.167 eV is added to each, and the perfect cell's highest filled level, 1.618 eV, is taken away. The shares are from VASP's projections on the atoms.

| Band | Level (eV) | Filling | Atoms spanned | Largest shares |
|---|---|---|---|---|
| 192 | 0.04 | 1.00 | 16.1 | N15 14%, N19 10%, N17 9% |
| 193 | 3.22 | 0.00 | 22 | La60 12%, Sr58 6%, Sr41 5% |

VASP's potentials at the atoms were these, in eV.

```
       1 -37.8768       2 -37.8892       3 -37.8794       4 -38.1439       5 -37.8953
       6 -37.8954       7 -37.8770       8 -37.9046       9 -38.4754      10 -38.1406
      11 -37.9634      12 -37.9037      13 -66.8761      14 -66.8860      15 -66.8663
      16 -67.1946      17 -66.8614      18 -66.8870      19 -66.8894      20 -66.8932
      21 -66.9438      22 -67.1902      23 -67.5376      24 -66.8951      25 -90.2383
      26 -90.2796      27 -90.2862      28 -90.2745      29 -90.2882      30 -90.2567
      31 -90.4544      32 -90.2918      33 -90.3095      34 -90.2678      35 -90.4341
      36 -90.2555      37 -41.7939      38 -41.7274      39 -41.6554      40 -41.7155
      41 -41.8929      42 -41.7428      43 -41.6124      44 -41.6830      45 -41.7916
      46 -41.7957      47 -41.6068      48 -41.5996      49 -41.9380      50 -41.8546
      51 -41.6615      52 -41.6002      53 -41.8835      54 -41.8006      55 -41.6954
      56 -41.6731      57 -41.7859      58 -41.8428      59 -41.7118      60-105.9919
```

The point-charge model gives +0.169 eV for the images. Beyond 5.39 Å the 27 far atoms' potentials differ from the model's by −0.159 V, with a scatter of 0.038 V. So E_corr = 0.169 − (+1)(−0.159) = +0.328 eV.

E_defect − E_perfect = −707.9742 − (−688.7087) = −19.266 eV.

With the second sampling of k the same atoms gave this.

```
   1 F= -.70815364E+03 E0= -.70815364E+03  d E =-.921233E-48
```

There the difference is −708.1536 − (−688.9046) = −19.249 eV. The error bar is √(0.016² + 0.038² + 0.000²), which is rounded to 0.04 eV.

Against the pure elements, with E_F = 0, E_f = −19.266 + (0.328) + (−14.833) − (−29.514) + (+1)(1.332) = −2.92 ± 0.04 eV. It becomes −2.92 + (−1.85) − (−3.17) = −1.60 eV when N-rich and −2.92 + (−0.62) − (−2.00) = −1.54 eV when N-poor.

##### Charge 0

VASP printed this energy after each step of the relaxation, in eV, and then these last iterations.

```
   1 F= -.70237447E+03 E0= -.70237428E+03  d E =-.383826E-03  mag=     0.9998
   1 F= -.70296349E+03 E0= -.70296336E+03  d E =-.702963E+03  mag=     1.0005
   2 F= -.70298355E+03 E0= -.70298348E+03  d E =-.702984E+03  mag=     1.0001
   3 F= -.70300685E+03 E0= -.70300679E+03  d E =-.703007E+03  mag=     0.9999
   4 F= -.70301338E+03 E0= -.70301335E+03  d E =-.703013E+03  mag=     1.0000
   5 F= -.70301988E+03 E0= -.70301986E+03  d E =-.703020E+03  mag=     0.9998
   6 F= -.70302249E+03 E0= -.70302248E+03  d E =-.703022E+03  mag=     0.9998
   7 F= -.70302407E+03 E0= -.70302406E+03  d E =-.703024E+03  mag=     0.9997
   8 F= -.70302491E+03 E0= -.70302491E+03  d E =-.703025E+03  mag=     0.9997
   9 F= -.70302536E+03 E0= -.70302535E+03  d E =-.703025E+03  mag=     0.9999
   1 F= -.70302552E+03 E0= -.70302551E+03  d E =-.148387E-04  mag=     0.9998

       N       E                     dE             d eps       ncg     rms          rms(c)
...
DAV:   2    -0.703037367744E+03    0.30241E-01   -0.11449E-01  1184   0.110E+00    0.706E-01
DAV:   3    -0.703025049858E+03    0.12318E-01   -0.38539E-02   960   0.625E-01    0.288E-01
DAV:   4    -0.703025535851E+03   -0.48599E-03   -0.18750E-02  1096   0.342E-01    0.208E-01
DAV:   5    -0.703025549924E+03   -0.14074E-04   -0.26885E-03  1288   0.117E-01    0.160E-01
DAV:   6    -0.703025551305E+03   -0.13808E-05   -0.12623E-03   928   0.768E-02    0.971E-02
DAV:   7    -0.703025521883E+03    0.29422E-04   -0.16140E-04   560   0.457E-02
   1 F= -.70302552E+03 E0= -.70302551E+03  d E =-.148387E-04  mag=     0.9998

  free  energy   TOTEN  =      -703.02552188 eV
  energy  without entropy=     -703.02550704  energy(sigma->0) =     -703.02551446
```

It started from PET-MAD's structure, with the bonds round one or two ions bent to hold the extra charge, slightly shaken. In 11 steps F fell by 0.65 eV, E0 ended at −703.0255 eV, and the largest force ended at 0.027 eV/Å. The cell's moment is 1.00 μB. The relaxation and the second sampling of k took 14 min of wall time on 16 CPU cores.

Its atoms are H 1 to 12, N 13 to 24, S 25 to 36, Sr 37 to 59 and La 60. These are the relaxed atoms nearest to the defect, and any others that moved far or hold much spin, with the moments that VASP found in their spheres.

| Atom | From the defect (Å) | Offset x, y, z (Å) | Moved (Å) | Moment (μB) |
|---|---|---|---|---|
| La60 (the defect's) | 0.00 | 0.00 0.00 0.00 | 0.06 | 0.05 |
| N23 | 2.34 | 0.03 0.33 2.32 | 0.18 | 0.00 |
| N22 | 2.56 | 1.91 −1.65 −0.45 | 0.16 | 0.00 |
| N16 | 2.57 | −1.93 −1.64 −0.47 | 0.14 | 0.00 |
| H11 | 2.74 | −0.03 0.92 −2.58 | 0.14 | 0.00 |
| H4 | 2.93 | −1.91 −2.17 0.42 | 0.09 | 0.00 |
| S35 | 2.96 | −1.98 2.13 −0.55 | 0.03 | −0.01 |
| S31 | 2.97 | 2.00 2.13 −0.54 | 0.03 | 0.00 |
| H10 | 3.01 | 2.00 −2.21 0.42 | 0.04 | 0.00 |
| H9 | 3.37 | 0.00 0.69 3.29 | 0.17 | 0.00 |
| N21 | 3.44 | 0.03 0.32 −3.43 | 0.11 | 0.00 |
| Sr41 | 3.73 | 0.03 −3.69 −0.56 | 0.06 | 0.02 |
| Sr44 | 3.86 | −2.00 −1.40 −2.98 | 0.04 | 0.01 |
| Sr56 | 3.87 | 2.04 −1.41 −2.98 | 0.04 | 0.01 |

VASP's levels round the last filled one were these, in eV.

```
 spin component 1
 k-point     1 :       0.2300    0.2700    0.2920
  band No.  band energies     occupation
    188       1.7078      1.00000
    189       1.7208      1.00000
    190       1.7433      1.00000
    191       1.7710      1.00000
    192       1.7965      1.00000
    193       4.8801      0.99987
    194       4.9876      0.00004
    195       5.3868      0.00000
    196       5.5365      0.00000
    197       5.6322      0.00000
    198       5.7180      0.00000
    199       5.7943      0.00000
 spin component 2
 k-point     1 :       0.2300    0.2700    0.2920
  band No.  band energies     occupation
    187       1.6673      1.00000
    188       1.7128      1.00000
    189       1.7271      1.00000
    190       1.7487      1.00000
    191       1.7740      1.00000
    192       1.8000      1.00000
    193       4.9846      0.00009
    194       5.0150      0.00000
    195       5.4260      0.00000
    196       5.5855      0.00000
    197       5.6801      0.00000
    198       5.7533      0.00000
```

The mean potential at the atoms differs from the perfect cell's so that −0.152 eV is added to each, and the perfect cell's highest filled level, 1.618 eV, is taken away. The shares are from VASP's projections on the atoms.

| Spin | Band | Level (eV) | Filling | Atoms spanned | Largest shares |
|---|---|---|---|---|---|
| up | 193 | 3.11 | 1.00 | 21.2 | La60 13%, Sr58 6%, Sr41 6% |
| up | 194 | 3.22 | 0.00 | 22.6 | La60 12%, Sr50 6%, Sr49 6% |
| down | 192 | 0.03 | 1.00 | 17.9 | N15 12%, N19 9%, N17 9% |
| down | 193 | 3.21 | 0.00 | 22.4 | La60 12%, Sr58 6%, Sr41 5% |

The orbital that holds the electron, or part of it, spans 21.2 atoms and lies near the conduction band's edge, so the electron has gone to the band. From this start the defect doesn't localise that carrier, so this isn't counted as a charge state of its own. The carrier is taken as free, which leaves out any weaker binding.

##### Its transition levels

Only charge +1 counts as a state of its own, so no level is found.

#### The P-on-S substitute, on site S1

##### Charge +1, with two parallel spins

VASP printed this energy after each step of the relaxation, in eV, and then these last iterations.

```
   1 F= -.68812532E+03 E0= -.68812532E+03  d E =-.116383E-05  mag=     2.0000
   1 F= -.68822721E+03 E0= -.68822721E+03  d E =-.688227E+03  mag=     2.0000
   2 F= -.68825103E+03 E0= -.68825103E+03  d E =-.688251E+03  mag=     2.0000
   3 F= -.68825433E+03 E0= -.68825433E+03  d E =-.688254E+03  mag=     2.0000
   4 F= -.68826211E+03 E0= -.68826211E+03  d E =-.688262E+03  mag=     2.0000
   5 F= -.68826285E+03 E0= -.68826285E+03  d E =-.688263E+03  mag=     2.0000
   1 F= -.68826359E+03 E0= -.68826359E+03  d E =-.126184E-19  mag=     2.0000

       N       E                     dE             d eps       ncg     rms          rms(c)
DAV:   1    -0.688344891786E+03   -0.68834E+03   -0.24074E+00   936   0.394E+00    0.220E+00
DAV:   2    -0.688283234479E+03    0.61657E-01   -0.17399E-01   840   0.108E+00    0.999E-01
DAV:   3    -0.688262345618E+03    0.20889E-01   -0.84674E-02   912   0.865E-01    0.391E-01
DAV:   4    -0.688263453578E+03   -0.11080E-02   -0.18164E-02   912   0.313E-01    0.255E-01
DAV:   5    -0.688263599577E+03   -0.14600E-03   -0.36845E-03  1168   0.105E-01    0.167E-01
DAV:   6    -0.688263594387E+03    0.51900E-05   -0.21780E-04   544   0.365E-02
   1 F= -.68826359E+03 E0= -.68826359E+03  d E =-.126184E-19  mag=     2.0000

  free  energy   TOTEN  =      -688.26359439 eV
  energy  without entropy=     -688.26359439  energy(sigma->0) =     -688.26359439
```

It has 2 holes more than the nominal charges would give. It started from the neutral state's atoms. In 7 steps F fell by 0.14 eV, E0 ended at −688.2636 eV, and the largest force ended at 0.021 eV/Å. The cell's moment was held at 2.00 μB. The relaxation and the second sampling of k took 8 min of wall time on 16 CPU cores.

Its atoms are H 1 to 12, N 13 to 24, P 25, S 26 to 36 and Sr 37 to 60. These are the relaxed atoms nearest to the defect, and any others that moved far or hold much spin, with the moments that VASP found in their spheres.

| Atom | From the defect (Å) | Offset x, y, z (Å) | Moved (Å) | Moment (μB) |
|---|---|---|---|---|
| P25 (the defect's) | 0.00 | 0.00 0.00 0.00 | 0.10 | 0.56 |
| Sr54 | 3.06 | 0.01 0.27 −3.05 | 0.13 | 0.00 |
| H1 | 3.08 | −2.02 −1.24 −1.96 | 0.03 | 0.00 |
| Sr39 | 3.08 | −2.07 −2.14 0.76 | 0.16 | 0.01 |
| Sr59 | 3.09 | 2.10 −2.14 0.75 | 0.15 | 0.01 |
| H11 | 3.09 | 2.04 −1.24 −1.96 | 0.03 | 0.00 |
| Sr58 | 3.13 | 0.01 0.20 3.13 | 0.05 | 0.00 |
| Sr37 | 3.14 | −2.04 2.39 0.06 | 0.09 | 0.01 |
| Sr57 | 3.15 | 2.06 2.37 0.06 | 0.08 | 0.01 |
| N16 | 3.76 | 0.00 −3.76 0.09 | 0.04 | 0.13 |
| N15 | 3.90 | −1.99 −1.65 −2.92 | 0.04 | 0.03 |
| H12 | 3.90 | 0.02 3.75 1.06 | 0.03 | 0.00 |
| N21 | 3.91 | 2.02 −1.65 −2.92 | 0.03 | 0.03 |
| S26 | 3.92 | −3.92 0.08 0.05 | 0.08 | 0.04 |

VASP's levels round the last filled one were these, in eV.

```
 spin component 1
 k-point     1 :       0.2300    0.2700    0.2920
  band No.  band energies     occupation
    187       1.5165      1.00000
    188       1.5330      1.00000
    189       1.5421      1.00000
    190       1.6187      1.00000
    191       1.6345      1.00000
    192       1.6624      1.00000
    193       4.9156      0.00000
    194       4.9466      0.00000
    195       5.3592      0.00000
    196       5.5231      0.00000
    197       5.6780      0.00000
    198       5.7081      0.00000
 spin component 2
 k-point     1 :       0.2300    0.2700    0.2920
  band No.  band energies     occupation
    185       1.5369      1.00000
    186       1.5532      1.00000
    187       1.5760      1.00000
    188       1.6474      1.00000
    189       1.6596      1.00000
    190       1.7090      1.00000
    191       2.0986      0.00000
    192       2.3938      0.00000
    193       4.9345      0.00000
    194       4.9656      0.00000
    195       5.3748      0.00000
    196       5.5382      0.00000
```

The mean potential at the atoms differs from the perfect cell's so that −0.021 eV is added to each, and the perfect cell's highest filled level, 1.618 eV, is taken away. The shares are from VASP's projections on the atoms.

| Spin | Band | Level (eV) | Filling | Atoms spanned | Largest shares |
|---|---|---|---|---|---|
| up | 192 | 0.02 | 1.00 | 13.8 | N23 14%, N19 13%, N13 10% |
| up | 193 | 3.28 | 0.00 | 24.9 | Sr37 6%, Sr41 6%, Sr54 6% |
| down | 190 | 0.07 | 1.00 | 13 | P25 17%, N23 12%, N13 12% |
| down | 191 | 0.46 | 0.00 | 4.4 | P25 43%, N16 19%, N24 5% |
| down | 192 | 0.76 | 0.00 | 2.9 | P25 58%, S26 7%, S32 7% |

VASP's potentials at the atoms were these, in eV.

```
       1 -37.9898       2 -38.1870       3 -38.0787       4 -38.3681       5 -38.0385
       6 -38.0701       7 -38.0463       8 -38.2332       9 -38.0624      10 -38.0805
      11 -37.9802      12 -38.1275      13 -67.0498      14 -67.2055      15 -67.0914
      16 -67.5456      17 -67.0436      18 -67.0824      19 -67.0377      20 -67.2351
      21 -67.0781      22 -67.0981      23 -67.0464      24 -67.1887      25 -88.4211
      26 -90.6115      27 -90.4148      28 -90.4745      29 -90.4316      30 -90.4636
      31 -90.4040      32 -90.6030      33 -90.4348      34 -90.4843      35 -90.3993
      36 -90.4138      37 -42.0339      38 -41.9033      39 -41.9244      40 -41.7974
      41 -42.0419      42 -41.9272      43 -41.8190      44 -41.7942      45 -42.0107
      46 -41.9021      47 -41.8589      48 -41.7586      49 -42.0845      50 -41.9134
      51 -41.8161      52 -41.8386      53 -41.9265      54 -41.8389      55 -41.8330
      56 -41.8060      57 -42.0043      58 -41.8966      59 -41.8945      60 -41.7673
```

The point-charge model gives +0.169 eV for the images. Beyond 5.39 Å the 28 far atoms' potentials differ from the model's by +0.039 V, with a scatter of 0.052 V. So E_corr = 0.169 − (+1)(0.039) = +0.130 eV.

E_defect − E_perfect = −688.2636 − (−688.7087) = 0.445 eV.

With the second sampling of k the same atoms gave this.

```
   1 F= -.68853399E+03 E0= -.68853399E+03  d E =-.169439E-22  mag=     2.0000
```

There the difference is −688.5340 − (−688.9046) = 0.371 eV. The error bar is √(0.075² + 0.052² + 0.001²), which is rounded to 0.09 eV.

Against the pure elements, with E_F = 0, E_f = 0.445 + (0.130) + (−7.878) − (−8.894) + (+1)(1.332) = 2.92 ± 0.09 eV. It becomes 2.92 + (−3.07) − (−0.65) = 0.50 eV when N-rich and 2.92 + (−4.30) − (−1.88) = 0.50 eV when N-poor.

##### Charge +1, another start

VASP printed this energy after each step of the relaxation, in eV, and then these last iterations.

```
   1 F= -.68777936E+03 E0= -.68777238E+03  d E =-.139665E-01
   1 F= -.68779869E+03 E0= -.68779159E+03  d E =-.687799E+03
   2 F= -.68780751E+03 E0= -.68780052E+03  d E =-.687808E+03
   3 F= -.68780838E+03 E0= -.68780145E+03  d E =-.687808E+03
   4 F= -.68781158E+03 E0= -.68780472E+03  d E =-.687812E+03
   1 F= -.68781190E+03 E0= -.68780526E+03  d E =-.132780E-01

       N       E                     dE             d eps       ncg     rms          rms(c)
...
DAV:   4    -0.687818594119E+03    0.17205E-01   -0.14959E-01   496   0.693E-01    0.840E-01
DAV:   5    -0.687814053450E+03    0.45407E-02   -0.54096E-02   448   0.455E-01    0.833E-01
DAV:   6    -0.687812370738E+03    0.16827E-02   -0.31199E-02   544   0.223E-01    0.450E-01
DAV:   7    -0.687811844531E+03    0.52621E-03   -0.66417E-03   496   0.136E-01    0.222E-01
DAV:   8    -0.687811967281E+03   -0.12275E-03   -0.12892E-03   368   0.726E-02    0.163E-01
DAV:   9    -0.687811903668E+03    0.63613E-04   -0.64569E-04   288   0.495E-02
   1 F= -.68781190E+03 E0= -.68780526E+03  d E =-.132780E-01

  free  energy   TOTEN  =      -687.81190367 eV
  energy  without entropy=     -687.79862565  energy(sigma->0) =     -687.80526466
```

It has 2 holes more than the nominal charges would give. It started from the neutral state's atoms. In 6 steps F fell by 0.03 eV, E0 ended at −687.8053 eV, and the largest force ended at 0.025 eV/Å. Its electrons are even in number, and this run had no unpaired spins. The relaxation and the second sampling of k took 9 min of wall time on 16 CPU cores.

Its atoms are H 1 to 12, N 13 to 24, P 25, S 26 to 36 and Sr 37 to 60. These are the relaxed atoms nearest to the defect, and any others that moved far.

| Atom | From the defect (Å) | Offset x, y, z (Å) | Moved (Å) |
|---|---|---|---|
| P25 (the defect's) | 0.00 | 0.00 0.00 0.00 | 0.07 |
| Sr54 | 3.04 | 0.03 0.22 −3.03 | 0.10 |
| Sr39 | 3.05 | −2.00 −2.18 0.73 | 0.12 |
| Sr59 | 3.07 | 2.05 −2.17 0.71 | 0.11 |
| Sr37 | 3.08 | −2.00 2.34 0.05 | 0.07 |
| H1 | 3.08 | −1.99 −1.28 −1.98 | 0.02 |
| Sr57 | 3.09 | 2.04 2.32 0.05 | 0.05 |
| Sr58 | 3.10 | 0.02 0.18 3.09 | 0.03 |
| H11 | 3.11 | 2.05 −1.27 −1.97 | 0.03 |
| H12 | 3.87 | 0.03 3.73 1.04 | 0.01 |
| N16 | 3.88 | 0.01 −3.88 0.11 | 0.06 |
| S26 | 3.89 | −3.89 0.04 0.04 | 0.10 |
| N15 | 3.93 | −1.99 −1.70 −2.93 | 0.03 |
| N21 | 3.94 | 2.04 −1.69 −2.92 | 0.03 |

VASP's levels round the last filled one were these, in eV.

```
 k-point     1 :       0.2300    0.2700    0.2920
  band No.  band energies     occupation
    186       1.4989      2.00000
    187       1.5345      2.00000
    188       1.5829      2.00000
    189       1.6058      2.00000
    190       1.7403      2.00000
    191       1.7988      1.69697
    192       1.8279      0.30303
    193       4.9148      0.00000
    194       4.9490      0.00000
    195       5.3690      0.00000
    196       5.5347      0.00000
    197       5.6881      0.00000
```

The mean potential at the atoms differs from the perfect cell's so that +0.004 eV is added to each, and the perfect cell's highest filled level, 1.618 eV, is taken away. The shares are from VASP's projections on the atoms.

| Band | Level (eV) | Filling | Atoms spanned | Largest shares |
|---|---|---|---|---|
| 190 | 0.13 | 1.00 | 6.4 | P25 36%, N23 9%, N13 8% |
| 191 | 0.18 | 0.85 | 6.4 | P25 34%, N16 17%, N20 6% |
| 192 | 0.21 | 0.15 | 6.3 | P25 37%, S26 7%, S32 7% |

VASP's potentials at the atoms were these, in eV.

```
       1 -38.0036       2 -38.2106       3 -38.1109       4 -38.1509       5 -38.0940
       6 -38.1334       7 -38.0986       8 -38.2401       9 -38.1062      10 -38.1544
      11 -38.0273      12 -38.1516      13 -67.1078      14 -67.3006      15 -67.1641
      16 -67.2092      17 -67.1288      18 -67.1949      19 -67.1024      20 -67.2898
      21 -67.1913      22 -67.2273      23 -67.1085      24 -67.1888      25 -87.7919
      26 -90.7337      27 -90.4284      28 -90.5170      29 -90.4529      30 -90.5152
      31 -90.4420      32 -90.7123      33 -90.4698      34 -90.5112      35 -90.4386
      36 -90.4504      37 -41.9537      38 -41.9567      39 -41.8256      40 -41.8178
      41 -41.9806      42 -41.9609      43 -41.8466      44 -41.8385      45 -42.0518
      46 -41.9469      47 -41.8790      48 -41.8031      49 -42.0432      50 -41.9599
      51 -41.8728      52 -41.8483      53 -41.9721      54 -41.8509      55 -41.8538
      56 -41.8433      57 -41.9395      58 -41.8792      59 -41.8407      60 -41.7957
```

The point-charge model gives +0.169 eV for the images. Beyond 5.39 Å the 28 far atoms' potentials differ from the model's by +0.082 V, with a scatter of 0.055 V. So E_corr = 0.169 − (+1)(0.082) = +0.087 eV.

E_defect − E_perfect = −687.8053 − (−688.7087) = 0.903 eV.

With the second sampling of k the same atoms gave this.

```
   1 F= -.68810435E+03 E0= -.68809635E+03  d E =-.160005E-01
```

There the difference is −688.0964 − (−688.9046) = 0.808 eV. The error bar is √(0.095² + 0.055² + 0.001²), which is rounded to 0.11 eV.

Against the pure elements, with E_F = 0, E_f = 0.903 + (0.087) + (−7.878) − (−8.894) + (+1)(1.332) = 3.34 ± 0.11 eV. It becomes 3.34 + (−3.07) − (−0.65) = 0.92 eV when N-rich and 3.34 + (−4.30) − (−1.88) = 0.92 eV when N-poor. The first start shown for this charge has a formation energy lower by 0.415 eV, and that one counts.

##### Charge 0

VASP printed this energy after each step of the relaxation, in eV, and then these last iterations.

```
   1 F= -.68567647E+03 E0= -.68567647E+03  d E =-.719218E-14  mag=     1.0000
   1 F= -.68617065E+03 E0= -.68617065E+03  d E =-.686171E+03  mag=     1.0001
   2 F= -.68621032E+03 E0= -.68621032E+03  d E =-.686210E+03  mag=     1.0004
   3 F= -.68625340E+03 E0= -.68625340E+03  d E =-.686253E+03  mag=     1.0014
   4 F= -.68625604E+03 E0= -.68625604E+03  d E =-.686256E+03  mag=     1.0002
   5 F= -.68626631E+03 E0= -.68626631E+03  d E =-.686266E+03  mag=     0.9996
   6 F= -.68626607E+03 E0= -.68626607E+03  d E =-.686266E+03  mag=     0.9998
   7 F= -.68626814E+03 E0= -.68626814E+03  d E =-.686268E+03  mag=     0.9999
   1 F= -.68626821E+03 E0= -.68626821E+03  d E =-.968313E-51  mag=     1.0000

       N       E                     dE             d eps       ncg     rms          rms(c)
DAV:   1    -0.686362641193E+03   -0.68636E+03   -0.25164E+00   960   0.407E+00    0.225E+00
DAV:   2    -0.686293252765E+03    0.69388E-01   -0.22734E-01   840   0.122E+00    0.104E+00
DAV:   3    -0.686267862856E+03    0.25390E-01   -0.83738E-02   992   0.914E-01    0.436E-01
DAV:   4    -0.686268183775E+03   -0.32092E-03   -0.32552E-02   896   0.435E-01    0.300E-01
DAV:   5    -0.686268302303E+03   -0.11853E-03   -0.60353E-03  1232   0.139E-01    0.235E-01
DAV:   6    -0.686268205324E+03    0.96979E-04   -0.95754E-04   704   0.669E-02
   1 F= -.68626821E+03 E0= -.68626821E+03  d E =-.968313E-51  mag=     1.0000

  free  energy   TOTEN  =      -686.26820532 eV
  energy  without entropy=     -686.26820532  energy(sigma->0) =     -686.26820532
```

It has 1 hole more than the nominal charges would give. It started from PET-MAD's structure, with the bonds round one or two ions bent to hold the extra charge, slightly shaken. In 9 steps F fell by 0.59 eV, E0 ended at −686.2682 eV, and the largest force ended at 0.030 eV/Å. The cell's moment is 1.00 μB. The relaxation and the second sampling of k took 13 min of wall time on 16 CPU cores.

Its atoms are H 1 to 12, N 13 to 24, P 25, S 26 to 36 and Sr 37 to 60. These are the relaxed atoms nearest to the defect, and any others that moved far or hold much spin, with the moments that VASP found in their spheres.

| Atom | From the defect (Å) | Offset x, y, z (Å) | Moved (Å) | Moment (μB) |
|---|---|---|---|---|
| P25 (the defect's) | 0.00 | 0.00 0.00 0.00 | 0.07 | 0.32 |
| Sr54 | 3.02 | 0.01 0.19 −3.02 | 0.08 | 0.00 |
| Sr39 | 3.04 | −2.00 −2.16 0.73 | 0.10 | 0.01 |
| Sr59 | 3.04 | 2.01 −2.17 0.73 | 0.11 | 0.01 |
| Sr37 | 3.06 | −2.00 2.32 0.06 | 0.05 | 0.01 |
| Sr57 | 3.06 | 2.01 2.32 0.06 | 0.05 | 0.01 |
| H1 | 3.08 | −1.96 −1.31 −1.98 | 0.05 | 0.00 |
| Sr58 | 3.09 | 0.00 0.18 3.08 | 0.02 | 0.00 |
| H11 | 3.09 | 1.98 −1.31 −1.98 | 0.04 | 0.00 |
| H12 | 3.88 | 0.02 3.74 1.04 | 0.01 | 0.00 |
| N16 | 3.90 | −0.01 −3.90 0.13 | 0.08 | 0.00 |
| S26 | 3.94 | −3.94 0.04 0.06 | 0.07 | 0.03 |
| S32 | 3.94 | 3.94 0.02 0.06 | 0.08 | 0.03 |
| N15 | 3.96 | −2.02 −1.72 −2.94 | 0.03 | 0.00 |

VASP's levels round the last filled one were these, in eV.

```
 spin component 1
 k-point     1 :       0.2300    0.2700    0.2920
  band No.  band energies     occupation
    187       1.5519      1.00000
    188       1.5648      1.00000
    189       1.5945      1.00000
    190       1.6181      1.00000
    191       1.7873      1.00000
    192       1.8556      1.00000
    193       4.8843      0.00000
    194       4.9282      0.00000
    195       5.3449      0.00000
    196       5.5104      0.00000
    197       5.6635      0.00000
    198       5.6962      0.00000
 spin component 2
 k-point     1 :       0.2300    0.2700    0.2920
  band No.  band energies     occupation
    186       1.5264      1.00000
    187       1.5704      1.00000
    188       1.5883      1.00000
    189       1.6107      1.00000
    190       1.9077      1.00000
    191       1.9739      1.00000
    192       2.8099      0.00000
    193       4.9016      0.00000
    194       4.9320      0.00000
    195       5.3531      0.00000
    196       5.5111      0.00000
    197       5.6783      0.00000
```

The mean potential at the atoms differs from the perfect cell's so that −0.012 eV is added to each, and the perfect cell's highest filled level, 1.618 eV, is taken away. The shares are from VASP's projections on the atoms.

| Spin | Band | Level (eV) | Filling | Atoms spanned | Largest shares |
|---|---|---|---|---|---|
| up | 191 | 0.16 | 1.00 | 6 | P25 38%, N13 7%, N23 6% |
| up | 192 | 0.23 | 1.00 | 6 | P25 35%, N16 18%, N20 7% |
| up | 193 | 3.25 | 0.00 | 25.6 | Sr37 5%, Sr41 5%, Sr45 5% |
| down | 190 | 0.28 | 1.00 | 4.1 | P25 48%, S34 5%, N13 5% |
| down | 191 | 0.34 | 1.00 | 4.8 | P25 42%, N16 14%, N20 6% |
| down | 192 | 1.18 | 0.00 | 2.6 | P25 61%, S26 6%, S32 6% |

E_defect − E_perfect = −686.2682 − (−688.7087) = 2.440 eV.

With the second sampling of k the same atoms gave this.

```
   1 F= -.68648935E+03 E0= -.68648935E+03  d E =-.246133E-16  mag=     1.0000
```

There the difference is −686.4893 − (−688.9046) = 2.415 eV. The error bar is √(0.025² + 0.000²), which is rounded to 0.03 eV.

Against the pure elements, with E_F = 0, E_f = 2.440 + (−7.878) − (−8.894) = 3.46 ± 0.03 eV. It becomes 3.46 + (−3.07) − (−0.65) = 1.03 eV when N-rich and 3.46 + (−4.30) − (−1.88) = 1.03 eV when N-poor.

##### Charge −1

VASP printed this energy after each step of the relaxation, in eV, and then these last iterations.

```
   1 F= -.68345179E+03 E0= -.68345179E+03  d E =-.106544E-19
   1 F= -.68353550E+03 E0= -.68353550E+03  d E =-.683536E+03
   2 F= -.68364639E+03 E0= -.68364639E+03  d E =-.683646E+03
   3 F= -.68364587E+03 E0= -.68364587E+03  d E =-.683646E+03
   4 F= -.68366201E+03 E0= -.68366201E+03  d E =-.683662E+03
   5 F= -.68366371E+03 E0= -.68366371E+03  d E =-.683664E+03
   6 F= -.68366610E+03 E0= -.68366610E+03  d E =-.683666E+03
   7 F= -.68366614E+03 E0= -.68366614E+03  d E =-.683666E+03
   8 F= -.68366692E+03 E0= -.68366692E+03  d E =-.683667E+03
   1 F= -.68366692E+03 E0= -.68366692E+03  d E =-.348763E-42

       N       E                     dE             d eps       ncg     rms          rms(c)
DAV:   1    -0.683719218941E+03   -0.68372E+03   -0.13954E+00   456   0.297E+00    0.197E+00
DAV:   2    -0.683680913083E+03    0.38306E-01   -0.11839E-01   420   0.887E-01    0.767E-01
DAV:   3    -0.683666810509E+03    0.14103E-01   -0.47588E-02   448   0.648E-01    0.314E-01
DAV:   4    -0.683666926052E+03   -0.11554E-03   -0.16050E-02   464   0.310E-01    0.233E-01
DAV:   5    -0.683666946672E+03   -0.20619E-04   -0.31464E-03   584   0.102E-01    0.152E-01
DAV:   6    -0.683666922752E+03    0.23920E-04   -0.29339E-04   296   0.413E-02
   1 F= -.68366692E+03 E0= -.68366692E+03  d E =-.348763E-42

  free  energy   TOTEN  =      -683.66692275 eV
  energy  without entropy=     -683.66692275  energy(sigma->0) =     -683.66692275
```

At this charge every ion could keep its nominal one. It started from the perfect crystal's positions, slightly shaken. In 10 steps F fell by 0.22 eV, E0 ended at −683.6669 eV, and the largest force ended at 0.019 eV/Å. Its electrons are even in number, and this run had no unpaired spins. The relaxation and the second sampling of k took 8 min of wall time on 16 CPU cores.

Its atoms are H 1 to 12, N 13 to 24, P 25, S 26 to 36 and Sr 37 to 60. These are the relaxed atoms nearest to the defect, and any others that moved far.

| Atom | From the defect (Å) | Offset x, y, z (Å) | Moved (Å) |
|---|---|---|---|
| P25 (the defect's) | 0.00 | 0.00 0.00 0.00 | 0.08 |
| Sr39 | 2.96 | −2.00 −2.06 0.71 | 0.03 |
| Sr54 | 2.96 | 0.00 0.21 −2.95 | 0.04 |
| Sr59 | 2.97 | 2.00 −2.07 0.71 | 0.03 |
| Sr57 | 2.98 | 1.99 2.22 0.05 | 0.07 |
| Sr37 | 2.99 | −1.99 2.23 0.06 | 0.06 |
| Sr58 | 3.03 | −0.01 0.20 3.03 | 0.07 |
| H1 | 3.05 | −1.91 −1.30 −1.99 | 0.10 |
| H11 | 3.05 | 1.92 −1.30 −1.99 | 0.10 |
| H12 | 3.85 | 0.00 3.70 1.04 | 0.04 |
| N16 | 3.89 | 0.00 −3.89 0.15 | 0.08 |
| N15 | 3.96 | −2.04 −1.71 −2.93 | 0.05 |
| N21 | 3.96 | 2.04 −1.72 −2.93 | 0.05 |
| S32 | 4.07 | 4.07 0.05 0.08 | 0.06 |

VASP's levels round the last filled one were these, in eV.

```
 k-point     1 :       0.2300    0.2700    0.2920
  band No.  band energies     occupation
    187       1.5239      2.00000
    188       1.5590      2.00000
    189       1.5704      2.00000
    190       2.3664      2.00000
    191       2.4201      2.00000
    192       2.5341      2.00000
    193       4.8636      0.00000
    194       4.8990      0.00000
    195       5.3209      0.00000
    196       5.4872      0.00000
    197       5.6480      0.00000
    198       5.6818      0.00000
```

The mean potential at the atoms differs from the perfect cell's so that +0.016 eV is added to each, and the perfect cell's highest filled level, 1.618 eV, is taken away. The shares are from VASP's projections on the atoms.

| Band | Level (eV) | Filling | Atoms spanned | Largest shares |
|---|---|---|---|---|
| 190 | 0.76 | 1.00 | 2.8 | P25 59%, Sr54 6%, Sr58 6% |
| 191 | 0.82 | 1.00 | 3 | P25 56%, N16 6%, N20 4% |
| 192 | 0.93 | 1.00 | 2.7 | P25 59%, S26 4%, S32 4% |
| 193 | 3.26 | 0.00 | 25.2 | Sr38 6%, Sr42 6%, Sr46 6% |

VASP's potentials at the atoms were these, in eV.

```
       1 -37.9974       2 -38.1410       3 -38.1696       4 -38.1241       5 -38.2445
       6 -38.2356       7 -38.2334       8 -38.1638       9 -38.1587      10 -38.2148
      11 -37.9759      12 -38.1672      13 -67.1211      14 -67.1260      15 -67.0743
      16 -67.0734      17 -67.1887      18 -67.1946      19 -67.2081      20 -67.1223
      21 -67.0552      22 -67.1787      23 -67.1169      24 -67.1150      25 -85.8364
      26 -90.4965      27 -90.5218      28 -90.5575      29 -90.5358      30 -90.5512
      31 -90.5469      32 -90.4981      33 -90.5656      34 -90.5329      35 -90.5505
      36 -90.5493      37 -41.8682      38 -42.0930      39 -41.6703      40 -41.9021
      41 -42.0209      42 -42.0978      43 -41.8612      44 -41.9577      45 -42.0515
      46 -42.0993      47 -41.9040      48 -41.9143      49 -42.0018      50 -42.0922
      51 -41.9545      52 -41.8853      53 -42.0561      54 -41.8347      55 -41.8451
      56 -41.9041      57 -41.8533      58 -41.8800      59 -41.7041      60 -41.9192
```

The point-charge model gives +0.169 eV for the images. Beyond 5.39 Å the 28 far atoms' potentials differ from the model's by −0.007 V, with a scatter of 0.027 V. So E_corr = 0.169 − (−1)(−0.007) = +0.162 eV.

E_defect − E_perfect = −683.6669 − (−688.7087) = 5.042 eV.

With the second sampling of k the same atoms gave this.

```
   1 F= -.68385975E+03 E0= -.68385975E+03  d E =-.416059E-33
```

There the difference is −683.8597 − (−688.9046) = 5.045 eV. The error bar is √(0.003² + 0.027² + 0.000²), which is rounded to 0.03 eV.

Against the pure elements, with E_F = 0, E_f = 5.042 + (0.162) + (−7.878) − (−8.894) + (−1)(1.332) = 4.89 ± 0.03 eV. It becomes 4.89 + (−3.07) − (−0.65) = 2.46 eV when N-rich and 4.89 + (−4.30) − (−1.88) = 2.46 eV when N-poor.

##### Its transition levels

Its lowest states cross where E_F = (3.46 − (2.92))/1 = 0.53 eV, from +1 to 0 and E_F = (4.89 − (3.46))/1 = 1.43 eV, from 0 to −1.

### All the dopants' energies

| Dopant | Charge | N-rich (eV) | N-poor (eV) | Error bar (eV) |
|---|---|---|---|---|
| Ag-on-Sr substitute | +1 | 3.25 | 4.48 | 0.13 |
| Ag-on-Sr substitute | 0 | 3.60 | 4.82 | 0.10 |
| Ag-on-Sr substitute | −1 | 4.21 | 5.44 | 0.07 |
| Cl-on-S substitute | +1 | −2.08 | −2.69 | 0.04 |
| O-on-N substitute | +1 | −0.56 | −0.50 | 0.05 |
| La-on-Sr substitute | +1 | −1.60 | −1.54 | 0.04 |
| P-on-S substitute | +1 | 0.50 | 0.50 | 0.09 |
| P-on-S substitute | 0 | 1.03 | 1.03 | 0.03 |
| P-on-S substitute | −1 | 2.46 | 2.46 | 0.03 |

These are for a Fermi level at the valence band's top. A value that stays negative at the crystal's own Fermi level means that the dopant would alloy with it, or form a compound that wasn't counted.

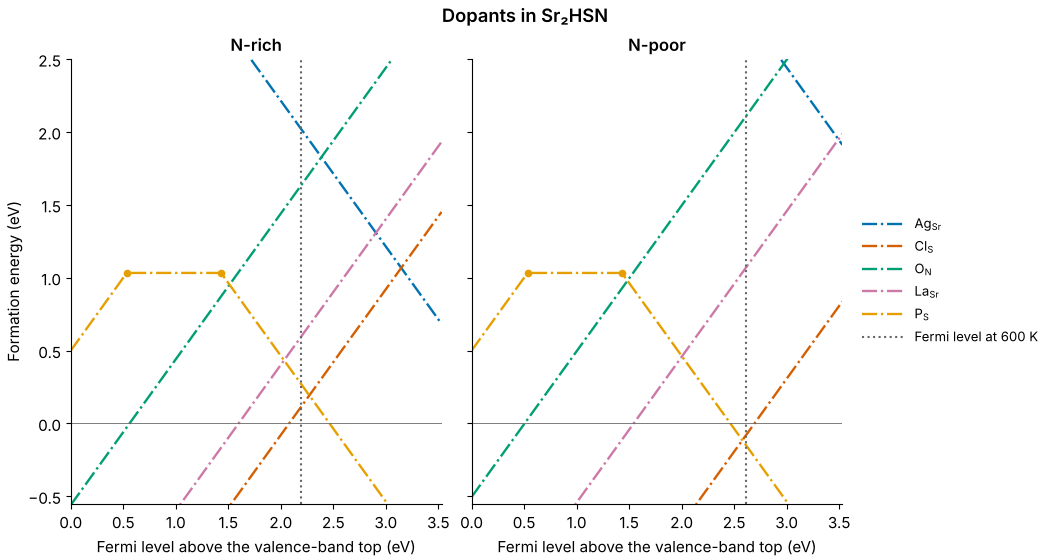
Each dopant's formation energy against the Fermi level, in the lowest of the charge states that gave an energy, under N-rich and N-poor conditions. A line's slope is the charge, and a dot is a transition level. Each dopant is as rich as its element and the binaries that were calculated allow, and its subscript is the site that it takes, or i between the sites. The dotted line is the Fermi level at which the undoped crystal is neutral at 600 K. Lines above 2.5 eV or below −0.5 eV are cut off.

| Dopant | Transition levels (eV above the valence band's top) |
|---|---|
| Ag-on-Sr substitute | (+1/0) at 0.35 ± 0.06; (0/−1) at 0.62 ± 0.12; at +1 a hole is mainly on a host N |
| Cl-on-S substitute | +1 throughout, of the charges tried |
| O-on-N substitute | +1 throughout, of the charges tried |
| La-on-Sr substitute | +1 throughout, of the charges tried |
| P-on-S substitute | (+1/0) at 0.53 ± 0.07; (0/−1) at 1.43 ± 0.04 |

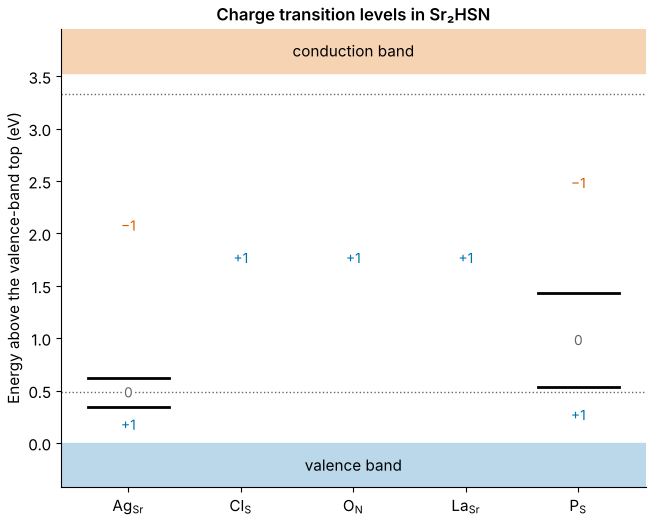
Each dopant's transition levels in the gap, as black bars, with the charge that it takes for a Fermi level between them. Only some charges were tried, so a level can be missing, most of all for a dear defect. One without a bar keeps one of those charges across the gap, and a range too narrow for a label has none. The band edges are HSE06's, and the dotted lines are those of r²SCAN+rVV10.

### What doping would give

For each dopant the neutrality of the crystal was solved again, with 1.0×10¹⁸ of its atoms per cm³ put in whether or not they would dissolve. The native defects reach equilibrium with them at 600 K, and all are then frozen and cooled to 300 K. Where native defects are cheap they take up a dopant's charge, and the carriers stay near the undoped crystal's, which has under 1 holes and under 1 electrons per cm³ when N-rich and under 1 holes and 4.9×10³ electrons per cm³ when N-poor.

| Dopant | Condition | Fermi level at 600 K (eV) | Commonest native defect (cm⁻³) | Fermi level at 300 K (eV) | Free holes (cm⁻³) | Free electrons (cm⁻³) | Self-trapped carriers (cm⁻³) | The sought free carrier, middle 68% of 150 draws from the error bars |
|---|---|---|---|---|---|---|---|---|
| Ag-on-Sr substitute | N-rich | 1.71 | H interstitial, 1.0×10¹⁸ | 1.61 | under 1 | under 1 | under 1 | holes, under 1 |
| Ag-on-Sr substitute | N-poor | 2.58 | H-on-S antisite, 1.4×10¹⁸ | 2.61 | under 1 | 2.7×10³ | under 1 | holes, under 1 |
| Cl-on-S substitute | N-rich | 2.68 | H vacancy, 8.7×10¹⁷ | 3.13 | under 1 | 1.9×10¹² | under 1 | electrons, 7.7×10¹¹ to 3.2×10¹² |
| Cl-on-S substitute | N-poor | 2.64 | H vacancy, 1.3×10¹⁸ | 2.64 | under 1 | 8.9×10³ | under 1 | electrons, 3.3×10² to 2.2×10⁵ |
| O-on-N substitute | N-rich | 2.68 | H vacancy, 8.7×10¹⁷ | 3.13 | under 1 | 1.9×10¹² | under 1 | electrons, 7.7×10¹¹ to 3.2×10¹² |
| O-on-N substitute | N-poor | 2.64 | H vacancy, 1.3×10¹⁸ | 2.64 | under 1 | 8.9×10³ | under 1 | electrons, 3.3×10² to 2.2×10⁵ |
| La-on-Sr substitute | N-rich | 2.68 | H vacancy, 8.7×10¹⁷ | 3.13 | under 1 | 1.9×10¹² | under 1 | electrons, 7.7×10¹¹ to 3.2×10¹² |
| La-on-Sr substitute | N-poor | 2.64 | H vacancy, 1.3×10¹⁸ | 2.64 | under 1 | 8.9×10³ | under 1 | electrons, 3.3×10² to 2.2×10⁵ |
| P-on-S substitute | N-rich | 1.71 | H interstitial, 9.9×10¹⁷ | 1.57 | under 1 | under 1 | under 1 | holes, under 1 |
| P-on-S substitute | N-poor | 2.58 | H-on-S antisite, 1.4×10¹⁸ | 2.61 | under 1 | 2.7×10³ | under 1 | holes, under 1 |

### Limits

Each dopant was tried on one site, from one start for each charge, or from two spin states for a second carrier on an anion or in a d shell. One that would rather sit elsewhere, or pair with a native defect, could compensate itself, and that wasn't tested. The error bars leave out the cell's size and the functional.

## Optical transitions of the defects in polymorph S4 of Sr₂HSN

Light moves an electron faster than the atoms can follow. So a defect absorbs at its level's distance from a band plus the energy by which its new charge then relaxes, and emits at that distance less the relaxation of its old one. Each of those relaxation energies needs one charge calculated with the atoms where the other charge had left them.

The supercell of 60 atoms, the settings of VASP's r²SCAN+rVV10, the formation energy and the crystal's chemical potentials are those of the native point defects. There the perfect cell's energy was −688.7087 eV, and HSE06's band edges gave E_v = 1.332 eV and a gap of 3.53 eV.

In such a cell the atoms screen the old charge q′, and only the electrons screen the new one, q. A unit charge's images cost 0.4588 eV with the electronic permittivity (as DFT gave it for the dielectric response, with principal values of 4.23, 4.31 and 4.31) and 0.1693 eV with the static one, so the relaxed atoms hold a charge p = −q′(1 − 0.1693/0.4588). After Gake, Kumagai, Freysoldt and Oba, the correction is then the old charge's own, less 0.4588(q′ + p)², plus 0.4588(q + p)², less (q + p)C + (q − q′)C′. C is the constant by which the sudden change of potential at the far atoms differs from a point charge's, and C′ is the old charge's such constant, from its table. That point charge is put on the atom with the largest share of the orbital, if that is over a quarter, and otherwise on the defect. A transition's error bar has those two constants' scatter and the two states' change with k. Levels in the gap were taken with common defects first. The list needn't be complete, and some of its defects may be rare.

### The H vacancy (0/−1)

Among the native defects, the two relaxed states gave these values.

| State | E_defect − E_perfect (eV) | Far atoms' constant (V) | E_corr (eV) | E_f against the pure elements, at E_F = 0 (eV) |
|---|---|---|---|---|
| H vacancy at 0 | 5.627 | 0.000 | 0.000 | 2.22 |
| H vacancy at −1 | 8.367 | 0.018 | 0.187 | 3.81 |

At charge 0, with the atoms of charge −1, VASP ended with these iterations and levels, in eV.

```
       N       E                     dE             d eps       ncg     rms          rms(c)
...
DAV:  11    -0.682708869364E+03   -0.53944E-01   -0.11504E+00   976   0.178E+00    0.172E+00
DAV:  12    -0.682703848916E+03    0.50204E-02   -0.13591E-01   968   0.674E-01    0.793E-01
DAV:  13    -0.682707442625E+03   -0.35937E-02   -0.30516E-02   880   0.393E-01    0.329E-01
DAV:  14    -0.682707798152E+03   -0.35553E-03   -0.68565E-03  1032   0.172E-01    0.228E-01
DAV:  15    -0.682708254978E+03   -0.45683E-03   -0.32666E-03   856   0.115E-01    0.118E-01
DAV:  16    -0.682708281967E+03   -0.26990E-04   -0.98422E-04   768   0.628E-02
   1 F= -.68270828E+03 E0= -.68270828E+03  d E =-.556385E-25  mag=     1.0001

  free  energy   TOTEN  =      -682.70828197 eV
  energy  without entropy=     -682.70828197  energy(sigma->0) =     -682.70828197

 spin component 1
 k-point     1 :       0.2300    0.2700    0.2920
  band No.  band energies     occupation
    187       1.5340      1.00000
    188       1.5612      1.00000
    189       1.5808      1.00000
    190       1.6081      1.00000
    191       1.6405      1.00000
    192       1.6719      1.00000
    193       4.8661      0.00000
    194       4.8962      0.00000
    195       5.3163      0.00000
    196       5.4729      0.00000
    197       5.5844      0.00000
    198       5.6219      0.00000
 spin component 2
 k-point     1 :       0.2300    0.2700    0.2920
  band No.  band energies     occupation
    186       1.5425      1.00000
    187       1.5658      1.00000
    188       1.5865      1.00000
    189       1.6121      1.00000
    190       1.6467      1.00000
    191       1.6736      1.00000
    192       2.3048      0.00000
    193       4.8733      0.00000
    194       4.9080      0.00000
    195       5.3260      0.00000
    196       5.4804      0.00000
    197       5.5959      0.00000
```

This single point took 5 min of wall time on 16 CPU cores. Its potentials at the atoms were these, and are compared with those of the old charge's relaxed cell. Its atoms are H 1 to 11, N 12 to 23, S 24 to 35 and Sr 36 to 59.

```
       1 -38.1647       2 -38.2617       3 -38.0411       4 -38.2006       5 -38.0391
       6 -38.0487       7 -38.1705       8 -38.0353       9 -38.1274      10 -38.2180
      11 -38.2729      12 -67.0198      13 -67.2104      14 -67.1454      15 -67.1654
      16 -67.1531      17 -67.0241      18 -67.0229      19 -67.0246      20 -67.8410
      21 -67.1730      22 -67.0677      23 -67.2250      24 -90.4018      25 -90.6256
      26 -90.4050      27 -90.3854      28 -90.5120      29 -90.3925      30 -90.5690
      31 -90.3548      32 -90.5325      33 -90.5332      34 -90.5846      35 -90.4233
      36 -41.9750      37 -41.9375      38 -41.7969      39 -41.8228      40 -41.9944
      41 -41.8955      42 -41.8350      43 -42.1029      44 -41.9074      45 -42.2757
      46 -41.8349      47 -41.7450      48 -41.9003      49 -41.9132      50 -41.8033
      51 -41.7670      52 -41.9769      53 -42.2695      54 -42.3116      55 -42.1043
      56 -41.9992      57 -41.9380      58 -41.9851      59 -41.8371
```

Here p = 0.631, and C = 0.005 V with a scatter of 0.026 V, so the correction is 0.187 − 0.4588 × (−0.369)² + 0.4588 × (0.631)² − (0.631)(0.005) − (+1)(0.018) = +0.286 eV. Charge 0 then relaxes by (−682.7083 + (0.286)) − (−683.0814 + (0.000)) = 0.66 eV.

At charge −1, with the atoms of charge 0, VASP ended with these iterations and levels, in eV.

```
       N       E                     dE             d eps       ncg     rms          rms(c)
...
DAV:   2    -0.679969278712E+03   -0.57452E-01   -0.62487E-01   536   0.163E+00    0.771E+00
DAV:   3    -0.679983459676E+03   -0.14181E-01   -0.33605E-01   432   0.108E+00    0.114E+00
DAV:   4    -0.679976810893E+03    0.66488E-02   -0.57561E-02   456   0.440E-01    0.696E-01
DAV:   5    -0.679977166712E+03   -0.35582E-03   -0.97318E-03   464   0.170E-01    0.191E-01
DAV:   6    -0.679976963665E+03    0.20305E-03   -0.16826E-03   368   0.688E-02    0.948E-02
DAV:   7    -0.679977024778E+03   -0.61113E-04   -0.27985E-04   296   0.349E-02
   1 F= -.67997702E+03 E0= -.67997702E+03  d E =-.613202E-51

  free  energy   TOTEN  =      -679.97702478 eV
  energy  without entropy=     -679.97702478  energy(sigma->0) =     -679.97702478

 k-point     1 :       0.2300    0.2700    0.2920
  band No.  band energies     occupation
    187       1.4961      2.00000
    188       1.5131      2.00000
    189       1.5520      2.00000
    190       2.9804      2.00000
    191       3.0531      2.00000
    192       3.1951      2.00000
    193       4.8101      0.00000
    194       4.8681      0.00000
    195       5.3024      0.00000
    196       5.4556      0.00000
    197       5.5798      0.00000
    198       5.6060      0.00000
```

This single point took 1 min of wall time on 16 CPU cores. Its potentials at the atoms were these, and are compared with those of the old charge's relaxed cell. Its atoms are H 1 to 11, N 12 to 23, S 24 to 35 and Sr 36 to 59.

```
       1 -38.2363       2 -38.1602       3 -38.3484       4 -38.2347       5 -38.3599
       6 -38.3726       7 -38.2442       8 -38.3768       9 -38.2186      10 -38.2168
      11 -38.1381      12 -67.3018      13 -67.1273      14 -67.1594      15 -67.1592
      16 -67.1664      17 -67.3235      18 -67.3070      19 -67.3185      20 -65.4006
      21 -67.1450      22 -67.1717      23 -67.1074      24 -90.6916      25 -90.4181
      26 -90.6914      27 -90.5948      28 -90.5255      29 -90.5692      30 -90.4572
      31 -90.7038      32 -90.5012      33 -90.5048      34 -90.4307      35 -90.6208
      36 -42.0694      37 -42.1714      38 -42.0454      39 -42.0197      40 -42.1185
      41 -42.2198      42 -42.0288      43 -41.4397      44 -42.1754      45 -41.6276
      46 -42.0297      47 -42.0880      48 -42.1536      49 -42.1422      50 -42.0418
      51 -42.0401      52 -42.1313      53 -41.6159      54 -41.2588      55 -41.4546
      56 -42.1179      57 -42.0947      58 -41.7007      59 -41.9843
```

Here p = 0.000, and C = −0.002 V with a scatter of 0.029 V, so the correction is 0.000 − 0.4588 × (0.000)² + 0.4588 × (−1.000)² − (−1.000)(−0.002) − (−1)(0.000) = +0.457 eV. Charge −1 then relaxes by (−679.9770 + (0.457)) − (−680.3415 + (0.187)) = 0.63 eV.

The level is the difference of the two formation energies, 3.81 − (2.22) = 1.59 eV above the valence band. Between the two relaxed structures the atoms move by ΔQ = √(Σ m Δr²) = 2.89 amu^½ Å, and the furthest by 0.14 Å. ΔQ counts only the supercell's atoms, so the frequency takes the relaxation energies E′ before any correction, 0.373 eV at charge 0 and 0.364 eV at −1. Taking that one coordinate as harmonic, ħω = ħ√(2E′)/ΔQ is then 19.3 and 19.1 meV. The Huang–Rhys factors, the corrected energies over those, are 34.1 and 33.2. An emission band's width is √(8 ln 2) S_g ħω_g √(coth(ħω_e/2kT)/S_e), where g is the state that it ends in and e the one that it starts from.

| The carrier comes from or goes to the | Zero-phonon line (eV) | Absorption (eV) | Emission (eV) | Width at 300 K (eV) |
|---|---|---|---|---|
| conduction band | 3.53 − 1.59 = 1.94 | 1.94 + 0.66 = 2.60 ± 0.04 | 1.94 − 0.63 = 1.30 ± 0.04 | 0.43 |
| valence band | 1.59 | 1.59 + 0.63 = 2.23 ± 0.04 | 1.59 − 0.66 = 0.94 ± 0.04 | 0.45 |

### The H vacancy (+1/0)

Among the native defects, the two relaxed states gave these values.

| State | E_defect − E_perfect (eV) | Far atoms' constant (V) | E_corr (eV) | E_f against the pure elements, at E_F = 0 (eV) |
|---|---|---|---|---|
| H vacancy at +1 | 3.858 | 0.026 | 0.143 | 1.92 |
| H vacancy at 0 | 5.627 | 0.000 | 0.000 | 2.22 |

At charge +1, with the atoms of charge 0, VASP ended with these iterations and levels, in eV.

```
       N       E                     dE             d eps       ncg     rms          rms(c)
DAV:   1    -0.684737974209E+03   -0.68474E+03   -0.15191E-03   880   0.703E-02    0.929E-02
DAV:   2    -0.684737965456E+03    0.87530E-05   -0.70701E-05   496   0.202E-02    0.781E-02
DAV:   3    -0.684737942224E+03    0.23232E-04   -0.10964E-04   480   0.253E-02    0.601E-02
DAV:   4    -0.684737946555E+03   -0.43312E-05   -0.55761E-05   480   0.159E-02
   1 F= -.68473795E+03 E0= -.68473416E+03  d E =-.758253E-02  mag=     2.0000

  free  energy   TOTEN  =      -684.73794655 eV
  energy  without entropy=     -684.73036403  energy(sigma->0) =     -684.73415529

 spin component 1
 k-point     1 :       0.2300    0.2700    0.2920
  band No.  band energies     occupation
    187       1.4071      1.00000
    188       1.4590      1.00000
    189       1.4735      1.00000
    190       1.5104      1.00000
    191       1.5179      1.00000
    192       1.5454      1.00000
    193       4.9017      0.00000
    194       4.9318      0.00000
    195       5.3648      0.00000
    196       5.5255      0.00000
    197       5.6434      0.00000
    198       5.6991      0.00000
 spin component 2
 k-point     1 :       0.2300    0.2700    0.2920
  band No.  band energies     occupation
    185       1.4847      1.00000
    186       1.5064      1.00000
    187       1.5414      1.00000
    188       1.5593      1.00000
    189       1.5765      0.99982
    190       1.6144      0.81419
    191       1.6396      0.18599
    192       2.7769      0.00000
    193       4.9111      0.00000
    194       4.9521      0.00000
    195       5.3773      0.00000
    196       5.5355      0.00000
```

This single point took 11 min of wall time on 16 CPU cores. Its potentials at the atoms were these, and are compared with those of the old charge's relaxed cell. Its atoms are H 1 to 11, N 12 to 23, S 24 to 35 and Sr 36 to 59.

```
       1 -38.1681       2 -38.1639       3 -38.1560       4 -38.1564       5 -38.1736
       6 -38.1789       7 -38.1867       8 -38.1729       9 -38.3173      10 -38.2088
      11 -38.1822      12 -67.1962      13 -67.1961      14 -67.2022      15 -67.1676
      16 -67.2209      17 -67.2192      18 -67.2148      19 -67.2151      20 -67.9386
      21 -67.2257      22 -67.3615      23 -67.2205      24 -90.4482      25 -90.5708
      26 -90.4435      27 -90.4709      28 -90.5253      29 -90.4661      30 -90.5027
      31 -90.4572      32 -90.5073      33 -90.5036      34 -90.4944      35 -90.5083
      36 -41.9378      37 -41.9632      38 -41.8236      39 -41.8661      40 -41.9604
      41 -41.9372      42 -41.8405      43 -41.9083      44 -41.9492      45 -42.0782
      46 -41.8560      47 -41.8407      48 -41.9244      49 -41.9942      50 -41.8393
      51 -41.8351      52 -41.9594      53 -42.0786      54 -42.1384      55 -41.9418
      56 -41.9705      57 -42.0188      58 -41.8874      59 -41.8831
```

Here p = 0.000, and C = 0.177 V with a scatter of 0.071 V, so the correction is 0.000 − 0.4588 × (0.000)² + 0.4588 × (1.000)² − (1.000)(0.177) − (+1)(0.000) = +0.282 eV. Charge +1 then relaxes by (−684.7342 + (0.282)) − (−684.8507 + (0.143)) = 0.26 eV. At these atoms the hole is spread widely enough to count as a band's, so the defect's own relaxation energy may be larger than this.

At charge 0, with the atoms of charge +1, VASP ended with these iterations and levels, in eV.

```
       N       E                     dE             d eps       ncg     rms          rms(c)
...
DAV:  11    -0.682660962909E+03   -0.45364E-01   -0.63481E-01  1000   0.130E+00    0.139E+00
DAV:  12    -0.682653006460E+03    0.79564E-02   -0.68707E-02  1144   0.427E-01    0.585E-01
DAV:  13    -0.682655613838E+03   -0.26074E-02   -0.12947E-02   960   0.231E-01    0.170E-01
DAV:  14    -0.682656049747E+03   -0.43591E-03   -0.89305E-04   728   0.636E-02    0.796E-02
DAV:  15    -0.682656192258E+03   -0.14251E-03   -0.33362E-04   544   0.343E-02    0.532E-02
DAV:  16    -0.682656268939E+03   -0.76680E-04   -0.37431E-04   544   0.245E-02
   1 F= -.68265627E+03 E0= -.68265627E+03  d E =-.177910E-13  mag=     1.0000

  free  energy   TOTEN  =      -682.65626894 eV
  energy  without entropy=     -682.65626894  energy(sigma->0) =     -682.65626894

 spin component 1
 k-point     1 :       0.2300    0.2700    0.2920
  band No.  band energies     occupation
    187       1.4766      1.00000
    188       1.5367      1.00000
    189       1.5581      1.00000
    190       1.5925      1.00000
    191       1.9823      1.00000
    192       2.1298      1.00000
    193       4.8387      0.00000
    194       4.8700      0.00000
    195       5.3195      0.00000
    196       5.4803      0.00000
    197       5.5668      0.00000
    198       5.6340      0.00000
 spin component 2
 k-point     1 :       0.2300    0.2700    0.2920
  band No.  band energies     occupation
    186       1.4796      1.00000
    187       1.5383      1.00000
    188       1.5617      1.00000
    189       1.5905      1.00000
    190       2.3746      1.00000
    191       2.5306      1.00000
    192       3.8804      0.00000
    193       4.8458      0.00000
    194       4.8865      0.00000
    195       5.3260      0.00000
    196       5.4889      0.00000
    197       5.5706      0.00000
```

This single point took 2 min of wall time on 16 CPU cores. Its potentials at the atoms were these, and are compared with those of the old charge's relaxed cell. Its atoms are H 1 to 11, N 12 to 23, S 24 to 35 and Sr 36 to 59.

```
       1 -38.2177       2 -38.1083       3 -38.2935       4 -38.1594       5 -38.3079
       6 -38.2704       7 -38.2302       8 -38.2653       9 -38.2798      10 -38.1473
      11 -38.0844      12 -67.2481      13 -67.0970      14 -67.1527      15 -67.1214
      16 -67.1574      17 -67.2232      18 -67.2512      19 -67.2215      20 -66.6763
      21 -67.0981      22 -67.1771      23 -67.0762      24 -90.5924      25 -90.4616
      26 -90.5903      27 -90.5918      28 -90.4087      29 -90.5784      30 -90.4595
      31 -90.6269      32 -90.4062      33 -90.4773      34 -90.4606      35 -90.5515
      36 -42.0650      37 -42.1151      38 -41.9335      39 -41.8763      40 -42.0199
      41 -42.1286      42 -41.9460      43 -41.6544      44 -42.0466      45 -41.8717
      46 -41.9426      47 -41.9976      48 -42.1004      49 -42.0994      50 -41.9215
      51 -41.9709      52 -41.9996      53 -41.9187      54 -41.6761      55 -41.6714
      56 -42.0003      57 -42.1388      58 -41.8673      59 -41.8756
```

Here p = −0.631, and C = −0.024 V with a scatter of 0.055 V, so the correction is 0.143 − 0.4588 × (0.369)² + 0.4588 × (−0.631)² − (−0.631)(−0.024) − (−1)(0.026) = +0.275 eV. Charge 0 then relaxes by (−682.6563 + (0.275)) − (−683.0814 + (0.000)) = 0.70 eV.

The level is the difference of the two formation energies, 2.22 − (1.92) = 0.29 eV above the valence band. A carrier spread out at the other charge's atoms, so the marked energies may be only bounds, with no band shape.

| The carrier comes from or goes to the | Zero-phonon line (eV) | Absorption (eV) | Emission (eV) | Width at 300 K (eV) |
|---|---|---|---|---|
| conduction band | 3.53 − 0.29 = 3.24 | 3.24 + 0.26 = 3.49 ± 0.09 or more | 3.24 − 0.70 = 2.54 ± 0.09 |  |
| valence band | 0.29 | 0.29 + 0.70 = 0.99 ± 0.09 | 0.29 − 0.26 = 0.04 ± 0.09 or less |  |

### The N-on-S antisite (0/−1)

Among the native defects, the two relaxed states gave these values.

| State | E_defect − E_perfect (eV) | Far atoms' constant (V) | E_corr (eV) | E_f against the pure elements, at E_F = 0 (eV) |
|---|---|---|---|---|
| N-on-S antisite at 0 | 3.546 | 0.000 | 0.000 | 4.59 |
| N-on-S antisite at −1 | 6.261 | 0.077 | 0.247 | 6.22 |

At charge 0, with the atoms of charge −1, VASP ended with these iterations and levels, in eV.

```
       N       E                     dE             d eps       ncg     rms          rms(c)
...
DAV:  12    -0.684714838201E+03   -0.33578E-01   -0.35757E-01   936   0.986E-01    0.157E+00
DAV:  13    -0.684728791167E+03   -0.13953E-01   -0.52893E-02   928   0.525E-01    0.892E-01
DAV:  14    -0.684730855108E+03   -0.20639E-02   -0.79272E-02  1056   0.652E-01    0.331E-01
DAV:  15    -0.684733027071E+03   -0.21720E-02   -0.24422E-02   944   0.293E-01    0.304E-01
DAV:  16    -0.684732980415E+03    0.46656E-04   -0.34694E-03   896   0.100E-01    0.153E-01
DAV:  17    -0.684733003903E+03   -0.23488E-04   -0.11160E-03   736   0.664E-02
   1 F= -.68473300E+03 E0= -.68473300E+03  d E =-.594345E-13  mag=     1.0001

  free  energy   TOTEN  =      -684.73300390 eV
  energy  without entropy=     -684.73300390  energy(sigma->0) =     -684.73300390

 spin component 1
 k-point     1 :       0.2300    0.2700    0.2920
  band No.  band energies     occupation
    187       1.4755      1.00000
    188       1.4994      1.00000
    189       1.5311      1.00000
    190       1.5790      1.00000
    191       1.5982      1.00000
    192       1.6248      1.00000
    193       4.7900      0.00000
    194       4.8170      0.00000
    195       5.2439      0.00000
    196       5.3832      0.00000
    197       5.4790      0.00000
    198       5.5605      0.00000
 spin component 2
 k-point     1 :       0.2300    0.2700    0.2920
  band No.  band energies     occupation
    186       1.4933      1.00000
    187       1.5032      1.00000
    188       1.5371      1.00000
    189       1.5820      1.00000
    190       1.6192      1.00000
    191       1.6420      1.00000
    192       2.2379      0.00000
    193       4.7925      0.00000
    194       4.8227      0.00000
    195       5.2601      0.00000
    196       5.4017      0.00000
    197       5.4888      0.00000
```

This single point took 2 min of wall time on 16 CPU cores. Its potentials at the atoms were these, and are compared with those of the old charge's relaxed cell. Its atoms are H 1 to 12, N 13 to 25, S 26 to 36 and Sr 37 to 60.

```
       1 -38.5402       2 -38.0278       3 -38.1450       4 -38.2911       5 -38.1599
       6 -38.0865       7 -38.1626       8 -38.0201       9 -38.1818      10 -38.1845
      11 -38.5933      12 -38.3022      13 -67.1963      14 -67.0789      15 -67.3266
      16 -67.2796      17 -67.1256      18 -67.0697      19 -67.1326      20 -67.0996
      21 -67.3586      22 -67.1800      23 -67.2285      24 -67.2663      25 -67.9374
      26 -90.7282      27 -90.6355      28 -90.4399      29 -90.5941      30 -90.4589
      31 -90.4836      32 -90.7399      33 -90.4682      34 -90.3427      35 -90.5822
      36 -90.6073      37 -42.4778      38 -42.0547      39 -42.2762      40 -41.9541
      41 -42.0341      42 -42.0286      43 -41.8269      44 -41.9110      45 -41.9647
      46 -42.0564      47 -41.8856      48 -41.8376      49 -41.9676      50 -42.0616
      51 -41.8619      52 -41.8370      53 -42.0149      54 -42.3906      55 -41.9096
      56 -41.8894      57 -42.4444      58 -42.2051      59 -42.3310      60 -41.9341
```

Here p = 0.631, and C = 0.020 V with a scatter of 0.030 V, so the correction is 0.247 − 0.4588 × (−0.369)² + 0.4588 × (0.631)² − (0.631)(0.020) − (+1)(0.077) = +0.277 eV. Charge 0 then relaxes by (−684.7330 + (0.277)) − (−685.1630 + (0.000)) = 0.71 eV.

At charge −1, with the atoms of charge 0, VASP ended with these iterations and levels, in eV.

```
       N       E                     dE             d eps       ncg     rms          rms(c)
...
DAV:   2    -0.682002357353E+03   -0.43608E-01   -0.84119E-01   536   0.174E+00    0.776E+00
DAV:   3    -0.682016498032E+03   -0.14141E-01   -0.43909E-01   432   0.112E+00    0.135E+00
DAV:   4    -0.682005409618E+03    0.11088E-01   -0.10252E-01   448   0.462E-01    0.746E-01
DAV:   5    -0.682005488199E+03   -0.78581E-04   -0.14642E-02   448   0.191E-01    0.245E-01
DAV:   6    -0.682005259911E+03    0.22829E-03   -0.19738E-03   392   0.779E-02    0.110E-01
DAV:   7    -0.682005333421E+03   -0.73510E-04   -0.33949E-04   312   0.387E-02
   1 F= -.68200533E+03 E0= -.68200533E+03  d E =-.219687E-13

  free  energy   TOTEN  =      -682.00533342 eV
  energy  without entropy=     -682.00533342  energy(sigma->0) =     -682.00533342

 k-point     1 :       0.2300    0.2700    0.2920
  band No.  band energies     occupation
    187       1.4324      2.00000
    188       1.4683      2.00000
    189       1.4791      2.00000
    190       3.0502      2.00000
    191       3.0954      2.00000
    192       3.2252      2.00000
    193       4.7689      0.00000
    194       4.8073      0.00000
    195       5.2481      0.00000
    196       5.4157      0.00000
    197       5.4835      0.00000
    198       5.5848      0.00000
```

This single point took 1 min of wall time on 16 CPU cores. Its potentials at the atoms were these, and are compared with those of the old charge's relaxed cell. Its atoms are H 1 to 12, N 13 to 25, S 26 to 36 and Sr 37 to 60.

```
       1 -38.2690       2 -38.2550       3 -38.2405       4 -38.2824       5 -38.4395
       6 -38.4097       7 -38.4311       8 -38.1821       9 -38.2429      10 -38.3471
      11 -38.2859      12 -38.3143      13 -67.1950      14 -67.2480      15 -67.2493
      16 -67.2016      17 -67.3806      18 -67.3824      19 -67.3896      20 -67.1657
      21 -67.2439      22 -67.2997      23 -67.1912      24 -67.2219      25 -65.5354
      26 -90.5755      27 -90.6014      28 -90.7590      29 -90.5886      30 -90.7589
      31 -90.7728      32 -90.5834      33 -90.7565      34 -90.6119      35 -90.6175
      36 -90.6178      37 -41.6428      38 -42.2647      39 -41.6521      40 -42.0982
      41 -42.2160      42 -42.2441      43 -42.1282      44 -41.9877      45 -42.2959
      46 -42.2629      47 -42.0926      48 -42.1153      49 -42.2282      50 -42.2691
      51 -42.1636      52 -42.0795      53 -42.2905      54 -41.8412      55 -42.0805
      56 -42.0789      57 -41.6648      58 -41.7192      59 -41.6495      60 -42.0886
```

Here p = 0.000, and C = −0.011 V with a scatter of 0.018 V, so the correction is 0.000 − 0.4588 × (0.000)² + 0.4588 × (−1.000)² − (−1.000)(−0.011) − (−1)(0.000) = +0.448 eV. Charge −1 then relaxes by (−682.0053 + (0.448)) − (−682.4481 + (0.247)) = 0.64 eV.

The level is the difference of the two formation energies, 6.22 − (4.59) = 1.63 eV above the valence band. Between the two relaxed structures the atoms move by ΔQ = √(Σ m Δr²) = 3.54 amu^½ Å, and the furthest by 0.16 Å. ΔQ counts only the supercell's atoms, so the frequency takes the relaxation energies E′ before any correction, 0.430 eV at charge 0 and 0.443 eV at −1. Taking that one coordinate as harmonic, ħω = ħ√(2E′)/ΔQ is then 16.9 and 17.2 meV. The Huang–Rhys factors, the corrected energies over those, are 41.7 and 37.5. An emission band's width is √(8 ln 2) S_g ħω_g √(coth(ħω_e/2kT)/S_e), where g is the state that it ends in and e the one that it starts from.

| The carrier comes from or goes to the | Zero-phonon line (eV) | Absorption (eV) | Emission (eV) | Width at 300 K (eV) |
|---|---|---|---|---|
| conduction band | 3.53 − 1.63 = 1.90 | 1.90 + 0.71 = 2.61 ± 0.07 | 1.90 − 0.64 = 1.26 ± 0.02 | 0.42 |
| valence band | 1.63 | 1.63 + 0.64 = 2.27 ± 0.02 | 1.63 − 0.71 = 0.92 ± 0.07 | 0.48 |

### The N-on-S antisite (+1/0)

Among the native defects, the two relaxed states gave these values.

| State | E_defect − E_perfect (eV) | Far atoms' constant (V) | E_corr (eV) | E_f against the pure elements, at E_F = 0 (eV) |
|---|---|---|---|---|
| N-on-S antisite at +1 | 1.603 | 0.108 | 0.062 | 4.04 |
| N-on-S antisite at 0 | 3.546 | 0.000 | 0.000 | 4.59 |

At charge +1, with the atoms of charge 0, VASP ended with these iterations and levels, in eV.

```
       N       E                     dE             d eps       ncg     rms          rms(c)
...
DAV:  27    -0.686780930922E+03   -0.85097E-03   -0.46311E-03   832   0.115E-01    0.352E-01
DAV:  28    -0.686781952058E+03   -0.10211E-02   -0.23330E-03   824   0.847E-02    0.282E-01
DAV:  29    -0.686782968106E+03   -0.10160E-02   -0.28044E-03   824   0.880E-02    0.221E-01
DAV:  30    -0.686784971283E+03   -0.20032E-02   -0.25922E-02   912   0.276E-01    0.231E-01
DAV:  31    -0.686785675839E+03   -0.70456E-03   -0.50549E-03   768   0.111E-01    0.198E-01
DAV:  32    -0.686785793163E+03   -0.11732E-03   -0.42851E-04   632   0.291E-02
   1 F= -.68678579E+03 E0= -.68678579E+03  d E =-.598549E-13  mag=     2.0000

  free  energy   TOTEN  =      -686.78579316 eV
  energy  without entropy=     -686.78579316  energy(sigma->0) =     -686.78579316

 spin component 1
 k-point     1 :       0.2300    0.2700    0.2920
  band No.  band energies     occupation
    187       1.4074      1.00000
    188       1.4206      1.00000
    189       1.4814      1.00000
    190       1.4957      1.00000
    191       1.5268      1.00000
    192       1.5700      1.00000
    193       4.8322      0.00000
    194       4.8774      0.00000
    195       5.3216      0.00000
    196       5.4248      0.00000
    197       5.5067      0.00000
    198       5.6101      0.00000
 spin component 2
 k-point     1 :       0.2300    0.2700    0.2920
  band No.  band energies     occupation
    185       1.4426      1.00000
    186       1.4695      1.00000
    187       1.5177      1.00000
    188       1.5349      1.00000
    189       1.5535      1.00000
    190       1.5936      1.00000
    191       1.7984      0.00000
    192       1.8655      0.00000
    193       4.8403      0.00000
    194       4.8848      0.00000
    195       5.3333      0.00000
    196       5.4765      0.00000
```

This single point took 4 min of wall time on 16 CPU cores. Its potentials at the atoms were these, and are compared with those of the old charge's relaxed cell. Its atoms are H 1 to 12, N 13 to 25, S 26 to 36 and Sr 37 to 60.

```
       1 -38.4205       2 -38.2352       3 -38.1601       4 -38.3156       5 -38.0960
       6 -38.1436       7 -38.1077       8 -38.1643       9 -38.1808      10 -38.1933
      11 -38.4456      12 -38.3014      13 -67.1932      14 -67.3634      15 -67.3357
      16 -67.3565      17 -67.1131      18 -67.2044      19 -67.0944      20 -67.2910
      21 -67.3397      22 -67.2459      23 -67.2091      24 -67.2737      25 -68.9839
      26 -90.6759      27 -90.5943      28 -90.4725      29 -90.5191      30 -90.4669
      31 -90.4638      32 -90.6744      33 -90.4424      34 -90.5124      35 -90.5102
      36 -90.5721      37 -42.3344      38 -41.9813      39 -42.1804      40 -41.9248
      41 -42.0359      42 -41.9656      43 -41.9678      44 -41.8956      45 -42.0183
      46 -41.9844      47 -41.8762      48 -41.8438      49 -42.0159      50 -41.9771
      51 -41.8653      52 -41.8563      53 -42.0516      54 -42.3877      55 -41.9437
      56 -41.8813      57 -42.3114      58 -42.2612      59 -42.1766      60 -41.8720
```

Here p = 0.000, and C = 0.114 V with a scatter of 0.073 V, so the correction is 0.000 − 0.4588 × (0.000)² + 0.4588 × (1.000)² − (1.000)(0.114) − (+1)(0.000) = +0.345 eV. Charge +1 then relaxes by (−686.7858 + (0.345)) − (−687.1059 + (0.062)) = 0.60 eV.

At charge 0, with the atoms of charge +1, VASP ended with these iterations and levels, in eV.

```
       N       E                     dE             d eps       ncg     rms          rms(c)
...
DAV:  10    -0.684677989617E+03    0.50574E+00   -0.47548E+00  1016   0.372E+00    0.215E+00
DAV:  11    -0.684722435946E+03   -0.44446E-01   -0.62383E-01   944   0.133E+00    0.134E+00
DAV:  12    -0.684715736210E+03    0.66997E-02   -0.64853E-02  1192   0.415E-01    0.583E-01
DAV:  13    -0.684718513088E+03   -0.27769E-02   -0.11734E-02   984   0.230E-01    0.163E-01
DAV:  14    -0.684718998542E+03   -0.48545E-03   -0.78252E-04   720   0.688E-02    0.749E-02
DAV:  15    -0.684719078684E+03   -0.80142E-04   -0.16231E-04   520   0.293E-02
   1 F= -.68471908E+03 E0= -.68471908E+03  d E =-.463043E-14  mag=     1.0000

  free  energy   TOTEN  =      -684.71907868 eV
  energy  without entropy=     -684.71907868  energy(sigma->0) =     -684.71907868

 spin component 1
 k-point     1 :       0.2300    0.2700    0.2920
  band No.  band energies     occupation
    187       1.4440      1.00000
    188       1.4745      1.00000
    189       1.4992      1.00000
    190       1.5074      1.00000
    191       2.2024      1.00000
    192       2.3009      1.00000
    193       4.7944      0.00000
    194       4.8241      0.00000
    195       5.2447      0.00000
    196       5.4334      0.00000
    197       5.5001      0.00000
    198       5.5899      0.00000
 spin component 2
 k-point     1 :       0.2300    0.2700    0.2920
  band No.  band energies     occupation
    186       1.4277      1.00000
    187       1.4705      1.00000
    188       1.4987      1.00000
    189       1.5046      1.00000
    190       2.6074      1.00000
    191       2.7152      1.00000
    192       4.0323      0.00000
    193       4.7950      0.00000
    194       4.8257      0.00000
    195       5.2616      0.00000
    196       5.4356      0.00000
    197       5.5381      0.00000
```

This single point took 4 min of wall time on 16 CPU cores. Its potentials at the atoms were these, and are compared with those of the old charge's relaxed cell. Its atoms are H 1 to 12, N 13 to 25, S 26 to 36 and Sr 37 to 60.

```
       1 -38.1300       2 -38.3058       3 -38.2311       4 -38.1892       5 -38.3407
       6 -38.3271       7 -38.3390       8 -38.2815       9 -38.2272      10 -38.2843
      11 -38.1480      12 -38.1930      13 -67.1849      14 -67.2777      15 -67.1466
      16 -67.1472      17 -67.3066      18 -67.3187      19 -67.3075      20 -67.2421
      21 -67.1504      22 -67.2560      23 -67.1774      24 -67.1682      25 -66.6158
      26 -90.6452      27 -90.5030      28 -90.6999      29 -90.5559      30 -90.7088
      31 -90.6880      32 -90.6546      33 -90.6889      34 -90.6026      35 -90.5785
      36 -90.5281      37 -41.9177      38 -42.1697      39 -41.8369      40 -42.0239
      41 -42.1687      42 -42.1681      43 -42.0988      44 -41.8334      45 -42.2718
      46 -42.1714      47 -42.0634      48 -42.0461      49 -42.2381      50 -42.1806
      51 -42.0918      52 -42.0527      53 -42.2126      54 -41.8941      55 -42.0500
      56 -42.0055      57 -41.9423      58 -41.8166      59 -41.8265      60 -42.0006
```

Here p = −0.631, and C = −0.020 V with a scatter of 0.028 V, so the correction is 0.062 − 0.4588 × (0.369)² + 0.4588 × (−0.631)² − (−0.631)(−0.020) − (−1)(0.108) = +0.277 eV. Charge 0 then relaxes by (−684.7191 + (0.277)) − (−685.1630 + (0.000)) = 0.72 eV.

The level is the difference of the two formation energies, 4.59 − (4.04) = 0.55 eV above the valence band. Between the two relaxed structures the atoms move by ΔQ = √(Σ m Δr²) = 3.58 amu^½ Å, and the furthest by 0.18 Å. ΔQ counts only the supercell's atoms, so the frequency takes the relaxation energies E′ before any correction, 0.320 eV at charge +1 and 0.444 eV at 0. Taking that one coordinate as harmonic, ħω = ħ√(2E′)/ΔQ is then 14.4 and 17.0 meV. The Huang–Rhys factors, the corrected energies over those, are 41.8 and 42.4. An emission band's width is √(8 ln 2) S_g ħω_g √(coth(ħω_e/2kT)/S_e), where g is the state that it ends in and e the one that it starts from.

| The carrier comes from or goes to the | Zero-phonon line (eV) | Absorption (eV) | Emission (eV) | Width at 300 K (eV) |
|---|---|---|---|---|
| conduction band | 3.53 − 0.55 = 2.98 | 2.98 + 0.60 = 3.58 ± 0.08 | 2.98 − 0.72 = 2.26 ± 0.04 | 0.50 |
| valence band | 0.55 | 0.55 + 0.72 = 1.27 ± 0.04 | 0.55 − 0.60 = −0.05 ± 0.08 (so no light) |  |

### The S vacancy (+2/+1)

Among the native defects, the two relaxed states gave these values.

| State | E_defect − E_perfect (eV) | Far atoms' constant (V) | E_corr (eV) | E_f against the pure elements, at E_F = 0 (eV) |
|---|---|---|---|---|
| S vacancy at +2 | 6.048 | 0.178 | 0.322 | 1.16 |
| S vacancy at +1 | 9.093 | 0.166 | 0.004 | 2.55 |

At charge +2, with the atoms of charge +1, VASP ended with these iterations and levels, in eV.

```
       N       E                     dE             d eps       ncg     rms          rms(c)
...
DAV:   2    -0.682343480760E+03   -0.60830E-01   -0.61584E-01   520   0.166E+00    0.739E+00
DAV:   3    -0.682360813447E+03   -0.17333E-01   -0.32537E-01   432   0.109E+00    0.114E+00
DAV:   4    -0.682353452991E+03    0.73605E-02   -0.62333E-02   456   0.468E-01    0.670E-01
DAV:   5    -0.682354020280E+03   -0.56729E-03   -0.10408E-02   456   0.183E-01    0.221E-01
DAV:   6    -0.682353788931E+03    0.23135E-03   -0.20704E-03   392   0.803E-02    0.106E-01
DAV:   7    -0.682353879725E+03   -0.90795E-04   -0.26863E-04   296   0.374E-02
   1 F= -.68235388E+03 E0= -.68235388E+03  d E =-.787737E-12

  free  energy   TOTEN  =      -682.35387973 eV
  energy  without entropy=     -682.35387973  energy(sigma->0) =     -682.35387973

 k-point     1 :       0.2300    0.2700    0.2920
  band No.  band energies     occupation
    183       1.4786      2.00000
    184       1.5108      2.00000
    185       1.5397      2.00000
    186       1.5577      2.00000
    187       1.5858      2.00000
    188       1.6473      2.00000
    189       2.8671      0.00000
    190       4.8050      0.00000
    191       4.8668      0.00000
    192       4.9942      0.00000
    193       5.0978      0.00000
    194       5.1650      0.00000
```

This single point took 1 min of wall time on 16 CPU cores. Its potentials at the atoms were these, and are compared with those of the old charge's relaxed cell. Its atoms are H 1 to 12, N 13 to 24, S 25 to 35 and Sr 36 to 59.

```
       1 -38.3199       2 -38.1909       3 -38.2235       4 -38.3528       5 -37.9816
       6 -37.9952       7 -37.9865       8 -38.2643       9 -38.2384      10 -38.1161
      11 -38.3533      12 -38.2236      13 -67.2597      14 -67.2129      15 -67.2742
      16 -67.4489      17 -67.0027      18 -67.0067      19 -66.9902      20 -67.3208
      21 -67.2974      22 -67.1601      23 -67.2690      24 -67.2825      25 -90.7042
      26 -90.5709      27 -90.3986      28 -90.5653      29 -90.4001      30 -90.3751
      31 -90.6988      32 -90.3791      33 -90.5946      34 -90.5380      35 -90.5398
      36 -42.4447      37 -41.8796      38 -42.3799      39 -41.8314      40 -42.0380
      41 -41.8948      42 -41.8508      43 -41.8233      44 -41.9287      45 -41.8892
      46 -41.8386      47 -41.7765      48 -42.0391      49 -41.8829      50 -41.7362
      51 -41.8399      52 -41.9329      53 -42.5010      54 -41.9074      55 -41.8280
      56 -42.4585      57 -42.4874      58 -42.3309      59 -41.8216
```

Here p = −0.631, and C = 0.023 V with a scatter of 0.031 V, so the correction is 0.004 − 0.4588 × (0.369)² + 0.4588 × (1.369)² − (1.369)(0.023) − (+1)(0.166) = +0.604 eV. Charge +2 then relaxes by (−682.3539 + (0.604)) − (−682.6607 + (0.322)) = 0.59 eV.

At charge +1, with the atoms of charge +2, VASP ended with these iterations and levels, in eV.

```
       N       E                     dE             d eps       ncg     rms          rms(c)
...
DAV:  10    -0.679261774399E+03    0.50017E+00   -0.47435E+00  1008   0.371E+00    0.209E+00
DAV:  11    -0.679308570205E+03   -0.46796E-01   -0.65721E-01   960   0.135E+00    0.134E+00
DAV:  12    -0.679298605904E+03    0.99643E-02   -0.71466E-02  1200   0.431E-01    0.613E-01
DAV:  13    -0.679302146261E+03   -0.35404E-02   -0.17030E-02   976   0.267E-01    0.167E-01
DAV:  14    -0.679302488126E+03   -0.34187E-03   -0.10650E-03   744   0.774E-02    0.850E-02
DAV:  15    -0.679302501546E+03   -0.13420E-04   -0.14989E-04   496   0.331E-02
   1 F= -.67930250E+03 E0= -.67930250E+03  d E =-.117081E-13  mag=     1.0000

  free  energy   TOTEN  =      -679.30250155 eV
  energy  without entropy=     -679.30250155  energy(sigma->0) =     -679.30250155

 spin component 1
 k-point     1 :       0.2300    0.2700    0.2920
  band No.  band energies     occupation
    184       1.3926      1.00000
    185       1.4081      1.00000
    186       1.4530      1.00000
    187       1.4978      1.00000
    188       1.5091      1.00000
    189       3.5092      1.00000
    190       4.7748      0.00000
    191       4.8072      0.00000
    192       5.1623      0.00000
    193       5.3180      0.00000
    194       5.3907      0.00000
    195       5.5125      0.00000
 spin component 2
 k-point     1 :       0.2300    0.2700    0.2920
  band No.  band energies     occupation
    183       1.3678      1.00000
    184       1.3992      1.00000
    185       1.4167      1.00000
    186       1.4600      1.00000
    187       1.5066      1.00000
    188       1.5154      1.00000
    189       4.5481      0.00000
    190       4.7828      0.00000
    191       4.8126      0.00000
    192       5.1793      0.00000
    193       5.3606      0.00000
    194       5.4241      0.00000
```

This single point took 3 min of wall time on 16 CPU cores. Its potentials at the atoms were these, and are compared with those of the old charge's relaxed cell. Its atoms are H 1 to 12, N 13 to 24, S 25 to 35 and Sr 36 to 59.

```
       1 -38.0471       2 -38.4356       3 -38.2600       4 -38.2368       5 -38.2886
       6 -38.3479       7 -38.2839       8 -38.4670       9 -38.2530      10 -38.2873
      11 -38.0518      12 -38.1701      13 -67.2182      14 -67.3495      15 -67.1348
      16 -67.2401      17 -67.2768      18 -67.3212      19 -67.2704      20 -67.3513
      21 -67.1357      22 -67.2584      23 -67.2110      24 -67.2117      25 -90.6187
      26 -90.5319      27 -90.7071      28 -90.5471      29 -90.7044      30 -90.6518
      31 -90.6216      32 -90.6711      33 -90.7485      34 -90.5358      35 -90.5427
      36 -42.0174      37 -42.0924      38 -41.9092      39 -41.9820      40 -42.2351
      41 -42.1240      42 -42.0405      43 -41.7974      44 -42.2882      45 -42.0948
      46 -42.0926      47 -42.0690      48 -42.3236      49 -42.1065      50 -42.0515
      51 -42.0919      52 -42.1487      53 -41.9846      54 -42.0809      55 -42.0111
      56 -41.9861      57 -42.0513      58 -41.8856      59 -41.9686
```

Here p = −1.262, and C = −0.011 V with a scatter of 0.022 V, so the correction is 0.322 − 0.4588 × (0.738)² + 0.4588 × (−0.262)² − (−0.262)(−0.011) − (−1)(0.178) = +0.278 eV. Charge +1 then relaxes by (−679.3025 + (0.278)) − (−679.6156 + (0.004)) = 0.59 eV.

The level is the difference of the two formation energies, 2.55 − (1.16) = 1.39 eV above the valence band. Between the two relaxed structures the atoms move by ΔQ = √(Σ m Δr²) = 2.68 amu^½ Å, and the furthest by 0.12 Å. ΔQ counts only the supercell's atoms, so the frequency takes the relaxation energies E′ before any correction, 0.307 eV at charge +2 and 0.313 eV at +1. Taking that one coordinate as harmonic, ħω = ħ√(2E′)/ΔQ is then 18.9 and 19.1 meV. The Huang–Rhys factors, the corrected energies over those, are 31.2 and 30.8. An emission band's width is √(8 ln 2) S_g ħω_g √(coth(ħω_e/2kT)/S_e), where g is the state that it ends in and e the one that it starts from.

| The carrier comes from or goes to the | Zero-phonon line (eV) | Absorption (eV) | Emission (eV) | Width at 300 K (eV) |
|---|---|---|---|---|
| conduction band | 3.53 − 1.39 = 2.14 | 2.14 + 0.59 = 2.72 ± 0.06 | 2.14 − 0.59 = 1.55 ± 0.07 | 0.42 |
| valence band | 1.39 | 1.39 + 0.59 = 1.98 ± 0.07 | 1.39 − 0.59 = 0.81 ± 0.06 | 0.42 |

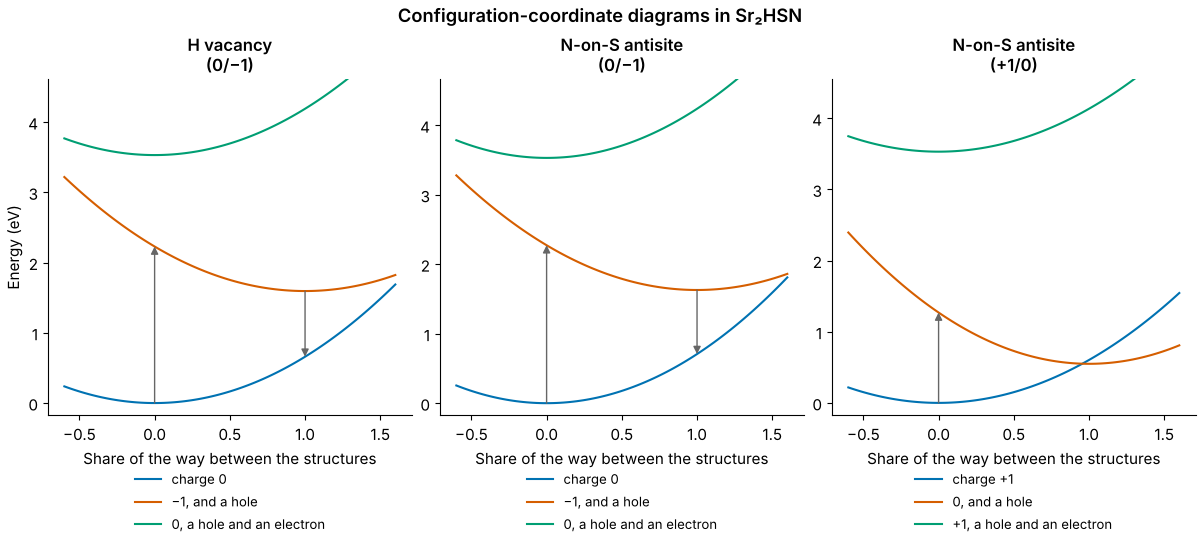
For three transitions that have a band shape, each charge state's energy along the straight line between the two relaxed structures, drawn as a parabola through its two calculated points. The arrow up is absorption of an electron from the valence band into the defect, and any arrow down is emission as a hole is caught. The green curve is the blue one raised by the gap.

### Limits

Only two points fix each parabola, so a large change of structure is described roughly. No transition's strength was calculated, nor the rate at which it would pass without light, so these are where bands would lie and not how bright they would be. An absorption above the gap would be hidden by the crystal's own. The error bars leave out the cell's size and the functional.
